# Simulated properties of TbNd2Zr3, polymorph F1

TbNd2Zr3 is treated as an alloy, with no charges. A structure search gave the polymorphs and their orderings their names. “The learned potential” is the interatomic potential of that search. PET-MAD and PET-OMat are open learned potentials, and are named wherever they're used. Our DFT code, like VASP, is a plane-wave DFT code. These logs supplement a report on the compound, whose other calculations supply the inputs that aren't derived here.

F1-1, one ordering of polymorph F1, as relaxed in r²SCAN+rVV10 with no U, in fractional coordinates:
Pbcm; a 24.144, b 5.503, c 5.195, α 90.0, β 90.0, γ 90.0
Tb 4d 0.744 0.526 0.250
Nd 4d 0.948 0.498 0.250
Nd 4d 0.847 0.002 0.250
Zr 4d 0.467 0.922 0.750
Zr 4d 0.664 0.424 0.750
Zr 4d 0.399 0.419 0.750
Tb has 11 neighbours at 3.14–3.82 Å; Nd has 12 neighbours at 3.55–3.82 Å; Zr has 11 or 12 neighbours at 3.12–3.59 Å.

A calculation below may use another cell or other axes, or relax the structure again.

## Magnetism of TbNd2Zr3, polymorph F1

The report has this polymorph's magnetic study, which fixed its Hubbard U as follows.

Our DFT code, linear response in r²SCAN+U, polymorph F1, in the lowest state of an earlier search, with U in = Nd 1.75 eV, Tb 4.65 eV, cell repeated 2×2×1
Crystal: 96 atoms, lattice volume = 2761.011 Å³
The response gave no U.

Our DFT code, linear response in r²SCAN+U, polymorph F1, in the lowest state of that study, with U in = Nd 3.28 eV, Tb 4.62 eV, cell repeated 2×2×1
Crystal: 96 atoms, lattice volume = 2761.011 Å³
The response gave no U.

U by element, polymorph F1. The U used comes from the state before the last search, as the mean over that element's sites, and the last column is how far it moves when recalculated in that search's lowest state
element  U used (eV)  from              change (eV)
Nd       3.28         matched to HSE06  -0.02
Tb       4.62         matched to HSE06  0.03

## Charges and bonding of TbNd2Zr3 in polymorph F1

Values are weighted means over 2 orderings of this polymorph, ordering F1-1 (Pbcm) (99%) and ordering F1-204 (P1) (1%), which together stand for 100% of its weight at 300 K. Each one's share includes the orderings that it stands for, which have no DFT of their own.

Bader's analysis divides space at the surfaces across which the electron density has no gradient, so that each nucleus has a basin. The basins were found in the density of all electrons, rebuilt from the projector-augmented waves, with the weights of Yu and Trinkle in critic2. The smooth valence density was then added up in them, since a grid can't resolve the cusps at the nuclei.

### Ordering F1-1 (Pbcm)

The cell has 24 atoms, and these vectors in Å, which fix the axes x, y and z and all fractional coordinates: a₁ = (0.0000, 0.0000, -5.1946); a₂ = (0.0000, -5.5035, 0.0000); a₃ = (-24.1444, 0.0000, 0.0000). The 4f electrons of Tb and Nd are kept in the core, so their levels, moments and transitions are left out. The density is that of r²SCAN+rVV10 in VASP at 600 eV, on a 7×6×2 mesh of k-points, and is tabulated on a grid of 80×80×360 points.

```
       N       E                     dE             d eps       ncg     rms          rms(c)
DAV:   1    -0.653798961062E+03   -0.65380E+03   -0.27522E+01 13424   0.160E+01    0.184E+01
DAV:   2    -0.822829233234E+03   -0.16903E+03   -0.63110E+02 15144   0.370E+01    0.359E+01
DAV:   3    -0.625229548620E+03    0.19760E+03   -0.27130E+02 13536   0.318E+01    0.914E+00
DAV:   4    -0.646648070260E+03   -0.21419E+02   -0.14991E+02 14320   0.174E+01    0.619E+00
DAV:   5    -0.648045883800E+03   -0.13978E+01   -0.29368E+01 13612   0.102E+01    0.270E+00
DAV:   6    -0.648588610138E+03   -0.54273E+00   -0.64761E+00 13744   0.442E+00    0.134E+00
DAV:   7    -0.648786604904E+03   -0.19799E+00   -0.15751E+00 15320   0.213E+00    0.107E+00
DAV:   8    -0.648773146579E+03    0.13458E-01   -0.73625E-01 13104   0.156E+00    0.154E+00
DAV:   9    -0.648765999334E+03    0.71472E-02   -0.18322E-01 13040   0.806E-01    0.704E-01
DAV:  10    -0.648771507751E+03   -0.55084E-02   -0.54815E-02 16508   0.494E-01    0.414E-01
DAV:  11    -0.648770644877E+03    0.86287E-03   -0.13154E-02 13600   0.243E-01    0.323E-01
DAV:  12    -0.648770595042E+03    0.49835E-04   -0.47225E-03 16560   0.143E-01    0.208E-01
DAV:  13    -0.648770384891E+03    0.21015E-03   -0.20888E-03 13064   0.105E-01    0.810E-02
DAV:  14    -0.648770324360E+03    0.60531E-04   -0.62047E-04 14320   0.521E-02    0.553E-02
DAV:  15    -0.648770355893E+03   -0.31533E-04   -0.14703E-04 10904   0.197E-02    0.566E-02
DAV:  16    -0.648770359501E+03   -0.36085E-05   -0.44266E-05  7552   0.941E-03
   1 F= -.64877036E+03 E0= -.64871104E+03  d E =-.118632E+00
```

This is critic2's table, with the atoms in order of atomic number. Volumes are in bohr³, each of 0.14818 Å³. The last column has the valence electrons in each basin, and the columns cp, ncp and mult, which label the sites, aren't used. Nor are Pop and Lap, the sums of the whole density and its Laplacian, which the cusps spoil.

```
* Integrated atomic properties
# Integrable properties 1 to 4
# Id   cp   ncp   Name  Z   mult     Volume            Pop             Lap          electrons
  1    1    1      Zr   40  --   1.54027038E+02  4.66146681E+01 -2.27613154E+00  1.19629749E+01
  2    2    1      Zr   40  --   1.54027038E+02  4.66146681E+01 -2.27613154E+00  1.19629749E+01
  3    3    2      Zr   40  --   1.95777983E+02  6.00739505E+01  8.10886353E-01  1.26462779E+01
  4    4    3      Zr   40  --   1.53958549E+02  3.83690951E+01  1.40432819E+00  1.19091060E+01
  5    5    2      Zr   40  --   1.95777983E+02  6.00739505E+01  8.10886342E-01  1.26462779E+01
  6    6    3      Zr   40  --   1.53958549E+02  3.83690951E+01  1.40432819E+00  1.19091060E+01
  7    7    1      Zr   40  --   1.54027038E+02  4.66146681E+01 -2.27613154E+00  1.19629749E+01
  8    8    1      Zr   40  --   1.54027038E+02  4.66146681E+01 -2.27613154E+00  1.19629749E+01
  9    9    2      Zr   40  --   1.95777983E+02  6.00739505E+01  8.10886347E-01  1.26462779E+01
  10   10   3      Zr   40  --   1.53958549E+02  3.83690951E+01  1.40432819E+00  1.19091060E+01
  11   11   2      Zr   40  --   1.95777983E+02  6.00739505E+01  8.10886344E-01  1.26462779E+01
  12   12   3      Zr   40  --   1.53958549E+02  3.83690951E+01  1.40432819E+00  1.19091060E+01
  13   13   4      Nd   60  --   2.39563695E+02  6.99748475E+01 -1.47735984E+00  1.10093341E+01
  14   14   5      Nd   60  --   2.34229656E+02  8.58679266E+01  2.00422507E+00  1.09167621E+01
  15   15   4      Nd   60  --   2.39563695E+02  6.99748475E+01 -1.47735995E+00  1.10093341E+01
  16   16   5      Nd   60  --   2.34229656E+02  8.58679266E+01  2.00422489E+00  1.09167621E+01
  17   17   4      Nd   60  --   2.39563695E+02  6.99748475E+01 -1.47735996E+00  1.10093341E+01
  18   18   5      Nd   60  --   2.34229656E+02  8.58679266E+01  2.00422472E+00  1.09167621E+01
  19   19   4      Nd   60  --   2.39563695E+02  6.99748475E+01 -1.47735975E+00  1.10093341E+01
  20   20   5      Nd   60  --   2.34229656E+02  8.58679266E+01  2.00422487E+00  1.09167621E+01
  21   21   6      Tb   65  --   1.86226728E+02  6.52467135E+01 -4.65911725E-01  8.54415431E+00
  22   22   6      Tb   65  --   1.86226728E+02  6.52467135E+01 -4.65911678E-01  8.54415431E+00
  23   23   6      Tb   65  --   1.86226728E+02  6.52467135E+01 -4.65911637E-01  8.54415431E+00
  24   24   6      Tb   65  --   1.86226728E+02  6.52467135E+01 -4.65911690E-01  8.54415431E+00
  25    --   --    ??   --  --   3.06206407E-01  4.87634568E-03  3.90311283E-06  4.84790422E-03
  26    --   --    ??   --  --   3.06206407E-01  4.87634568E-03  3.90311620E-06  4.84790422E-03
  27    --   --    ??   --  --   3.06206406E-01  4.87634567E-03  3.90311295E-06  4.84790422E-03
  28    --   --    ??   --  --   3.06206406E-01  4.87634567E-03  3.90311662E-06  4.84790422E-03
  29    --   --    ??   --  --   4.24736490E-01  6.57890741E-03 -4.02315096E-05  6.54268848E-03
  30    --   --    ??   --  --   4.24736490E-01  6.57890741E-03 -4.02315142E-05  6.54268848E-03
  31    --   --    ??   --  --   4.24736490E-01  6.57890741E-03 -4.02315097E-05  6.54268847E-03
  32    --   --    ??   --  --   4.24736490E-01  6.57890741E-03 -4.02315147E-05  6.54268847E-03
------------------------------------------------------------------------------------------------
  Sum                            4.65805836E+03  1.46463463E+03 -5.76038517E-11  2.67999999E+02
```

critic2 took 5.2 s, reading the grids included, with 16 threads (AMD EPYC).

The basins hold 268.000 of the cell's 268 valence electrons, and fill 690.25 of its 690.25 Å³. An atom's charge is the valence count that the calculation gives it, less the electrons N in its basin. Its radius is that of a sphere of the basin's volume.

| Site | Atoms | Fractional position | Valence | N | Charge (e) | Volume (Å³) | Radius (Å) |
| --- | --- | --- | --- | --- | --- | --- | --- |
| Tb | 4 | 0.750 0.974 0.256 | 9 | 8.544 | +0.456 | 27.60 | 1.87 |
| Nd1 | 4 | 0.750 0.002 0.052 | 11 | 11.009 | -0.009 | 35.50 | 2.04 |
| Nd2 | 4 | 0.750 0.498 0.153 | 11 | 10.917 | +0.083 | 34.71 | 2.02 |
| Zr1 | 4 | 0.250 0.578 0.533 | 12 | 11.963 | +0.037 | 22.82 | 1.76 |
| Zr2 | 4 | 0.250 0.076 0.336 | 12 | 12.646 | -0.646 | 29.01 | 1.91 |
| Zr3 | 4 | 0.250 0.081 0.601 | 12 | 11.909 | +0.091 | 22.81 | 1.76 |

The density also has 8 maxima away from the nuclei, whose 0.05 electrons a cell belong to no atom here. The largest holds 0.01.

For an error bar the charges were found again in r²SCAN with lighter settings: 500 eV, a 5×4×1 mesh, a grid of 64×72×288 points and no rVV10.

```
* Integrated atomic properties
# Integrable properties 1 to 4
# Id   cp   ncp   Name  Z   mult     Volume            Pop             Lap          electrons
  1    1    1      Zr   40  --   1.53851022E+02  3.83010806E+01 -3.53904913E-01  1.19590919E+01
  2    2    1      Zr   40  --   1.53851022E+02  3.83010806E+01 -3.53904913E-01  1.19590919E+01
  3    3    2      Zr   40  --   1.94563879E+02  3.93474926E+01  2.33825466E+00  1.26176755E+01
  4    4    3      Zr   40  --   1.55214672E+02  5.55117124E+01 -5.58020505E+00  1.19386557E+01
  5    5    2      Zr   40  --   1.94563879E+02  3.93474926E+01  2.33825465E+00  1.26176755E+01
  6    6    3      Zr   40  --   1.55214672E+02  5.55117124E+01 -5.58020505E+00  1.19386557E+01
  7    7    1      Zr   40  --   1.53851022E+02  3.83010806E+01 -3.53904912E-01  1.19590919E+01
  8    8    1      Zr   40  --   1.53851022E+02  3.83010806E+01 -3.53904913E-01  1.19590919E+01
  9    9    2      Zr   40  --   1.94563879E+02  3.93474926E+01  2.33825467E+00  1.26176755E+01
  10   10   3      Zr   40  --   1.55214672E+02  5.55117124E+01 -5.58020505E+00  1.19386557E+01
  11   11   2      Zr   40  --   1.94563879E+02  3.93474926E+01  2.33825464E+00  1.26176755E+01
  12   12   3      Zr   40  --   1.55214672E+02  5.55117124E+01 -5.58020505E+00  1.19386557E+01
  13   13   4      Nd   60  --   2.39464510E+02  8.54576116E+01 -7.88284593E-01  1.10074652E+01
  14   14   5      Nd   60  --   2.34309375E+02  1.09186605E+02  3.50339492E+00  1.09181461E+01
  15   15   4      Nd   60  --   2.39464510E+02  8.54576116E+01 -7.88284582E-01  1.10074652E+01
  16   16   5      Nd   60  --   2.34309375E+02  1.09186605E+02  3.50339500E+00  1.09181461E+01
  17   17   4      Nd   60  --   2.39464510E+02  8.54576116E+01 -7.88284613E-01  1.10074652E+01
  18   18   5      Nd   60  --   2.34309375E+02  1.09186605E+02  3.50339499E+00  1.09181461E+01
  19   19   4      Nd   60  --   2.39464510E+02  8.54576116E+01 -7.88284648E-01  1.10074652E+01
  20   20   5      Nd   60  --   2.34309375E+02  1.09186605E+02  3.50339497E+00  1.09181461E+01
  21   21   6      Tb   65  --   1.86096953E+02  8.34980613E+01  8.80615367E-01  8.54318123E+00
  22   22   6      Tb   65  --   1.86096953E+02  8.34980613E+01  8.80615365E-01  8.54318123E+00
  23   23   6      Tb   65  --   1.86096953E+02  8.34980613E+01  8.80615399E-01  8.54318123E+00
  24   24   6      Tb   65  --   1.86096953E+02  8.34980613E+01  8.80615417E-01  8.54318123E+00
  25    --   --    ??   --  --   4.75459818E-01  7.57806962E-03 -1.32478396E-06  7.51585905E-03
  26    --   --    ??   --  --   4.75459818E-01  7.57806962E-03 -1.32478087E-06  7.51585905E-03
  27    --   --    ??   --  --   4.75459818E-01  7.57806962E-03 -1.32478399E-06  7.51585905E-03
  28    --   --    ??   --  --   4.75459818E-01  7.57806962E-03 -1.32478160E-06  7.51585905E-03
  29    --   --    ??   --  --   5.38720172E-01  8.33384466E-03  1.30886356E-04  8.27000930E-03
  30    --   --    ??   --  --   5.38720172E-01  8.33384466E-03  1.30886356E-04  8.27000930E-03
  31    --   --    ??   --  --   5.38720172E-01  8.33384466E-03  1.30886356E-04  8.27000930E-03
  32    --   --    ??   --  --   5.38720172E-01  8.33384466E-03  1.30886356E-04  8.27000930E-03
------------------------------------------------------------------------------------------------
  Sum                            4.65805836E+03  1.64527390E+03 -1.61507639E-10  2.68000006E+02
```

critic2 took 2.9 s, reading the grids included, with 16 threads (AMD EPYC).

The error bar is the size of the change in each element's mean. It covers the settings, but neither the functional nor the choice of how to divide space.

| Element | First run (e) | Lighter settings (e) | ± |
| --- | --- | --- | --- |
| Tb | +0.456 | +0.457 | 0.001 |
| Nd | +0.037 | +0.037 | 0.000 |
| Zr | -0.173 | -0.172 | 0.001 |

Hirshfeld's rule divides space otherwise. It shares the density at each point among the atoms in proportion to their free, neutral densities, and usually gives smaller charges. Here it was applied to the smooth valence density of the first run.

```
* Integrated atomic properties
# Integrable properties 1 to 4
# Id   cp   ncp   Name  Z   mult     Volume            Pop             Lap          electrons
  1    1    1      Zr   40  --   1.55179259E+02  4.66460627E+01 -7.21630517E-05  1.19941809E+01
  2    2    1      Zr   40  --   1.55179259E+02  4.66460627E+01 -7.21619132E-05  1.19941809E+01
  3    3    2      Zr   40  --   1.70034266E+02  5.95239918E+01  1.06843691E-01  1.20593109E+01
  4    4    3      Zr   40  --   1.57357515E+02  3.84796373E+01  1.93886785E-02  1.20117820E+01
  5    5    2      Zr   40  --   1.70034266E+02  5.95239918E+01  1.06843690E-01  1.20593109E+01
  6    6    3      Zr   40  --   1.57357515E+02  3.84796373E+01  1.93886785E-02  1.20117820E+01
  7    7    1      Zr   40  --   1.55179259E+02  4.66460627E+01 -7.21622100E-05  1.19941809E+01
  8    8    1      Zr   40  --   1.55179259E+02  4.66460627E+01 -7.21624423E-05  1.19941809E+01
  9    9    2      Zr   40  --   1.70034266E+02  5.95239918E+01  1.06843691E-01  1.20593109E+01
  10   10   3      Zr   40  --   1.57357515E+02  3.84796373E+01  1.93886785E-02  1.20117820E+01
  11   11   2      Zr   40  --   1.70034266E+02  5.95239918E+01  1.06843689E-01  1.20593109E+01
  12   12   3      Zr   40  --   1.57357515E+02  3.84796373E+01  1.93886785E-02  1.20117820E+01
  13   13   4      Nd   60  --   2.39316103E+02  6.99714884E+01  3.71432411E-02  1.10055309E+01
  14   14   5      Nd   60  --   2.40311327E+02  8.59668351E+01  3.84272572E-02  1.09993246E+01
  15   15   4      Nd   60  --   2.39316103E+02  6.99714884E+01  3.71432367E-02  1.10055309E+01
  16   16   5      Nd   60  --   2.40311327E+02  8.59668351E+01  3.84272573E-02  1.09993246E+01
  17   17   4      Nd   60  --   2.39316103E+02  6.99714884E+01  3.71432411E-02  1.10055309E+01
  18   18   5      Nd   60  --   2.40311327E+02  8.59668351E+01  3.84272570E-02  1.09993246E+01
  19   19   4      Nd   60  --   2.39316103E+02  6.99714884E+01  3.71432369E-02  1.10055309E+01
  20   20   5      Nd   60  --   2.40311327E+02  8.59668351E+01  3.84272570E-02  1.09993246E+01
  21   21   6      Tb   65  --   2.02316121E+02  6.55706412E+01 -2.01730705E-01  8.92987055E+00
  22   22   6      Tb   65  --   2.02316121E+02  6.55706412E+01 -2.01730705E-01  8.92987055E+00
  23   23   6      Tb   65  --   2.02316121E+02  6.55706412E+01 -2.01730705E-01  8.92987055E+00
  24   24   6      Tb   65  --   2.02316121E+02  6.55706412E+01 -2.01730705E-01  8.92987055E+00
------------------------------------------------------------------------------------------------
  Sum                            4.65805836E+03  1.46463463E+03 -1.18955048E-08  2.67999999E+02
```

critic2 took 17.8 s, reading the grids included, with 16 threads (AMD EPYC).

| Element | Valence | Mean N | Hirshfeld charge (e) | Bader charge (e) |
| --- | --- | --- | --- | --- |
| Tb | 9 | 8.930 | +0.070 | +0.456 |
| Nd | 11 | 11.002 | -0.002 | +0.037 |
| Zr | 12 | 12.022 | -0.022 | -0.173 |

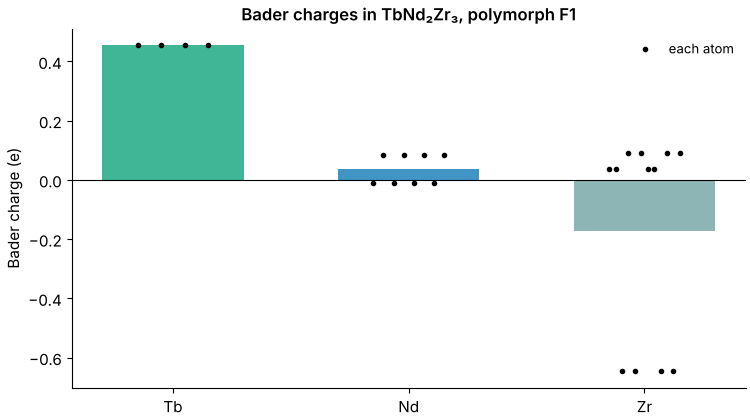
Ordering F1-1 (Pbcm). The Bader charge of each atom (dots) and each element's mean (bars).

Neighbours are pairs with no third atom in the sphere that they span, and within 1.2 times either atom's nearest distance, with each distance scaled by the two covalent radii. A contact with under a fifth of the density of the densest one between the same elements is left out, as is one whose line dips twice. Along each pair's straight line the density of all electrons was interpolated, and its least value found. That lies close to the bond critical point of an unbent bond. It is low where closed shells touch, and higher where electrons are shared. Its place divides the distance into two radii.

| Pair | Distance (Å) | In the cell | Least density (e/Å³) | First radius (Å) | Second radius (Å) |
| --- | --- | --- | --- | --- | --- |
| Zr2–Zr3 | 3.119 | 4 | 0.181 | 1.56 | 1.56 |
| Zr2–Zr3 | 3.129 | 8 | 0.177 | 1.60 | 1.53 |
| Zr1–Zr2 | 3.145 | 4 | 0.183 | 1.57 | 1.57 |
| Zr2–Zr3 | 3.164 | 4 | 0.187 | 1.58 | 1.58 |
| Zr1–Zr1 | 3.174 | 4 | 0.166 | 1.59 | 1.59 |
| Zr1–Zr3 | 3.183 | 4 | 0.178 | 1.59 | 1.59 |
| Zr1–Zr3 | 3.188 | 8 | 0.167 | 1.59 | 1.59 |
| Zr1–Zr1 | 3.189 | 4 | 0.173 | 1.59 | 1.59 |
| Zr3–Zr3 | 3.195 | 4 | 0.171 | 1.60 | 1.60 |
| Zr1–Zr3 | 3.213 | 4 | 0.171 | 1.61 | 1.61 |
| Zr1–Zr1 | 3.216 | 4 | 0.164 | 1.61 | 1.61 |
| Zr2–Zr2 | 3.225 | 4 | 0.184 | 1.61 | 1.61 |
| Zr1–Zr3 | 3.241 | 4 | 0.170 | 1.62 | 1.62 |
| Tb–Zr2 | 3.140 | 4 | 0.146 | 1.57 | 1.57 |
| Tb–Zr2 | 3.285 | 8 | 0.139 | 1.68 | 1.61 |
| Tb–Zr3 | 3.458 | 4 | 0.140 | 1.69 | 1.76 |
| Tb–Zr2 | 3.590 | 4 | 0.114 | 1.72 | 1.87 |
| Tb–Tb | 3.579 | 4 | 0.099 | 1.79 | 1.79 |
| Nd1–Nd2 | 3.553 | 8 | 0.099 | 1.78 | 1.78 |
| Nd1–Nd1 | 3.626 | 4 | 0.092 | 1.81 | 1.81 |
| Nd1–Nd2 | 3.652 | 4 | 0.100 | 1.83 | 1.83 |
| Nd1–Nd2 | 3.683 | 4 | 0.096 | 1.84 | 1.84 |
| Nd1–Nd1 | 3.739 | 4 | 0.091 | 1.87 | 1.87 |
| Nd1–Nd1 | 3.769 | 4 | 0.098 | 1.88 | 1.88 |
| Nd2–Nd2 | 3.769 | 4 | 0.094 | 1.88 | 1.88 |
| Nd1–Nd1 | 3.799 | 4 | 0.098 | 1.90 | 1.90 |
| Nd2–Nd2 | 3.799 | 4 | 0.097 | 1.90 | 1.90 |
| Tb–Nd2 | 3.610 | 8 | 0.089 | 1.77 | 1.84 |
| Tb–Nd2 | 3.621 | 4 | 0.095 | 1.77 | 1.85 |
| Tb–Nd2 | 3.820 | 4 | 0.080 | 1.87 | 1.95 |

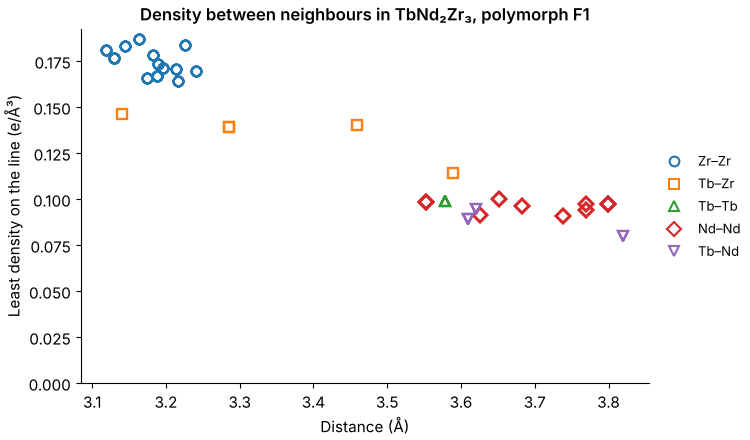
Ordering F1-1 (Pbcm). The least electron density on the straight line between each pair of neighbours, against their distance.

This is the density in e/Å³ along the densest contact of each pair of elements, against the share of the way from the first atom to the second.

| Share | Zr–Zr, 3.16 Å | Tb–Zr, 3.14 Å | Tb–Tb, 3.58 Å | Nd–Nd, 3.65 Å | Tb–Nd, 3.62 Å |
| --- | --- | --- | --- | --- | --- |
| 0.15 | 6.46 | 13.4 | 8.03 | 6.72 | 7.69 |
| 0.20 | 3.39 | 4.71 | 3.07 | 2.61 | 2.93 |
| 0.25 | 1.63 | 2.13 | 1.23 | 1.21 | 1.16 |
| 0.30 | 0.737 | 0.943 | 0.489 | 0.532 | 0.456 |
| 0.35 | 0.374 | 0.434 | 0.223 | 0.252 | 0.206 |
| 0.40 | 0.243 | 0.235 | 0.134 | 0.145 | 0.124 |
| 0.45 | 0.198 | 0.165 | 0.105 | 0.109 | 0.0987 |
| 0.50 | 0.187 | 0.146 | 0.099 | 0.1 | 0.0951 |
| 0.55 | 0.198 | 0.158 | 0.105 | 0.109 | 0.107 |
| 0.60 | 0.244 | 0.209 | 0.134 | 0.146 | 0.148 |
| 0.65 | 0.377 | 0.353 | 0.223 | 0.253 | 0.262 |
| 0.70 | 0.743 | 0.738 | 0.489 | 0.532 | 0.558 |
| 0.75 | 1.64 | 1.66 | 1.23 | 1.2 | 1.25 |
| 0.80 | 3.4 | 3.45 | 3.07 | 2.61 | 2.69 |
| 0.85 | 6.46 | 6.57 | 8.03 | 6.71 | 6.96 |

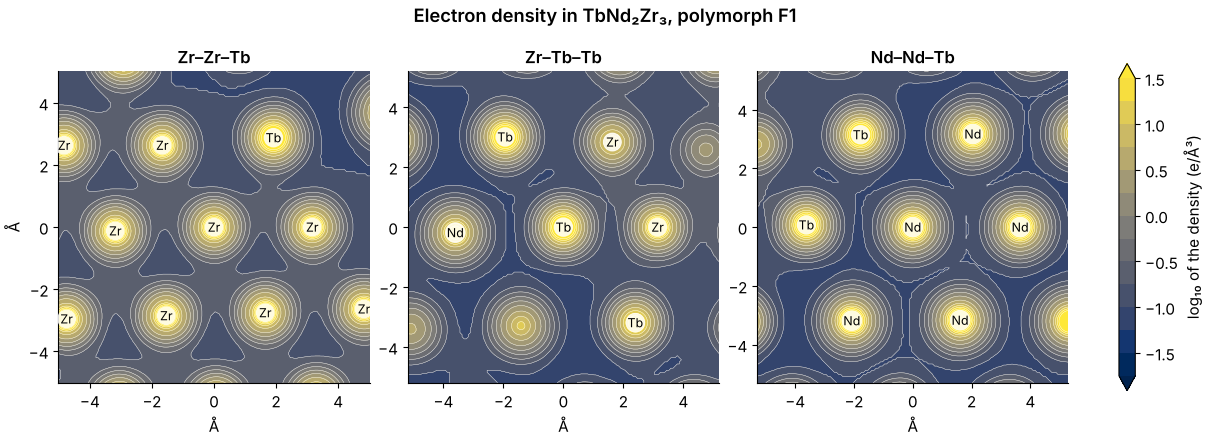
Ordering F1-1 (Pbcm). The density of all electrons in planes through Zr–Zr–Tb, Zr–Tb–Tb and Nd–Nd–Tb, with contours a quarter of a decade apart. Atoms within 0.35 Å of a plane are labelled.

The electron localisation function, ELF, is near 1 where electrons pair, 0.5 in a uniform gas, and near 0 between closed shells. It was found from the smooth valence orbitals on a grid of 32×36×150 points, so it is only qualitative near a nucleus, and means nothing inside the cores. These are its values along the same lines.

| Share | Zr–Zr | Tb–Zr | Tb–Tb | Nd–Nd | Tb–Nd |
| --- | --- | --- | --- | --- | --- |
| 0.25 | 0.76 | 0.39 | 0.46 | 0.69 | 0.43 |
| 0.30 | 0.47 | 0.35 | 0.34 | 0.51 | 0.31 |
| 0.35 | 0.22 | 0.23 | 0.17 | 0.24 | 0.14 |
| 0.40 | 0.17 | 0.12 | 0.11 | 0.12 | 0.09 |
| 0.45 | 0.22 | 0.09 | 0.14 | 0.12 | 0.12 |
| 0.50 | 0.27 | 0.09 | 0.18 | 0.14 | 0.14 |
| 0.55 | 0.22 | 0.09 | 0.14 | 0.12 | 0.12 |
| 0.60 | 0.17 | 0.10 | 0.11 | 0.12 | 0.13 |
| 0.65 | 0.23 | 0.19 | 0.17 | 0.24 | 0.27 |
| 0.70 | 0.48 | 0.46 | 0.34 | 0.51 | 0.54 |
| 0.75 | 0.76 | 0.76 | 0.46 | 0.68 | 0.70 |

| Pair | Mean ELF where the density is least |
| --- | --- |
| Zr–Zr | 0.22 |
| Tb–Zr | 0.20 |
| Tb–Tb | 0.18 |
| Nd–Nd | 0.15 |
| Tb–Nd | 0.15 |

Its maxima above 0.6 that lie over 0.45 Å from every nucleus mark bonding pairs, lone pairs, or the closed outer shell of an anion or a cation. One this close to a heavy atom can lie inside its core. In a void with almost no density the function is unreliable. This is the highest beside each site.

| Nearest site | ELF | Fractional position | Distance (Å) | Next nearest | Its distance (Å) |
| --- | --- | --- | --- | --- | --- |
| Zr1 | 0.88 | 0.250 0.472 0.533 | 0.58 | Zr3 | 2.70 |
| Zr3 | 0.88 | 0.750 0.361 0.580 | 0.60 | Zr1 | 2.66 |
| Zr2 | 0.87 | 0.250 0.972 0.327 | 0.62 | Zr3 | 2.77 |
| Tb | 0.76 | 0.250 0.000 0.840 | 2.33 | Nd1 | 2.60 |
| Nd2 | 0.76 | 0.250 0.972 0.127 | 0.65 | Nd1 | 3.16 |
| Nd1 | 0.75 | 0.750 0.500 0.920 | 0.67 | Nd2 | 3.14 |

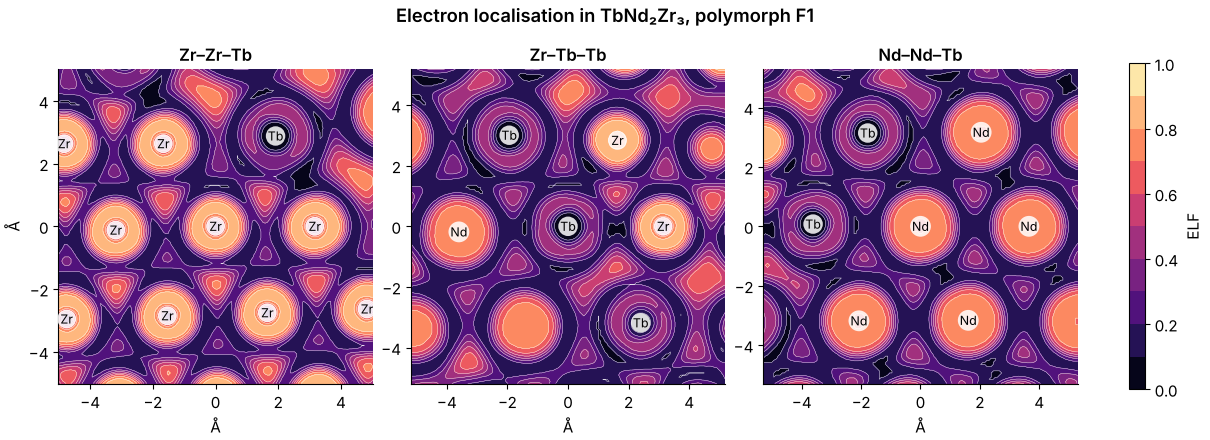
Ordering F1-1 (Pbcm). The electron localisation function of the valence electrons in planes through Zr–Zr–Tb, Zr–Tb–Tb and Nd–Nd–Tb. Atoms within 0.35 Å of a plane are labelled, and values inside their cores mean nothing. Any specks or ragged edges where the density is low are numerical noise.

VASP averages an electron's electrostatic energy in the smooth density over a small sphere round each nucleus. Between atoms of one element, a lower energy tends to bind the core electrons more tightly. It isn't a core level, which also feels exchange and correlation, and the true shape of the atom's own shells inside its sphere. So calculated core levels can split by more or less. These are VASP's values in eV, with the atoms in order of atomic number.

```
 average (electrostatic) potential at core
       1-108.2259       2-108.2259       3-108.1725       4-108.1797       5-108.1725
       6-108.1797       7-108.2259       8-108.2259       9-108.1725      10-108.1797
      11-108.1725      12-108.1797      13 -39.1068      14 -39.1177      15 -39.1068
      16 -39.1177      17 -39.1068      18 -39.1177      19 -39.1068      20 -39.1177
      21 -38.0143      22 -38.0143      23 -38.0143      24 -38.0143
```

| Site | Energy at the core (eV) | Below the element's mean (eV) | Madelung potential of the Bader charges (V) |
| --- | --- | --- | --- |
| Tb | -38.014 | 0.00 | -2.75 |
| Nd1 | -39.107 | -0.01 | +5.68 |
| Nd2 | -39.118 | +0.01 | +4.56 |
| Zr1 | -108.226 | +0.03 | -6.75 |
| Zr2 | -108.172 | -0.02 | -0.05 |
| Zr3 | -108.180 | -0.01 | -7.34 |

The Madelung potentials are Ewald sums over point charges at the other nuclei. A higher one binds electrons more tightly, but it leaves out the atom's own charge and the shapes of its neighbours, so it need not follow small shifts. Their energy, E = ½ Σ qV, is -0.15 eV per atom with the Bader charges.

### Ordering F1-204 (P1)

The cell has 48 atoms, and these vectors in Å, which fix the axes x, y and z and all fractional coordinates: a₁ = (7.5711, 0.0000, 0.0000); a₂ = (0.4383, 7.5609, 0.0000); a₃ = (0.0306, 0.0327, 24.1339). The 4f electrons of Nd and Tb are kept in the core, so their levels, moments and transitions are left out. The density is that of r²SCAN+rVV10 in VASP at 600 eV, on a 5×5×2 mesh of k-points, and is tabulated on a grid of 120×120×360 points.

```
       N       E                     dE             d eps       ncg     rms          rms(c)
DAV:   1    -0.139752516134E+04   -0.13975E+04   -0.11705E+02 23976   0.330E+01    0.659E+01
DAV:   2    -0.392368934184E+04   -0.25262E+04   -0.30277E+04 25088   0.126E+02    0.353E+02
DAV:   3    -0.185763960203E+04    0.20660E+04   -0.59027E+03 23920   0.117E+02    0.920E+01
DAV:   4    -0.125844834401E+04    0.59919E+03   -0.21450E+03 22160   0.726E+01    0.661E+01
DAV:   5    -0.125977225579E+04   -0.13239E+01   -0.98495E+02 23688   0.362E+01    0.433E+01
DAV:   6    -0.128050674211E+04   -0.20734E+02   -0.43178E+02 24488   0.229E+01    0.325E+01
DAV:   7    -0.128996150068E+04   -0.94548E+01   -0.17719E+02 22528   0.155E+01    0.180E+01
DAV:   8    -0.129636592398E+04   -0.64044E+01   -0.44934E+01 23152   0.841E+00    0.131E+01
DAV:   9    -0.129720599887E+04   -0.84007E+00   -0.10678E+01 23832   0.395E+00    0.931E+00
DAV:  10    -0.129705434147E+04    0.15166E+00   -0.38853E+00 23008   0.234E+00    0.526E+00
DAV:  11    -0.129716532029E+04   -0.11098E+00   -0.15631E+00 22368   0.183E+00    0.420E+00
DAV:  12    -0.129721438338E+04   -0.49063E-01   -0.50570E-01 21064   0.128E+00    0.372E+00
DAV:  13    -0.129720101421E+04    0.13369E-01   -0.30476E-01 21848   0.950E-01    0.268E+00
DAV:  14    -0.129717317889E+04    0.27835E-01   -0.13803E-01 22192   0.629E-01    0.165E+00
DAV:  15    -0.129717714402E+04   -0.39651E-02   -0.55231E-02 22816   0.390E-01    0.110E+00
DAV:  16    -0.129718192509E+04   -0.47811E-02   -0.31701E-02 22592   0.332E-01    0.113E+00
DAV:  17    -0.129717403216E+04    0.78929E-02   -0.16102E-02 21176   0.240E-01    0.834E-01
DAV:  18    -0.129716941063E+04    0.46215E-02   -0.96990E-03 21888   0.185E-01    0.648E-01
DAV:  19    -0.129716932883E+04    0.81799E-04   -0.42958E-03 22376   0.117E-01    0.624E-01
DAV:  20    -0.129716875905E+04    0.56978E-03   -0.15075E-03 19976   0.737E-02    0.458E-01
DAV:  21    -0.129716832427E+04    0.43478E-03   -0.75192E-04 23000   0.544E-02    0.336E-01
DAV:  22    -0.129716806059E+04    0.26368E-03   -0.50478E-04 23704   0.466E-02    0.236E-01
DAV:  23    -0.129716778977E+04    0.27082E-03   -0.59072E-04 24080   0.608E-02    0.110E-01
DAV:  24    -0.129716774261E+04    0.47152E-04   -0.40557E-04 22528   0.384E-02    0.647E-02
DAV:  25    -0.129716770121E+04    0.41403E-04   -0.11734E-04 16776   0.236E-02    0.275E-02
DAV:  26    -0.129716770368E+04   -0.24666E-05   -0.61375E-05 16144   0.146E-02
   1 F= -.12971677E+04 E0= -.12970477E+04  d E =-.240072E+00
```

This is critic2's table, with the atoms in order of atomic number. Volumes are in bohr³, each of 0.14818 Å³. The last column has the valence electrons in each basin, and the columns cp, ncp and mult, which label the sites, aren't used. Nor are Pop and Lap, the sums of the whole density and its Laplacian, which the cusps spoil.

```
* Integrated atomic properties
# Integrable properties 1 to 4
# Id   cp   ncp   Name  Z   mult     Volume            Pop             Lap          electrons
  1    1    1      Zr   40  --   1.94107154E+02  3.95908853E+01 -3.06968937E-02  1.25890289E+01
  2    2    2      Zr   40  --   1.55339971E+02  3.87275932E+01  4.42765639E-01  1.19225194E+01
  3    3    3      Zr   40  --   1.94711957E+02  3.93805516E+01  4.37676471E-01  1.25900672E+01
  4    4    4      Zr   40  --   1.55670340E+02  3.83396616E+01 -1.37382227E+00  1.19225159E+01
  5    5    5      Zr   40  --   1.53779162E+02  3.83150650E+01  4.50286135E-01  1.19455888E+01
  6    6    6      Zr   40  --   1.54139716E+02  3.83922198E+01 -2.98629486E-01  1.19577762E+01
  7    7    7      Zr   40  --   1.95240315E+02  3.90005626E+01 -2.25218074E-01  1.26239031E+01
  8    8    8      Zr   40  --   1.55134915E+02  3.85199773E+01 -7.75062230E-02  1.19234768E+01
  9    9    9      Zr   40  --   1.94590777E+02  3.90947934E+01 -1.09633240E+00  1.26003178E+01
  10   10   10     Zr   40  --   1.55193690E+02  5.20110439E+01  4.55976744E-01  1.19246293E+01
  11   11   11     Zr   40  --   1.54624328E+02  3.84403082E+01 -1.45257454E-01  1.19649199E+01
  12   12   12     Zr   40  --   1.54102737E+02  3.83821956E+01 -9.19599116E-03  1.19540745E+01
  13   13   13     Zr   40  --   1.93750122E+02  4.18149571E+01  1.15162263E+00  1.26038899E+01
  14   14   14     Zr   40  --   1.54752548E+02  3.86335420E+01  1.81114141E-01  1.19205155E+01
  15   15   15     Zr   40  --   1.95027372E+02  4.01237019E+01  4.18898952E-01  1.25909745E+01
  16   16   16     Zr   40  --   1.55801584E+02  3.83600112E+01 -1.14743267E+00  1.19302205E+01
  17   17   17     Zr   40  --   1.53436408E+02  3.83056624E+01  2.57909869E-01  1.19373158E+01
  18   18   18     Zr   40  --   1.53516403E+02  3.83768486E+01 -3.02692814E-01  1.19386041E+01
  19   19   19     Zr   40  --   1.95222588E+02  3.90007218E+01 -2.43561524E-01  1.26245911E+01
  20   20   20     Zr   40  --   1.55167579E+02  3.85518743E+01 -5.13249405E-02  1.19261237E+01
  21   21   21     Zr   40  --   1.95081510E+02  3.90954764E+01 -3.83857424E-01  1.26021224E+01
  22   22   22     Zr   40  --   1.55270127E+02  4.41561107E+01  5.31320201E-01  1.19263642E+01
  23   23   23     Zr   40  --   1.54226044E+02  3.84018290E+01 -5.56079985E-01  1.19579122E+01
  24   24   24     Zr   40  --   1.53795436E+02  3.84210189E+01 -6.66116599E-02  1.19455637E+01
  25   25   25     Nd   60  --   2.00249529E+02  5.67411575E+01  5.71820067E-02  1.06016630E+01
  26   26   26     Nd   60  --   2.37046032E+02  5.78697482E+01  3.88845816E-02  1.10046399E+01
  27   27   27     Nd   60  --   2.32382610E+02  6.18299703E+01  1.91900740E+00  1.09693714E+01
  28   28   28     Nd   60  --   2.38819604E+02  5.71931778E+01 -8.13535006E-01  1.10051240E+01
  29   29   29     Nd   60  --   2.00877237E+02  5.65421837E+01  1.04761109E+00  1.06194169E+01
  30   30   30     Nd   60  --   2.36846625E+02  5.91046651E+01  7.53129803E-01  1.09850905E+01
  31   31   31     Nd   60  --   2.37320284E+02  5.87638496E+01  1.87305652E-01  1.10019029E+01
  32   32   32     Nd   60  --   2.37870469E+02  5.74411461E+01  4.70773638E-01  1.09623832E+01
  33   33   33     Nd   60  --   2.37507986E+02  5.97216467E+01 -4.46092572E-01  1.09634492E+01
  34   34   34     Nd   60  --   2.35742778E+02  5.92371184E+01 -1.20776523E-01  1.09514265E+01
  35   35   35     Nd   60  --   2.35834473E+02  5.94928431E+01  2.44852227E+00  1.09612066E+01
  36   36   36     Nd   60  --   2.35988768E+02  5.72166776E+01 -4.34699139E-01  1.09992630E+01
  37   37   37     Nd   60  --   2.00798150E+02  5.84967986E+01  2.75654520E-01  1.06135913E+01
  38   38   38     Nd   60  --   2.37593139E+02  5.70366037E+01 -1.00100003E+00  1.09555066E+01
  39   39   39     Nd   60  --   2.37775570E+02  5.86134501E+01 -2.78291302E-01  1.10006210E+01
  40   40   40     Nd   60  --   2.31644356E+02  5.86663359E+01  5.08119070E-01  1.09608649E+01
  41   41   41     Tb   65  --   1.84599497E+02  6.20887243E+01  6.37260328E-01  8.52814699E+00
  42   42   42     Tb   65  --   2.28948743E+02  6.44528419E+01 -2.31819348E+00  8.98816521E+00
  43   43   43     Tb   65  --   1.87708920E+02  6.34810936E+01  3.46573872E-01  8.50266631E+00
  44   44   44     Tb   65  --   1.83458135E+02  6.76298468E+01 -1.18648676E+00  8.56408020E+00
  45   45   45     Tb   65  --   1.84374371E+02  6.17968843E+01  6.64643195E-01  8.52864911E+00
  46   46   46     Tb   65  --   2.29069958E+02  6.41140745E+01 -2.16206150E+00  8.98661187E+00
  47   47   47     Tb   65  --   1.86972998E+02  6.19193953E+01 -2.83675274E-01  8.53420628E+00
  48   48   48     Tb   65  --   2.31957543E+02  6.44015419E+01  1.37079317E+00  8.98893672E+00
------------------------------------------------------------------------------------------------
  Sum                            9.32307056E+03  2.39528839E+03 -5.82367488E-11  5.35999999E+02
```

critic2 took 15.9 s, reading the grids included, with 16 threads (AMD EPYC).

The basins hold 536.000 of the cell's 536 valence electrons, and fill 1381.54 of its 1381.54 Å³. An atom's charge is the valence count that the calculation gives it, less the electrons N in its basin. Its radius is that of a sphere of the basin's volume.

| Site | Atoms | Fractional position | Valence | N | Charge (e) | Volume (Å³) | Radius (Å) |
| --- | --- | --- | --- | --- | --- | --- | --- |
| Tb1 | 1 | 0.638 0.635 0.931 | 9 | 8.528 | +0.472 | 27.35 | 1.87 |
| Tb2 | 1 | 0.881 0.869 0.033 | 9 | 8.988 | +0.012 | 33.93 | 2.01 |
| Tb3 | 1 | 0.365 0.866 0.440 | 9 | 8.503 | +0.497 | 27.82 | 1.88 |
| Tb4 | 1 | 0.108 0.607 0.930 | 9 | 8.564 | +0.436 | 27.19 | 1.87 |
| Tb5 | 1 | 0.135 0.139 0.931 | 9 | 8.529 | +0.471 | 27.32 | 1.87 |
| Tb6 | 1 | 0.369 0.381 0.033 | 9 | 8.987 | +0.013 | 33.94 | 2.01 |
| Tb7 | 1 | 0.864 0.363 0.441 | 9 | 8.534 | +0.466 | 27.71 | 1.88 |
| Tb8 | 1 | 0.124 0.126 0.337 | 9 | 8.989 | +0.011 | 34.37 | 2.02 |
| Nd1 | 1 | 0.611 0.111 0.934 | 11 | 10.602 | +0.398 | 29.67 | 1.92 |
| Nd2 | 1 | 0.378 0.879 0.239 | 11 | 11.005 | -0.005 | 35.13 | 2.03 |
| Nd3 | 1 | 0.365 0.865 0.030 | 11 | 10.969 | +0.031 | 34.44 | 2.02 |
| Nd4 | 1 | 0.622 0.627 0.132 | 11 | 11.005 | -0.005 | 35.39 | 2.04 |
| Nd5 | 1 | 0.888 0.888 0.440 | 11 | 10.619 | +0.381 | 29.77 | 1.92 |
| Nd6 | 1 | 0.631 0.131 0.336 | 11 | 10.985 | +0.015 | 35.10 | 2.03 |
| Nd7 | 1 | 0.877 0.879 0.236 | 11 | 11.002 | -0.002 | 35.17 | 2.03 |
| Nd8 | 1 | 0.620 0.120 0.130 | 11 | 10.962 | +0.038 | 35.25 | 2.03 |
| Nd9 | 1 | 0.626 0.624 0.335 | 11 | 10.963 | +0.037 | 35.20 | 2.03 |
| Nd10 | 1 | 0.874 0.373 0.234 | 11 | 10.951 | +0.049 | 34.93 | 2.03 |
| Nd11 | 1 | 0.882 0.381 0.037 | 11 | 10.961 | +0.039 | 34.95 | 2.03 |
| Nd12 | 1 | 0.127 0.121 0.132 | 11 | 10.999 | +0.001 | 34.97 | 2.03 |
| Nd13 | 1 | 0.389 0.390 0.439 | 11 | 10.614 | +0.386 | 29.76 | 1.92 |
| Nd14 | 1 | 0.122 0.623 0.335 | 11 | 10.956 | +0.044 | 35.21 | 2.03 |
| Nd15 | 1 | 0.373 0.370 0.236 | 11 | 11.001 | -0.001 | 35.23 | 2.03 |
| Nd16 | 1 | 0.134 0.634 0.135 | 11 | 10.961 | +0.039 | 34.33 | 2.02 |
| Zr1 | 1 | 0.335 0.836 0.851 | 12 | 12.589 | -0.589 | 28.76 | 1.90 |
| Zr2 | 1 | 0.584 0.084 0.787 | 12 | 11.922 | +0.078 | 23.02 | 1.76 |
| Zr3 | 1 | 0.665 0.665 0.523 | 12 | 12.590 | -0.590 | 28.85 | 1.90 |
| Zr4 | 1 | 0.336 0.836 0.585 | 12 | 11.922 | +0.078 | 23.07 | 1.77 |
| Zr5 | 1 | 0.913 0.913 0.721 | 12 | 11.946 | +0.054 | 22.79 | 1.76 |
| Zr6 | 1 | 0.587 0.087 0.653 | 12 | 11.958 | +0.042 | 22.84 | 1.76 |
| Zr7 | 1 | 0.913 0.911 0.851 | 12 | 12.624 | -0.624 | 28.93 | 1.90 |
| Zr8 | 1 | 0.664 0.664 0.788 | 12 | 11.924 | +0.076 | 22.99 | 1.76 |
| Zr9 | 1 | 0.588 0.089 0.523 | 12 | 12.600 | -0.600 | 28.84 | 1.90 |
| Zr10 | 1 | 0.916 0.916 0.587 | 12 | 11.925 | +0.075 | 23.00 | 1.76 |
| Zr11 | 1 | 0.337 0.837 0.720 | 12 | 11.965 | +0.035 | 22.91 | 1.76 |
| Zr12 | 1 | 0.663 0.664 0.654 | 12 | 11.954 | +0.046 | 22.84 | 1.76 |
| Zr13 | 1 | 0.835 0.335 0.850 | 12 | 12.604 | -0.604 | 28.71 | 1.90 |
| Zr14 | 1 | 0.084 0.584 0.787 | 12 | 11.921 | +0.079 | 22.93 | 1.76 |
| Zr15 | 1 | 0.165 0.164 0.523 | 12 | 12.591 | -0.591 | 28.90 | 1.90 |
| Zr16 | 1 | 0.836 0.336 0.585 | 12 | 11.930 | +0.070 | 23.09 | 1.77 |
| Zr17 | 1 | 0.413 0.413 0.721 | 12 | 11.937 | +0.063 | 22.74 | 1.76 |
| Zr18 | 1 | 0.087 0.588 0.653 | 12 | 11.939 | +0.061 | 22.75 | 1.76 |
| Zr19 | 1 | 0.412 0.412 0.851 | 12 | 12.625 | -0.625 | 28.93 | 1.90 |
| Zr20 | 1 | 0.165 0.164 0.788 | 12 | 11.926 | +0.074 | 22.99 | 1.76 |
| Zr21 | 1 | 0.088 0.588 0.523 | 12 | 12.602 | -0.602 | 28.91 | 1.90 |
| Zr22 | 1 | 0.416 0.416 0.587 | 12 | 11.926 | +0.074 | 23.01 | 1.76 |
| Zr23 | 1 | 0.837 0.337 0.720 | 12 | 11.958 | +0.042 | 22.85 | 1.76 |
| Zr24 | 1 | 0.164 0.163 0.653 | 12 | 11.946 | +0.054 | 22.79 | 1.76 |

For an error bar the charges were found again in r²SCAN with lighter settings: 500 eV, a 3×3×1 mesh, a grid of 90×90×288 points and no rVV10.

```
* Integrated atomic properties
# Integrable properties 1 to 4
# Id   cp   ncp   Name  Z   mult     Volume            Pop             Lap          electrons
  1    1    1      Zr   40  --   1.93093641E+02  4.23424836E+01 -3.61521577E+00  1.25673193E+01
  2    2    2      Zr   40  --   1.55273348E+02  3.80120590E+01  8.39959010E-01  1.19239019E+01
  3    3    3      Zr   40  --   1.93879527E+02  3.92423969E+01  4.97049502E-01  1.25724935E+01
  4    4    4      Zr   40  --   1.55376189E+02  3.82620842E+01 -1.00238110E+00  1.19192168E+01
  5    5    5      Zr   40  --   1.54701902E+02  3.83247763E+01  1.63683775E+00  1.19711394E+01
  6    6    6      Zr   40  --   1.54247096E+02  4.58948418E+01  1.25416236E+00  1.19604844E+01
  7    7    7      Zr   40  --   1.94539041E+02  4.66664551E+01 -1.80298477E+00  1.26119568E+01
  8    8    8      Zr   40  --   1.54817365E+02  4.06773289E+01 -1.44525823E-01  1.19199738E+01
  9    9    9      Zr   40  --   1.93880641E+02  3.91885094E+01 -7.63259356E-01  1.25865365E+01
  10   10   10     Zr   40  --   1.55116998E+02  3.81356238E+01  6.83065217E-01  1.19268112E+01
  11   11   11     Zr   40  --   1.54653301E+02  3.82163535E+01  1.51351330E-01  1.19664238E+01
  12   12   12     Zr   40  --   1.53263790E+02  3.83828512E+01 -2.08855550E+00  1.19321977E+01
  13   13   13     Zr   40  --   1.92665195E+02  4.04848465E+01  1.19427232E+00  1.25802421E+01
  14   14   14     Zr   40  --   1.54817153E+02  3.80524184E+01 -3.57750843E-01  1.19247762E+01
  15   15   15     Zr   40  --   1.94233100E+02  3.89629606E+01 -3.64144427E-01  1.25744599E+01
  16   16   16     Zr   40  --   1.55603624E+02  3.81961815E+01 -4.43529229E-01  1.19286342E+01
  17   17   17     Zr   40  --   1.53588621E+02  3.83080121E+01  2.13534097E+00  1.19417457E+01
  18   18   18     Zr   40  --   1.53403101E+02  4.77498755E+01  2.01228620E+00  1.19360539E+01
  19   19   19     Zr   40  --   1.94574942E+02  5.22805789E+01 -1.30050850E+00  1.26137209E+01
  20   20   20     Zr   40  --   1.54856006E+02  4.12628761E+01 -9.09893640E-02  1.19227022E+01
  21   21   21     Zr   40  --   1.94386425E+02  3.92215989E+01  2.08015071E-01  1.25890198E+01
  22   22   22     Zr   40  --   1.55113366E+02  3.81564157E+01  8.74719087E-01  1.19260938E+01
  23   23   23     Zr   40  --   1.54309672E+02  3.81991848E+01 -4.69290965E-01  1.19603119E+01
  24   24   24     Zr   40  --   1.53015585E+02  3.85235533E+01 -1.85027173E+00  1.19257454E+01
  25   25   25     Nd   60  --   2.00881612E+02  1.38446868E+02 -4.18364460E+00  1.06133927E+01
  26   26   26     Nd   60  --   2.37883742E+02  8.77859279E+01 -1.72635822E+00  1.10150558E+01
  27   27   27     Nd   60  --   2.31499482E+02  6.10345144E+01  3.07916107E-01  1.09546708E+01
  28   28   28     Nd   60  --   2.39262829E+02  5.98003452E+01 -3.61569666E-01  1.10108924E+01
  29   29   29     Nd   60  --   2.01389700E+02  6.11095130E+01  2.77821835E-02  1.06282918E+01
  30   30   30     Nd   60  --   2.35836489E+02  5.90141101E+01  5.46928289E-01  1.09709488E+01
  31   31   31     Nd   60  --   2.37836936E+02  8.45214661E+01 -4.44959604E+00  1.10087554E+01
  32   32   32     Nd   60  --   2.38926144E+02  5.71049183E+01  3.68821215E+00  1.09780459E+01
  33   33   33     Nd   60  --   2.36803690E+02  5.54155420E+01  7.48342493E-01  1.09546378E+01
  34   34   34     Nd   60  --   2.36238275E+02  5.41703560E+01  3.93618724E+00  1.09571246E+01
  35   35   35     Nd   60  --   2.36199822E+02  5.41376836E+01 -4.44152334E-01  1.09665111E+01
  36   36   36     Nd   60  --   2.36410050E+02  5.97489354E+01 -1.23347829E+00  1.10045178E+01
  37   37   37     Nd   60  --   2.01210803E+02  5.87909890E+01 -2.99954612E-01  1.06202959E+01
  38   38   38     Nd   60  --   2.37855416E+02  6.09463535E+01  8.62280873E-02  1.09601890E+01
  39   39   39     Nd   60  --   2.38109106E+02  5.65723032E+01  2.94641255E+00  1.10045075E+01
  40   40   40     Nd   60  --   2.32112022E+02  8.50048975E+01  1.20414442E+00  1.09678389E+01
  41   41   41     Tb   65  --   1.85110316E+02  6.09444528E+01  1.42240245E-01  8.53693631E+00
  42   42   42     Tb   65  --   2.28689073E+02  6.05162464E+01 -1.15152231E-01  8.98566345E+00
  43   43   43     Tb   65  --   1.88169573E+02  6.61308353E+01  5.60722399E-01  8.51075598E+00
  44   44   44     Tb   65  --   1.83819838E+02  6.07896781E+01  8.36828140E-01  8.57158572E+00
  45   45   45     Tb   65  --   1.84764280E+02  6.03119409E+01 -6.98852368E-01  8.53535738E+00
  46   46   46     Tb   65  --   2.28890629E+02  6.08479099E+01  6.80009885E-01  8.98509088E+00
  47   47   47     Tb   65  --   1.87591905E+02  6.47644741E+01  3.13649072E-01  8.54363517E+00
  48   48   48     Tb   65  --   2.31609724E+02  6.48382987E+01  3.01368648E-01  8.98312013E+00
  49    --   --    ??   --  --   7.98768143E-01  2.21769687E-02 -1.05358673E-02  2.21776811E-02
  50    --   --    ??   --  --   9.89879430E-01  1.59755912E-02  4.19411129E-03  1.58255566E-02
  51    --   --    ??   --  --   2.79187657E-01  4.44672087E-03 -1.91577439E-03  4.41151107E-03
  52    --   --    ??   --  --   4.91637307E-01  7.86402266E-03  3.92532200E-04  7.79653238E-03
------------------------------------------------------------------------------------------------
  Sum                            9.32307056E+03  2.56554329E+03 -1.02186353E-12  5.35999994E+02
```

critic2 took 9.9 s, reading the grids included, with 16 threads (AMD EPYC).

The error bar is the size of the change in each element's mean. It covers the settings, but neither the functional nor the choice of how to divide space.

| Element | First run (e) | Lighter settings (e) | ± |
| --- | --- | --- | --- |
| Tb | +0.297 | +0.293 | 0.004 |
| Nd | +0.090 | +0.087 | 0.004 |
| Zr | -0.159 | -0.153 | 0.006 |

Hirshfeld's rule divides space otherwise. It shares the density at each point among the atoms in proportion to their free, neutral densities, and usually gives smaller charges. Here it was applied to the smooth valence density of the first run.

```
* Integrated atomic properties
# Integrable properties 1 to 4
# Id   cp   ncp   Name  Z   mult     Volume            Pop             Lap          electrons
  1    1    1      Zr   40  --   1.70655890E+02  3.90872792E+01  8.12830449E-02  1.20517579E+01
  2    2    2      Zr   40  --   1.58155592E+02  3.88183787E+01 -1.10434825E-03  1.20093811E+01
  3    3    3      Zr   40  --   1.70774904E+02  3.88737960E+01  4.12238809E-02  1.20559265E+01
  4    4    4      Zr   40  --   1.58177819E+02  3.84335961E+01  7.31697561E-03  1.20100020E+01
  5    5    5      Zr   40  --   1.55601533E+02  3.83628874E+01 -3.70299153E-03  1.19932788E+01
  6    6    6      Zr   40  --   1.55550822E+02  3.84286762E+01  1.07183922E-03  1.19941345E+01
  7    7    7      Zr   40  --   1.70506608E+02  3.84693610E+01  7.70652471E-02  1.20593990E+01
  8    8    8      Zr   40  --   1.57831161E+02  3.86147188E+01  1.74904332E-02  1.20109615E+01
  9    9    9      Zr   40  --   1.70653181E+02  3.85805820E+01  4.31130996E-02  1.20590428E+01
  10   10   10     Zr   40  --   1.57941932E+02  5.21010446E+01 -3.05508749E-03  1.20107752E+01
  11   11   11     Zr   40  --   1.55708579E+02  3.84687441E+01  7.77827162E-05  1.19932197E+01
  12   12   12     Zr   40  --   1.55585450E+02  3.84214177E+01 -9.81092861E-04  1.19932054E+01
  13   13   13     Zr   40  --   1.69881034E+02  4.13049243E+01  6.68498698E-02  1.20628422E+01
  14   14   14     Zr   40  --   1.57607044E+02  3.87319041E+01  2.63945389E-02  1.20111281E+01
  15   15   15     Zr   40  --   1.71107219E+02  3.96176066E+01  4.96453710E-02  1.20570146E+01
  16   16   16     Zr   40  --   1.57993026E+02  3.84464049E+01  8.85135666E-03  1.20098353E+01
  17   17   17     Zr   40  --   1.55559940E+02  3.83619849E+01 -3.93501404E-03  1.19935004E+01
  18   18   18     Zr   40  --   1.55604258E+02  3.84323450E+01  1.02684507E-03  1.19940021E+01
  19   19   19     Zr   40  --   1.70470563E+02  3.84690128E+01  7.68988319E-02  1.20596103E+01
  20   20   20     Zr   40  --   1.57767641E+02  3.86442301E+01  1.71515356E-02  1.20112507E+01
  21   21   21     Zr   40  --   1.70869234E+02  3.85784120E+01  4.41636806E-02  1.20580281E+01
  22   22   22     Zr   40  --   1.57972340E+02  4.42438941E+01 -2.76457943E-03  1.20103737E+01
  23   23   23     Zr   40  --   1.55584337E+02  3.84376609E+01  8.45135988E-04  1.19936212E+01
  24   24   24     Zr   40  --   1.55615133E+02  3.84686935E+01 -4.58171374E-04  1.19931471E+01
  25   25   25     Nd   60  --   2.20310419E+02  5.71075073E+01  1.45838038E-01  1.09664292E+01
  26   26   26     Nd   60  --   2.38168853E+02  5.78839115E+01  3.50163060E-02  1.10129786E+01
  27   27   27     Nd   60  --   2.37607425E+02  6.19052786E+01  1.43121424E-01  1.10186674E+01
  28   28   28     Nd   60  --   2.39545908E+02  5.72056400E+01  6.31590203E-02  1.10085229E+01
  29   29   29     Nd   60  --   2.19905096E+02  5.68863139E+01  1.07864931E-01  1.09682099E+01
  30   30   30     Nd   60  --   2.39340934E+02  5.91438429E+01  8.83451663E-02  1.10106985E+01
  31   31   31     Nd   60  --   2.38440053E+02  5.87781824E+01  2.64371249E-02  1.10114716E+01
  32   32   32     Nd   60  --   2.40949369E+02  5.74893298E+01  6.20076971E-02  1.10001291E+01
  33   33   33     Nd   60  --   2.39861648E+02  5.97665705E+01  6.10779098E-02  1.09995845E+01
  34   34   34     Nd   60  --   2.39420113E+02  5.92937699E+01  2.76021764E-02  1.10026187E+01
  35   35   35     Nd   60  --   2.40618831E+02  5.95705394E+01  1.51716681E-01  1.10126437E+01
  36   36   36     Nd   60  --   2.38164206E+02  5.72445422E+01  6.63550251E-02  1.10175414E+01
  37   37   37     Nd   60  --   2.20139204E+02  5.88460650E+01  9.22558650E-02  1.09684328E+01
  38   38   38     Nd   60  --   2.41032577E+02  5.70942921E+01  1.00189787E-01  1.09999403E+01
  39   39   39     Nd   60  --   2.38817174E+02  5.86272703E+01  2.81517157E-02  1.10095941E+01
  40   40   40     Nd   60  --   2.36732353E+02  5.87370873E+01  5.78099429E-02  1.10205677E+01
  41   41   41     Tb   65  --   2.02159667E+02  6.24327367E+01 -2.14799551E-01  8.93222916E+00
  42   42   42     Tb   65  --   2.22106056E+02  6.43728733E+01 -1.99451007E-01  8.94700228E+00
  43   43   43     Tb   65  --   2.05202327E+02  6.38242529E+01 -2.63372202E-01  8.91222430E+00
  44   44   44     Tb   65  --   2.00019721E+02  6.79559620E+01 -2.23032835E-01  8.94520260E+00
  45   45   45     Tb   65  --   2.01939905E+02  6.21410115E+01 -2.13691598E-01  8.93289166E+00
  46   46   46     Tb   65  --   2.22258901E+02  6.40351320E+01 -1.97239728E-01  8.94636699E+00
  47   47   47     Tb   65  --   2.03222238E+02  6.22415592E+01 -2.63565887E-01  8.92441656E+00
  48   48   48     Tb   65  --   2.23932338E+02  6.43071611E+01 -2.26264185E-01  8.93619656E+00
------------------------------------------------------------------------------------------------
  Sum                            9.32307056E+03  2.39528839E+03  1.94475297E-10  5.35999999E+02
```

critic2 took 31.7 s, reading the grids included, with 16 threads (AMD EPYC).

| Element | Valence | Mean N | Hirshfeld charge (e) | Bader charge (e) |
| --- | --- | --- | --- | --- |
| Tb | 9 | 8.935 | +0.065 | +0.297 |
| Nd | 11 | 11.002 | -0.002 | +0.090 |
| Zr | 12 | 12.021 | -0.021 | -0.159 |

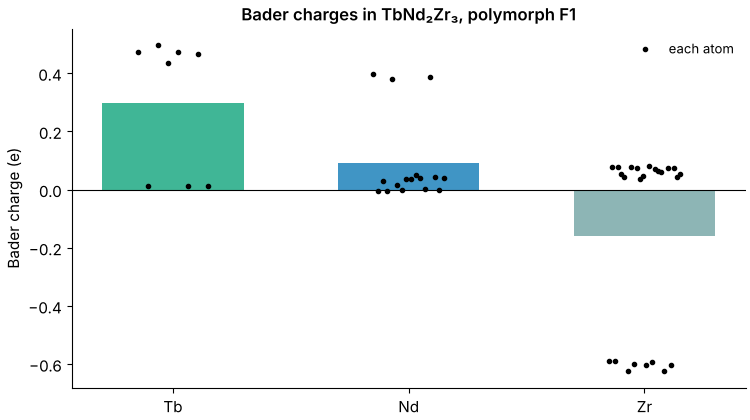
Ordering F1-204 (P1). The Bader charge of each atom (dots) and each element's mean (bars).

Neighbours are pairs with no third atom in the sphere that they span, and within 1.2 times either atom's nearest distance, with each distance scaled by the two covalent radii. A contact with under a fifth of the density of the densest one between the same elements is left out, as is one whose line dips twice. Along each pair's straight line the density of all electrons was interpolated, and its least value found. That lies close to the bond critical point of an unbent bond. It is low where closed shells touch, and higher where electrons are shared. Its place divides the distance into two radii.

| Pair | Distance (Å) | In the cell | Least density (e/Å³) | First radius (Å) | Second radius (Å) |
| --- | --- | --- | --- | --- | --- |
| Zr21–Zr4 | 3.114 | 1 | 0.180 | 1.56 | 1.56 |
| Zr3–Zr4 | 3.118 | 1 | 0.176 | 1.59 | 1.53 |
| Zr16–Zr9 | 3.118 | 1 | 0.179 | 1.56 | 1.56 |
| Zr15–Zr4 | 3.119 | 1 | 0.176 | 1.59 | 1.53 |
| Zr13–Zr20 | 3.121 | 1 | 0.176 | 1.59 | 1.53 |
| Zr13–Zr8 | 3.121 | 1 | 0.177 | 1.59 | 1.53 |
| Zr16–Zr3 | 3.123 | 1 | 0.176 | 1.53 | 1.59 |
| Zr13–Zr14 | 3.124 | 1 | 0.181 | 1.56 | 1.56 |
| Zr15–Zr16 | 3.126 | 1 | 0.175 | 1.59 | 1.53 |
| Zr19–Zr20 | 3.126 | 1 | 0.179 | 1.56 | 1.56 |
| Zr1–Zr20 | 3.127 | 1 | 0.176 | 1.59 | 1.53 |
| Zr1–Zr8 | 3.129 | 1 | 0.176 | 1.60 | 1.53 |
| Zr7–Zr8 | 3.129 | 1 | 0.179 | 1.56 | 1.56 |
| Zr1–Zr2 | 3.132 | 1 | 0.180 | 1.57 | 1.57 |
| Zr14–Zr7 | 3.137 | 1 | 0.177 | 1.54 | 1.60 |
| Zr14–Zr19 | 3.137 | 1 | 0.177 | 1.54 | 1.60 |
| Zr22–Zr3 | 3.137 | 1 | 0.181 | 1.57 | 1.57 |
| Zr10–Zr15 | 3.138 | 1 | 0.180 | 1.57 | 1.57 |
| Zr22–Zr9 | 3.140 | 1 | 0.176 | 1.54 | 1.60 |
| Zr18–Zr21 | 3.142 | 1 | 0.184 | 1.57 | 1.57 |
| Zr10–Zr21 | 3.144 | 1 | 0.176 | 1.54 | 1.60 |
| Zr13–Zr23 | 3.144 | 1 | 0.183 | 1.57 | 1.57 |
| Zr10–Zr9 | 3.145 | 1 | 0.176 | 1.54 | 1.60 |
| Zr6–Zr9 | 3.146 | 1 | 0.183 | 1.57 | 1.57 |
| Zr19–Zr2 | 3.146 | 1 | 0.176 | 1.60 | 1.54 |
| Zr21–Zr22 | 3.146 | 1 | 0.175 | 1.60 | 1.54 |
| Zr2–Zr7 | 3.147 | 1 | 0.175 | 1.54 | 1.60 |
| Zr12–Zr3 | 3.149 | 1 | 0.183 | 1.57 | 1.57 |
| Zr17–Zr19 | 3.149 | 1 | 0.183 | 1.57 | 1.57 |
| Zr5–Zr7 | 3.150 | 1 | 0.182 | 1.57 | 1.57 |
| Zr13–Zr2 | 3.153 | 1 | 0.187 | 1.58 | 1.58 |
| Zr1–Zr11 | 3.157 | 1 | 0.181 | 1.58 | 1.58 |
| Zr15–Zr24 | 3.157 | 1 | 0.181 | 1.58 | 1.58 |
| Zr4–Zr9 | 3.160 | 1 | 0.188 | 1.58 | 1.58 |
| Zr16–Zr21 | 3.161 | 1 | 0.188 | 1.58 | 1.58 |
| Zr1–Zr14 | 3.164 | 1 | 0.187 | 1.58 | 1.58 |
| Zr11–Zr12 | 3.164 | 1 | 0.166 | 1.58 | 1.58 |
| Zr12–Zr23 | 3.164 | 1 | 0.166 | 1.58 | 1.58 |
| Zr23–Zr24 | 3.164 | 1 | 0.166 | 1.58 | 1.58 |
| Zr11–Zr24 | 3.165 | 1 | 0.166 | 1.58 | 1.58 |
| Zr10–Zr3 | 3.168 | 1 | 0.187 | 1.58 | 1.58 |
| Zr12–Zr22 | 3.169 | 1 | 0.179 | 1.58 | 1.58 |
| Zr19–Zr8 | 3.169 | 1 | 0.188 | 1.58 | 1.58 |
| Zr18–Zr22 | 3.170 | 1 | 0.168 | 1.58 | 1.58 |
| Zr10–Zr18 | 3.171 | 1 | 0.168 | 1.59 | 1.59 |
| Zr10–Zr6 | 3.171 | 1 | 0.168 | 1.59 | 1.59 |
| Zr20–Zr7 | 3.171 | 1 | 0.188 | 1.59 | 1.59 |
| Zr10–Zr24 | 3.172 | 1 | 0.178 | 1.59 | 1.59 |
| Zr22–Zr6 | 3.172 | 1 | 0.168 | 1.59 | 1.59 |
| Zr15–Zr22 | 3.174 | 1 | 0.186 | 1.59 | 1.59 |
| Zr2–Zr5 | 3.176 | 1 | 0.167 | 1.59 | 1.59 |
| Zr11–Zr2 | 3.177 | 1 | 0.178 | 1.59 | 1.59 |
| Zr14–Zr23 | 3.178 | 1 | 0.178 | 1.59 | 1.59 |
| Zr17–Zr2 | 3.178 | 1 | 0.167 | 1.59 | 1.59 |
| Zr14–Zr17 | 3.179 | 1 | 0.166 | 1.59 | 1.59 |
| Zr14–Zr5 | 3.180 | 1 | 0.166 | 1.59 | 1.59 |
| Zr17–Zr20 | 3.183 | 1 | 0.178 | 1.59 | 1.59 |
| Zr5–Zr6 | 3.184 | 1 | 0.165 | 1.59 | 1.59 |
| Zr5–Zr8 | 3.185 | 1 | 0.177 | 1.59 | 1.59 |
| Zr17–Zr6 | 3.186 | 1 | 0.165 | 1.59 | 1.59 |
| Zr18–Zr5 | 3.186 | 1 | 0.165 | 1.59 | 1.59 |
| Zr18–Zr4 | 3.187 | 1 | 0.178 | 1.59 | 1.59 |
| Zr17–Zr18 | 3.189 | 1 | 0.165 | 1.59 | 1.59 |
| Zr16–Zr6 | 3.190 | 1 | 0.178 | 1.59 | 1.59 |
| Zr11–Zr18 | 3.191 | 1 | 0.171 | 1.60 | 1.60 |
| Zr18–Zr23 | 3.191 | 1 | 0.173 | 1.60 | 1.60 |
| Zr23–Zr6 | 3.191 | 1 | 0.171 | 1.60 | 1.60 |
| Zr11–Zr20 | 3.193 | 1 | 0.166 | 1.60 | 1.60 |
| Zr11–Zr8 | 3.193 | 1 | 0.166 | 1.60 | 1.60 |
| Zr11–Zr6 | 3.194 | 1 | 0.172 | 1.60 | 1.60 |
| Zr12–Zr17 | 3.195 | 1 | 0.173 | 1.60 | 1.60 |
| Zr17–Zr24 | 3.195 | 1 | 0.171 | 1.60 | 1.60 |
| Zr20–Zr23 | 3.195 | 1 | 0.167 | 1.60 | 1.60 |
| Zr10–Zr16 | 3.197 | 1 | 0.171 | 1.60 | 1.60 |
| Zr23–Zr8 | 3.197 | 1 | 0.167 | 1.60 | 1.60 |
| Zr24–Zr5 | 3.197 | 1 | 0.172 | 1.60 | 1.60 |
| Zr12–Zr5 | 3.198 | 1 | 0.171 | 1.60 | 1.60 |
| Zr16–Zr24 | 3.198 | 1 | 0.166 | 1.60 | 1.60 |
| Zr24–Zr4 | 3.198 | 1 | 0.166 | 1.60 | 1.60 |
| Zr2–Zr20 | 3.199 | 1 | 0.171 | 1.60 | 1.60 |
| Zr2–Zr8 | 3.200 | 1 | 0.171 | 1.60 | 1.60 |
| Zr10–Zr4 | 3.200 | 1 | 0.171 | 1.60 | 1.60 |
| Zr12–Zr4 | 3.200 | 1 | 0.166 | 1.60 | 1.60 |
| Zr14–Zr8 | 3.200 | 1 | 0.171 | 1.60 | 1.60 |
| Zr12–Zr16 | 3.201 | 1 | 0.166 | 1.60 | 1.60 |
| Zr14–Zr20 | 3.201 | 1 | 0.171 | 1.60 | 1.60 |
| Zr22–Zr4 | 3.201 | 1 | 0.171 | 1.60 | 1.60 |
| Zr16–Zr22 | 3.203 | 1 | 0.171 | 1.60 | 1.60 |
| Zr20–Zr5 | 3.208 | 1 | 0.170 | 1.60 | 1.60 |
| Zr17–Zr8 | 3.209 | 1 | 0.170 | 1.60 | 1.60 |
| Zr22–Zr24 | 3.211 | 1 | 0.171 | 1.61 | 1.61 |
| Zr10–Zr12 | 3.217 | 1 | 0.170 | 1.61 | 1.61 |
| Zr16–Zr18 | 3.218 | 1 | 0.169 | 1.61 | 1.61 |
| Zr1–Zr7 | 3.219 | 1 | 0.184 | 1.61 | 1.61 |
| Zr15–Zr9 | 3.219 | 1 | 0.183 | 1.61 | 1.61 |
| Zr24–Zr6 | 3.223 | 1 | 0.163 | 1.61 | 1.61 |
| Zr1–Zr19 | 3.224 | 1 | 0.183 | 1.61 | 1.61 |
| Zr4–Zr6 | 3.224 | 1 | 0.169 | 1.61 | 1.61 |
| Zr11–Zr5 | 3.224 | 1 | 0.163 | 1.61 | 1.61 |
| Zr11–Zr14 | 3.224 | 1 | 0.169 | 1.61 | 1.61 |
| Zr11–Zr17 | 3.225 | 1 | 0.163 | 1.61 | 1.61 |
| Zr12–Zr18 | 3.225 | 1 | 0.163 | 1.61 | 1.61 |
| Zr12–Zr6 | 3.225 | 1 | 0.163 | 1.61 | 1.61 |
| Zr23–Zr5 | 3.225 | 1 | 0.163 | 1.61 | 1.61 |
| Zr21–Zr3 | 3.226 | 1 | 0.182 | 1.61 | 1.61 |
| Zr13–Zr19 | 3.227 | 1 | 0.182 | 1.61 | 1.61 |
| Zr17–Zr23 | 3.228 | 1 | 0.163 | 1.61 | 1.61 |
| Zr2–Zr23 | 3.229 | 1 | 0.169 | 1.61 | 1.61 |
| Zr13–Zr7 | 3.229 | 1 | 0.182 | 1.61 | 1.61 |
| Zr3–Zr9 | 3.231 | 1 | 0.182 | 1.62 | 1.62 |
| Zr15–Zr21 | 3.231 | 1 | 0.182 | 1.62 | 1.62 |
| Zr18–Zr24 | 3.231 | 1 | 0.163 | 1.62 | 1.62 |
| Zr17–Zr22 | 3.234 | 1 | 0.171 | 1.62 | 1.62 |
| Zr10–Zr5 | 3.240 | 1 | 0.170 | 1.62 | 1.62 |
| Zr2–Zr6 | 3.244 | 1 | 0.170 | 1.62 | 1.62 |
| Zr12–Zr8 | 3.245 | 1 | 0.170 | 1.62 | 1.62 |
| Zr20–Zr24 | 3.246 | 1 | 0.169 | 1.62 | 1.62 |
| Zr16–Zr23 | 3.248 | 1 | 0.169 | 1.62 | 1.62 |
| Zr14–Zr18 | 3.253 | 1 | 0.168 | 1.63 | 1.63 |
| Zr11–Zr4 | 3.258 | 1 | 0.167 | 1.63 | 1.63 |
| Tb1–Zr19 | 3.144 | 1 | 0.145 | 1.57 | 1.57 |
| Tb5–Zr7 | 3.146 | 1 | 0.145 | 1.57 | 1.57 |
| Tb4–Zr1 | 3.156 | 1 | 0.145 | 1.58 | 1.58 |
| Tb7–Zr21 | 3.163 | 1 | 0.144 | 1.58 | 1.58 |
| Tb3–Zr9 | 3.167 | 1 | 0.143 | 1.58 | 1.58 |
| Tb4–Zr7 | 3.268 | 1 | 0.139 | 1.67 | 1.60 |
| Tb4–Zr19 | 3.271 | 1 | 0.139 | 1.67 | 1.60 |
| Tb1–Zr13 | 3.295 | 1 | 0.140 | 1.65 | 1.65 |
| Tb5–Zr13 | 3.296 | 1 | 0.140 | 1.65 | 1.65 |
| Tb7–Zr15 | 3.310 | 1 | 0.138 | 1.66 | 1.66 |
| Tb1–Zr1 | 3.312 | 1 | 0.137 | 1.66 | 1.66 |
| Tb5–Zr1 | 3.312 | 1 | 0.137 | 1.66 | 1.66 |
| Tb7–Zr3 | 3.318 | 1 | 0.137 | 1.66 | 1.66 |
| Tb3–Zr15 | 3.320 | 1 | 0.138 | 1.66 | 1.66 |
| Tb3–Zr3 | 3.330 | 1 | 0.137 | 1.67 | 1.67 |
| Tb4–Zr14 | 3.449 | 1 | 0.140 | 1.69 | 1.76 |
| Tb1–Zr8 | 3.472 | 1 | 0.139 | 1.70 | 1.77 |
| Tb5–Zr20 | 3.473 | 1 | 0.138 | 1.70 | 1.77 |
| Tb7–Zr16 | 3.486 | 1 | 0.137 | 1.71 | 1.78 |
| Tb3–Zr4 | 3.514 | 1 | 0.135 | 1.72 | 1.79 |
| Tb4–Zr13 | 3.571 | 1 | 0.116 | 1.71 | 1.86 |
| Tb5–Zr19 | 3.590 | 1 | 0.115 | 1.72 | 1.87 |
| Tb1–Zr7 | 3.592 | 1 | 0.115 | 1.72 | 1.87 |
| Tb7–Zr9 | 3.612 | 1 | 0.114 | 1.73 | 1.88 |
| Tb3–Zr21 | 3.644 | 1 | 0.112 | 1.75 | 1.89 |
| Nd5–Zr3 | 3.176 | 1 | 0.146 | 1.65 | 1.52 |
| Nd13–Zr15 | 3.188 | 1 | 0.145 | 1.66 | 1.53 |
| Nd1–Zr13 | 3.199 | 1 | 0.143 | 1.66 | 1.54 |
| Nd5–Zr21 | 3.320 | 1 | 0.137 | 1.73 | 1.59 |
| Nd13–Zr21 | 3.325 | 1 | 0.136 | 1.73 | 1.60 |
| Nd5–Zr9 | 3.329 | 1 | 0.137 | 1.73 | 1.60 |
| Nd1–Zr7 | 3.333 | 1 | 0.136 | 1.73 | 1.60 |
| Nd13–Zr9 | 3.333 | 1 | 0.136 | 1.73 | 1.60 |
| Nd1–Zr19 | 3.335 | 1 | 0.136 | 1.73 | 1.60 |
| Nd5–Zr10 | 3.555 | 1 | 0.132 | 1.78 | 1.78 |
| Nd1–Zr2 | 3.562 | 1 | 0.130 | 1.78 | 1.78 |
| Nd13–Zr22 | 3.568 | 1 | 0.131 | 1.78 | 1.78 |
| Nd13–Zr3 | 3.644 | 1 | 0.108 | 1.82 | 1.82 |
| Nd5–Zr15 | 3.647 | 1 | 0.109 | 1.82 | 1.82 |
| Nd1–Zr1 | 3.650 | 1 | 0.110 | 1.82 | 1.82 |
| Tb8–Nd2 | 3.513 | 1 | 0.099 | 1.72 | 1.79 |
| Tb2–Nd16 | 3.526 | 1 | 0.103 | 1.73 | 1.80 |
| Tb6–Nd16 | 3.529 | 1 | 0.102 | 1.73 | 1.80 |
| Tb6–Nd8 | 3.535 | 1 | 0.095 | 1.73 | 1.80 |
| Tb2–Nd8 | 3.537 | 1 | 0.096 | 1.73 | 1.80 |
| Tb5–Nd3 | 3.547 | 1 | 0.092 | 1.74 | 1.81 |
| Tb1–Nd3 | 3.550 | 1 | 0.092 | 1.74 | 1.81 |
| Tb4–Nd11 | 3.576 | 1 | 0.099 | 1.75 | 1.82 |
| Tb2–Nd1 | 3.578 | 1 | 0.087 | 1.75 | 1.82 |
| Tb6–Nd1 | 3.581 | 1 | 0.087 | 1.75 | 1.83 |
| Tb8–Nd10 | 3.586 | 1 | 0.099 | 1.76 | 1.83 |
| Tb7–Nd13 | 3.591 | 1 | 0.096 | 1.76 | 1.83 |
| Tb3–Nd13 | 3.594 | 1 | 0.094 | 1.76 | 1.83 |
| Tb7–Nd5 | 3.595 | 1 | 0.095 | 1.76 | 1.83 |
| Tb5–Nd1 | 3.598 | 1 | 0.097 | 1.76 | 1.83 |
| Tb8–Nd5 | 3.598 | 1 | 0.096 | 1.76 | 1.83 |
| Tb1–Nd1 | 3.599 | 1 | 0.097 | 1.76 | 1.84 |
| Tb3–Nd5 | 3.605 | 1 | 0.093 | 1.77 | 1.84 |
| Tb7–Nd6 | 3.612 | 1 | 0.098 | 1.77 | 1.84 |
| Tb5–Nd11 | 3.621 | 1 | 0.090 | 1.77 | 1.85 |
| Tb2–Nd12 | 3.625 | 1 | 0.103 | 1.78 | 1.85 |
| Tb1–Nd11 | 3.627 | 1 | 0.090 | 1.78 | 1.85 |
| Tb3–Nd9 | 3.631 | 1 | 0.088 | 1.78 | 1.85 |
| Tb6–Nd4 | 3.641 | 1 | 0.103 | 1.78 | 1.86 |
| Tb7–Nd9 | 3.641 | 1 | 0.091 | 1.78 | 1.86 |
| Tb6–Nd12 | 3.643 | 1 | 0.101 | 1.79 | 1.86 |
| Tb2–Nd4 | 3.646 | 1 | 0.101 | 1.79 | 1.86 |
| Tb8–Nd15 | 3.647 | 1 | 0.103 | 1.79 | 1.86 |
| Tb8–Nd7 | 3.659 | 1 | 0.102 | 1.79 | 1.87 |
| Tb2–Nd3 | 3.663 | 1 | 0.100 | 1.79 | 1.87 |
| Tb6–Nd3 | 3.669 | 1 | 0.100 | 1.80 | 1.87 |
| Tb6–Nd11 | 3.686 | 1 | 0.103 | 1.81 | 1.88 |
| Tb2–Nd11 | 3.694 | 1 | 0.103 | 1.81 | 1.88 |
| Tb3–Nd14 | 3.694 | 1 | 0.093 | 1.81 | 1.88 |
| Tb8–Nd6 | 3.727 | 1 | 0.103 | 1.83 | 1.90 |
| Tb4–Nd3 | 3.733 | 1 | 0.085 | 1.83 | 1.90 |
| Tb8–Nd14 | 3.761 | 1 | 0.095 | 1.84 | 1.92 |
| Tb8–Nd14 | 3.813 | 1 | 0.102 | 1.87 | 1.94 |
| Tb8–Nd13 | 3.825 | 1 | 0.080 | 1.87 | 1.95 |
| Tb7–Nd14 | 3.834 | 1 | 0.082 | 1.88 | 1.96 |
| Tb8–Nd6 | 3.845 | 1 | 0.096 | 1.88 | 1.96 |
| Tb3–Nd6 | 3.853 | 1 | 0.080 | 1.89 | 1.97 |
| Tb2–Nd11 | 3.881 | 1 | 0.097 | 1.90 | 1.98 |
| Tb6–Nd11 | 3.887 | 1 | 0.096 | 1.90 | 1.98 |
| Tb6–Nd3 | 3.907 | 1 | 0.101 | 1.91 | 1.99 |
| Tb2–Nd3 | 3.909 | 1 | 0.101 | 1.92 | 1.99 |
| Tb3–Nd5 | 3.974 | 1 | 0.103 | 1.95 | 2.03 |
| Tb1–Nd1 | 3.987 | 1 | 0.103 | 1.99 | 1.99 |
| Tb5–Nd1 | 3.987 | 1 | 0.103 | 1.99 | 1.99 |
| Tb3–Nd13 | 3.988 | 1 | 0.102 | 1.99 | 1.99 |
| Tb7–Nd5 | 3.988 | 1 | 0.103 | 1.99 | 1.99 |
| Tb7–Nd13 | 3.992 | 1 | 0.103 | 2.00 | 2.00 |
| Nd11–Nd12 | 3.484 | 1 | 0.100 | 1.74 | 1.74 |
| Nd2–Nd9 | 3.493 | 1 | 0.100 | 1.75 | 1.75 |
| Nd11–Nd4 | 3.498 | 1 | 0.099 | 1.75 | 1.75 |
| Nd14–Nd7 | 3.530 | 1 | 0.098 | 1.76 | 1.76 |
| Nd6–Nd7 | 3.533 | 1 | 0.100 | 1.77 | 1.77 |
| Nd15–Nd6 | 3.537 | 1 | 0.100 | 1.77 | 1.77 |
| Nd14–Nd15 | 3.539 | 1 | 0.097 | 1.77 | 1.77 |
| Nd12–Nd3 | 3.549 | 1 | 0.100 | 1.77 | 1.77 |
| Nd1–Nd3 | 3.558 | 1 | 0.096 | 1.78 | 1.78 |
| Nd3–Nd4 | 3.562 | 1 | 0.099 | 1.78 | 1.78 |
| Nd10–Nd9 | 3.569 | 1 | 0.098 | 1.78 | 1.78 |
| Nd16–Nd7 | 3.574 | 1 | 0.094 | 1.79 | 1.79 |
| Nd15–Nd16 | 3.576 | 1 | 0.093 | 1.79 | 1.79 |
| Nd16–Nd3 | 3.586 | 1 | 0.107 | 1.79 | 1.79 |
| Nd10–Nd4 | 3.595 | 1 | 0.090 | 1.80 | 1.80 |
| Nd10–Nd12 | 3.600 | 1 | 0.092 | 1.80 | 1.80 |
| Nd13–Nd9 | 3.609 | 1 | 0.096 | 1.80 | 1.80 |
| Nd5–Nd6 | 3.614 | 1 | 0.089 | 1.81 | 1.81 |
| Nd13–Nd6 | 3.616 | 1 | 0.089 | 1.81 | 1.81 |
| Nd10–Nd6 | 3.624 | 1 | 0.100 | 1.81 | 1.81 |
| Nd13–Nd14 | 3.630 | 1 | 0.087 | 1.81 | 1.81 |
| Nd2–Nd6 | 3.631 | 1 | 0.100 | 1.82 | 1.82 |
| Nd14–Nd5 | 3.632 | 1 | 0.087 | 1.82 | 1.82 |
| Nd14–Nd2 | 3.636 | 1 | 0.098 | 1.82 | 1.82 |
| Nd15–Nd8 | 3.637 | 1 | 0.092 | 1.82 | 1.82 |
| Nd7–Nd8 | 3.639 | 1 | 0.092 | 1.82 | 1.82 |
| Nd12–Nd2 | 3.648 | 1 | 0.095 | 1.82 | 1.82 |
| Nd11–Nd16 | 3.649 | 1 | 0.097 | 1.82 | 1.82 |
| Nd2–Nd4 | 3.652 | 1 | 0.092 | 1.83 | 1.83 |
| Nd11–Nd8 | 3.655 | 1 | 0.095 | 1.83 | 1.83 |
| Nd7–Nd9 | 3.670 | 1 | 0.101 | 1.83 | 1.83 |
| Nd10–Nd14 | 3.673 | 1 | 0.098 | 1.84 | 1.84 |
| Nd15–Nd9 | 3.684 | 1 | 0.099 | 1.84 | 1.84 |
| Nd12–Nd16 | 3.687 | 1 | 0.099 | 1.84 | 1.84 |
| Nd12–Nd7 | 3.693 | 1 | 0.094 | 1.85 | 1.85 |
| Nd16–Nd4 | 3.695 | 1 | 0.098 | 1.85 | 1.85 |
| Nd16–Nd2 | 3.696 | 1 | 0.093 | 1.85 | 1.85 |
| Nd3–Nd8 | 3.700 | 1 | 0.093 | 1.85 | 1.85 |
| Nd12–Nd15 | 3.718 | 1 | 0.092 | 1.86 | 1.86 |
| Nd15–Nd2 | 3.719 | 1 | 0.097 | 1.86 | 1.86 |
| Nd10–Nd16 | 3.729 | 1 | 0.089 | 1.86 | 1.86 |
| Nd4–Nd8 | 3.733 | 1 | 0.096 | 1.87 | 1.87 |
| Nd6–Nd9 | 3.735 | 1 | 0.102 | 1.87 | 1.87 |
| Nd12–Nd8 | 3.735 | 1 | 0.097 | 1.87 | 1.87 |
| Nd10–Nd7 | 3.737 | 1 | 0.099 | 1.87 | 1.87 |
| Nd15–Nd4 | 3.740 | 1 | 0.091 | 1.87 | 1.87 |
| Nd2–Nd8 | 3.743 | 1 | 0.091 | 1.87 | 1.87 |
| Nd10–Nd8 | 3.752 | 1 | 0.089 | 1.88 | 1.88 |
| Nd4–Nd7 | 3.753 | 1 | 0.090 | 1.88 | 1.88 |
| Nd14–Nd9 | 3.753 | 1 | 0.095 | 1.88 | 1.88 |
| Nd2–Nd7 | 3.776 | 1 | 0.097 | 1.89 | 1.89 |
| Nd10–Nd15 | 3.781 | 1 | 0.097 | 1.89 | 1.89 |
| Nd10–Nd15 | 3.791 | 1 | 0.099 | 1.90 | 1.90 |
| Nd2–Nd7 | 3.796 | 1 | 0.099 | 1.90 | 1.90 |
| Nd14–Nd9 | 3.818 | 1 | 0.101 | 1.91 | 1.91 |
| Nd12–Nd8 | 3.837 | 1 | 0.098 | 1.92 | 1.92 |
| Nd10–Nd7 | 3.838 | 1 | 0.097 | 1.92 | 1.92 |
| Nd6–Nd9 | 3.839 | 1 | 0.096 | 1.92 | 1.92 |
| Nd4–Nd8 | 3.841 | 1 | 0.098 | 1.92 | 1.92 |
| Nd5–Nd9 | 3.845 | 1 | 0.077 | 1.92 | 1.92 |
| Nd15–Nd2 | 3.857 | 1 | 0.099 | 1.93 | 1.93 |
| Nd1–Nd11 | 3.877 | 1 | 0.075 | 1.94 | 1.94 |
| Nd16–Nd4 | 3.878 | 1 | 0.098 | 1.94 | 1.94 |
| Nd12–Nd16 | 3.889 | 1 | 0.098 | 1.94 | 1.94 |
| Tb4–Tb5 | 3.544 | 1 | 0.099 | 1.77 | 1.77 |
| Tb1–Tb4 | 3.546 | 1 | 0.099 | 1.77 | 1.77 |
| Tb4–Tb6 | 3.565 | 1 | 0.095 | 1.78 | 1.78 |
| Tb2–Tb4 | 3.566 | 1 | 0.095 | 1.78 | 1.78 |
| Tb5–Tb6 | 3.599 | 1 | 0.099 | 1.80 | 1.80 |
| Tb3–Tb8 | 3.603 | 1 | 0.088 | 1.80 | 1.80 |
| Tb1–Tb2 | 3.604 | 1 | 0.099 | 1.80 | 1.80 |
| Tb7–Tb8 | 3.606 | 1 | 0.091 | 1.80 | 1.80 |
| Tb1–Tb6 | 3.789 | 1 | 0.085 | 1.89 | 1.89 |
| Tb2–Tb5 | 3.790 | 1 | 0.085 | 1.93 | 1.86 |

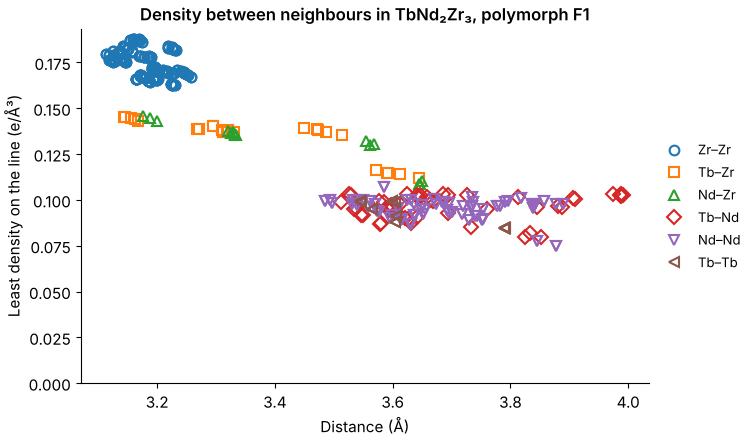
Ordering F1-204 (P1). The least electron density on the straight line between each pair of neighbours, against their distance.

This is the density in e/Å³ along the densest contact of each pair of elements, against the share of the way from the first atom to the second.

| Share | Zr–Zr, 3.17 Å | Tb–Zr, 3.14 Å | Nd–Zr, 3.18 Å | Tb–Nd, 3.62 Å | Nd–Nd, 3.59 Å | Tb–Tb, 3.60 Å |
| --- | --- | --- | --- | --- | --- | --- |
| 0.15 | 6.43 | 13.3 | 12.4 | 7.66 | 7.23 | 7.85 |
| 0.20 | 3.38 | 4.7 | 3.97 | 2.91 | 2.74 | 2.99 |
| 0.25 | 1.63 | 2.13 | 2 | 1.15 | 1.28 | 1.19 |
| 0.30 | 0.737 | 0.942 | 1 | 0.455 | 0.578 | 0.472 |
| 0.35 | 0.375 | 0.433 | 0.501 | 0.211 | 0.276 | 0.216 |
| 0.40 | 0.244 | 0.234 | 0.273 | 0.132 | 0.159 | 0.131 |
| 0.45 | 0.198 | 0.164 | 0.179 | 0.107 | 0.117 | 0.105 |
| 0.50 | 0.188 | 0.145 | 0.148 | 0.104 | 0.107 | 0.0993 |
| 0.55 | 0.198 | 0.157 | 0.152 | 0.114 | 0.117 | 0.105 |
| 0.60 | 0.242 | 0.208 | 0.198 | 0.153 | 0.159 | 0.132 |
| 0.65 | 0.372 | 0.351 | 0.333 | 0.263 | 0.277 | 0.217 |
| 0.70 | 0.732 | 0.734 | 0.7 | 0.553 | 0.582 | 0.473 |
| 0.75 | 1.62 | 1.65 | 1.59 | 1.24 | 1.29 | 1.19 |
| 0.80 | 3.38 | 3.44 | 3.36 | 2.67 | 2.76 | 3 |
| 0.85 | 6.44 | 6.55 | 6.4 | 6.92 | 7.24 | 7.86 |

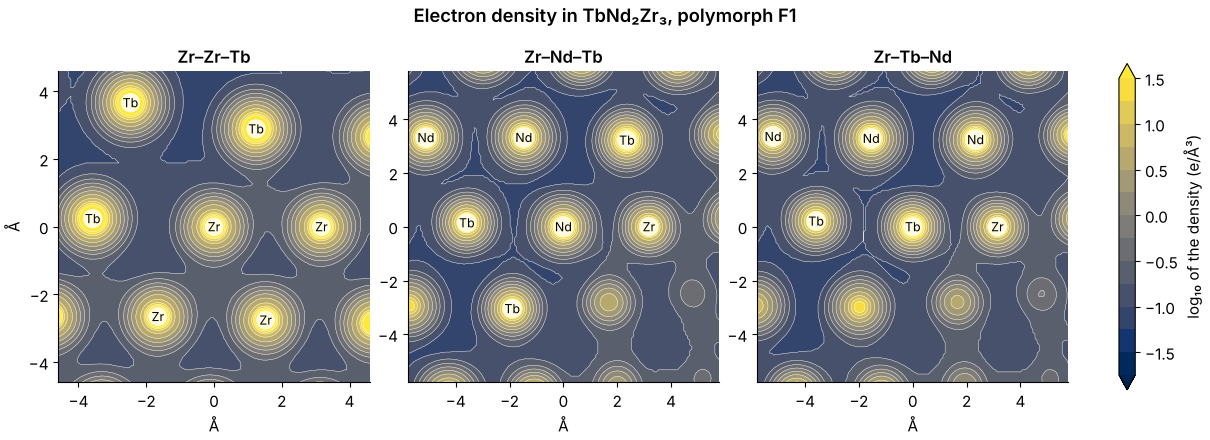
Ordering F1-204 (P1). The density of all electrons in planes through Zr–Zr–Tb, Zr–Nd–Tb and Zr–Tb–Nd, with contours a quarter of a decade apart. Atoms within 0.35 Å of a plane are labelled.

The electron localisation function, ELF, is near 1 where electrons pair, 0.5 in a uniform gas, and near 0 between closed shells. It was found from the smooth valence orbitals on a grid of 48×48×150 points, so it is only qualitative near a nucleus, and means nothing inside the cores. These are its values along the same lines.

| Share | Zr–Zr | Tb–Zr | Nd–Zr | Tb–Nd | Nd–Nd | Tb–Tb |
| --- | --- | --- | --- | --- | --- | --- |
| 0.25 | 0.76 | 0.40 | 0.70 | 0.43 | 0.67 | 0.43 |
| 0.30 | 0.47 | 0.36 | 0.61 | 0.31 | 0.52 | 0.31 |
| 0.35 | 0.23 | 0.23 | 0.41 | 0.16 | 0.26 | 0.15 |
| 0.40 | 0.17 | 0.12 | 0.19 | 0.12 | 0.13 | 0.10 |
| 0.45 | 0.22 | 0.09 | 0.10 | 0.16 | 0.12 | 0.15 |
| 0.50 | 0.28 | 0.09 | 0.08 | 0.18 | 0.13 | 0.20 |
| 0.55 | 0.22 | 0.09 | 0.08 | 0.14 | 0.12 | 0.16 |
| 0.60 | 0.17 | 0.10 | 0.09 | 0.13 | 0.13 | 0.11 |
| 0.65 | 0.22 | 0.19 | 0.18 | 0.26 | 0.27 | 0.17 |
| 0.70 | 0.47 | 0.46 | 0.45 | 0.52 | 0.53 | 0.33 |
| 0.75 | 0.76 | 0.75 | 0.75 | 0.69 | 0.69 | 0.45 |

| Pair | Mean ELF where the density is least |
| --- | --- |
| Zr–Zr | 0.22 |
| Tb–Zr | 0.21 |
| Nd–Zr | 0.18 |
| Tb–Nd | 0.21 |
| Nd–Nd | 0.15 |
| Tb–Tb | 0.19 |

Its maxima above 0.6 that lie over 0.45 Å from every nucleus mark bonding pairs, lone pairs, or the closed outer shell of an anion or a cation. One this close to a heavy atom can lie inside its core. In a void with almost no density the function is unreliable. This is the highest beside each site.

| Nearest site | ELF | Fractional position | Distance (Å) | Next nearest | Its distance (Å) |
| --- | --- | --- | --- | --- | --- |
| Zr18 | 0.88 | 0.062 0.562 0.673 | 0.57 | Zr23 | 2.72 |
| Zr23 | 0.88 | 0.812 0.312 0.740 | 0.56 | Zr13 | 2.66 |
| Zr5 | 0.88 | 0.938 0.938 0.700 | 0.57 | Zr24 | 2.73 |
| Zr8 | 0.88 | 0.688 0.688 0.767 | 0.57 | Zr5 | 2.72 |
| Zr20 | 0.88 | 0.188 0.188 0.767 | 0.57 | Zr17 | 2.72 |
| Zr17 | 0.88 | 0.438 0.438 0.700 | 0.57 | Zr12 | 2.73 |
| Zr16 | 0.87 | 0.812 0.312 0.607 | 0.58 | Zr6 | 2.72 |
| Zr14 | 0.87 | 0.062 0.542 0.807 | 0.59 | Zr13 | 2.61 |
| Zr4 | 0.87 | 0.312 0.812 0.607 | 0.59 | Zr18 | 2.72 |
| Zr6 | 0.87 | 0.562 0.062 0.673 | 0.56 | Zr11 | 2.73 |
| Zr15 | 0.87 | 0.125 0.104 0.513 | 0.61 | Zr10 | 2.81 |
| Zr11 | 0.87 | 0.312 0.812 0.740 | 0.55 | Zr1 | 2.68 |
| Zr12 | 0.87 | 0.688 0.688 0.633 | 0.55 | Zr3 | 2.67 |
| Zr2 | 0.87 | 0.562 0.042 0.807 | 0.59 | Zr1 | 2.61 |
| Zr10 | 0.87 | 0.938 0.958 0.567 | 0.60 | Zr15 | 2.61 |
| Zr24 | 0.87 | 0.188 0.188 0.633 | 0.55 | Zr15 | 2.68 |
| Zr1 | 0.87 | 0.375 0.896 0.860 | 0.60 | Zr2 | 2.80 |
| Zr3 | 0.87 | 0.604 0.625 0.513 | 0.61 | Zr22 | 2.81 |
| Zr22 | 0.87 | 0.438 0.458 0.607 | 0.61 | Zr12 | 2.63 |
| Zr7 | 0.87 | 0.958 0.938 0.833 | 0.60 | Zr20 | 2.62 |
| Zr9 | 0.87 | 0.542 0.062 0.540 | 0.59 | Zr4 | 2.62 |
| Zr19 | 0.87 | 0.438 0.458 0.833 | 0.60 | Zr8 | 2.62 |
| Zr21 | 0.87 | 0.042 0.562 0.540 | 0.59 | Zr16 | 2.62 |
| Zr13 | 0.87 | 0.896 0.375 0.860 | 0.62 | Zr14 | 2.80 |
| Tb4 | 0.79 | 0.125 0.625 0.027 | 2.34 | Tb2 | 2.54 |
| Nd5 | 0.77 | 0.938 0.938 0.453 | 0.63 | Zr15 | 3.01 |
| Nd13 | 0.77 | 0.438 0.438 0.453 | 0.63 | Zr3 | 3.02 |
| Nd1 | 0.77 | 0.562 0.062 0.920 | 0.64 | Zr1 | 3.01 |
| Nd3 | 0.76 | 0.396 0.896 0.053 | 0.65 | Nd8 | 3.09 |
| Nd11 | 0.76 | 0.854 0.354 0.013 | 0.64 | Tb1 | 3.27 |
| Tb7 | 0.76 | 0.875 0.375 0.340 | 2.44 | Nd10 | 2.56 |
| Nd14 | 0.76 | 0.167 0.646 0.313 | 0.64 | Nd2 | 3.03 |
| Nd9 | 0.76 | 0.625 0.625 0.307 | 0.69 | Nd2 | 3.07 |
| Nd6 | 0.75 | 0.625 0.062 0.353 | 0.67 | Nd5 | 3.13 |
| Nd10 | 0.75 | 0.875 0.375 0.260 | 0.63 | Nd9 | 3.16 |
| Nd8 | 0.75 | 0.646 0.146 0.153 | 0.63 | Nd10 | 3.17 |
| Nd16 | 0.75 | 0.125 0.583 0.113 | 0.65 | Tb6 | 3.03 |
| Nd4 | 0.75 | 0.667 0.667 0.153 | 0.69 | Nd7 | 3.07 |
| Nd15 | 0.75 | 0.396 0.396 0.260 | 0.64 | Nd9 | 3.11 |
| Nd12 | 0.75 | 0.146 0.167 0.153 | 0.65 | Nd15 | 3.10 |
| Nd7 | 0.75 | 0.917 0.875 0.260 | 0.66 | Nd14 | 2.99 |
| Nd2 | 0.75 | 0.292 0.875 0.233 | 0.67 | Nd7 | 3.14 |
| Tb8 | 0.74 | 0.125 0.125 0.240 | 2.34 | Nd2 | 2.59 |
| Tb2 | 0.73 | 0.875 0.875 0.133 | 2.41 | Nd7 | 2.48 |
| Tb3 | 0.73 | 0.375 0.896 0.340 | 2.42 | Nd2 | 2.43 |
| Tb6 | 0.73 | 0.375 0.375 0.133 | 2.41 | Nd15 | 2.48 |
| Tb5 | 0.72 | 0.125 0.125 0.027 | 2.30 | Nd12 | 2.53 |
| Tb1 | 0.72 | 0.625 0.625 0.027 | 2.30 | Nd4 | 2.55 |

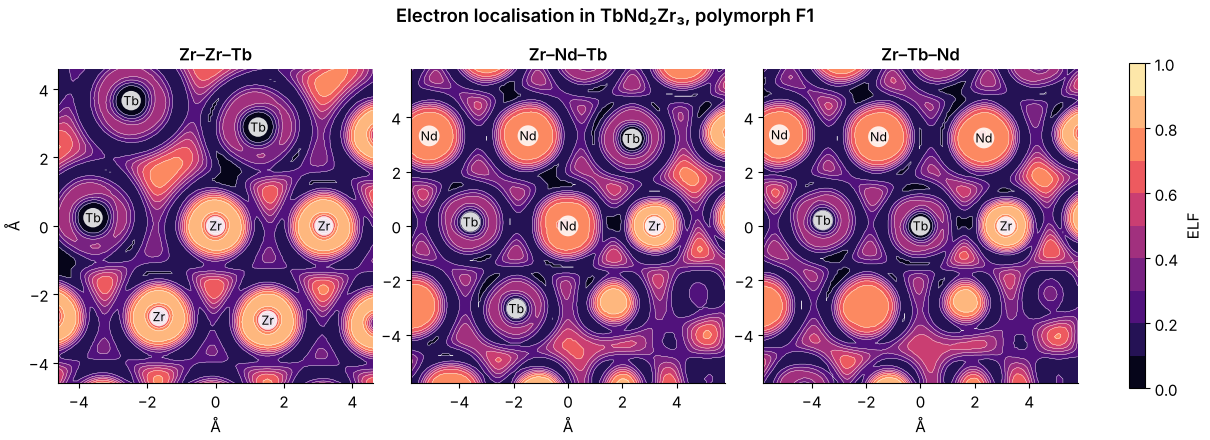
Ordering F1-204 (P1). The electron localisation function of the valence electrons in planes through Zr–Zr–Tb, Zr–Nd–Tb and Zr–Tb–Nd. Atoms within 0.35 Å of a plane are labelled, and values inside their cores mean nothing. Any specks or ragged edges where the density is low are numerical noise.

VASP averages an electron's electrostatic energy in the smooth density over a small sphere round each nucleus. Between atoms of one element, a lower energy tends to bind the core electrons more tightly. It isn't a core level, which also feels exchange and correlation, and the true shape of the atom's own shells inside its sphere. So calculated core levels can split by more or less. These are VASP's values in eV, with the atoms in order of atomic number.

```
 average (electrostatic) potential at core
       1-108.2091       2-108.2017       3-108.2189       4-108.1988       5-108.2501
       6-108.2434       7-108.1950       8-108.1897       9-108.2081      10-108.1979
      11-108.2511      12-108.2508      13-108.1755      14-108.1946      15-108.2318
      16-108.1989      17-108.2477      18-108.2441      19-108.1927      20-108.1879
      21-108.2182      22-108.1993      23-108.2441      24-108.2510      25 -38.9003
      26 -39.0892      27 -39.0525      28 -39.1062      29 -38.8806      30 -39.0938
      31 -39.0905      32 -39.1383      33 -39.1448      34 -39.1274      35 -39.0834
      36 -39.0711      37 -38.8885      38 -39.1491      39 -39.1004      40 -39.0382
      41 -38.0127      42 -38.3552      43 -38.1199      44 -37.9315      45 -38.0087
      46 -38.3587      47 -38.0548      48 -38.4022
```

| Site | Energy at the core (eV) | Below the element's mean (eV) | Madelung potential of the Bader charges (V) |
| --- | --- | --- | --- |
| Tb1 | -38.013 | -0.14 | -2.94 |
| Tb2 | -38.355 | +0.20 | +4.36 |
| Tb3 | -38.120 | -0.04 | -2.97 |
| Tb4 | -37.931 | -0.22 | -2.76 |
| Tb5 | -38.009 | -0.15 | -2.94 |
| Tb6 | -38.359 | +0.20 | +4.35 |
| Tb7 | -38.055 | -0.10 | -2.90 |
| Tb8 | -38.402 | +0.25 | +4.35 |
| Nd1 | -38.900 | -0.16 | -2.33 |
| Nd2 | -39.089 | +0.03 | +5.04 |
| Nd3 | -39.053 | -0.01 | +4.18 |
| Nd4 | -39.106 | +0.05 | +5.10 |
| Nd5 | -38.881 | -0.18 | -2.27 |
| Nd6 | -39.094 | +0.03 | +4.33 |
| Nd7 | -39.090 | +0.03 | +5.07 |
| Nd8 | -39.138 | +0.08 | +4.82 |
| Nd9 | -39.145 | +0.09 | +4.26 |
| Nd10 | -39.127 | +0.07 | +4.81 |
| Nd11 | -39.083 | +0.02 | +4.28 |
| Nd12 | -39.071 | +0.01 | – |
| Nd13 | -38.889 | -0.17 | -2.27 |
| Nd14 | -39.149 | +0.09 | +4.20 |
| Nd15 | -39.100 | +0.04 | – |
| Nd16 | -39.038 | -0.02 | +4.84 |
| Zr1 | -108.209 | -0.01 | -0.01 |
| Zr2 | -108.202 | -0.01 | -6.51 |
| Zr3 | -108.219 | 0.00 | -0.03 |
| Zr4 | -108.199 | -0.02 | -6.42 |
| Zr5 | -108.250 | +0.03 | -5.93 |
| Zr6 | -108.243 | +0.03 | -5.86 |
| Zr7 | -108.195 | -0.02 | +0.25 |
| Zr8 | -108.190 | -0.03 | -6.44 |
| Zr9 | -108.208 | -0.01 | +0.04 |
| Zr10 | -108.198 | -0.02 | -6.45 |
| Zr11 | -108.251 | +0.03 | -5.78 |
| Zr12 | -108.251 | +0.03 | -5.86 |
| Zr13 | -108.175 | -0.04 | +0.06 |
| Zr14 | -108.195 | -0.02 | -6.44 |
| Zr15 | -108.232 | +0.02 | -0.02 |
| Zr16 | -108.199 | -0.02 | -6.40 |
| Zr17 | -108.248 | +0.03 | -5.97 |
| Zr18 | -108.244 | +0.03 | -5.94 |
| Zr19 | -108.193 | -0.02 | +0.26 |
| Zr20 | -108.188 | -0.03 | -6.42 |
| Zr21 | -108.218 | 0.00 | +0.07 |
| Zr22 | -108.199 | -0.02 | -6.43 |
| Zr23 | -108.244 | +0.03 | -5.84 |
| Zr24 | -108.251 | +0.03 | -5.90 |

The Madelung potentials are Ewald sums over point charges at the other nuclei. A higher one binds electrons more tightly, but it leaves out the atom's own charge and the shapes of its neighbours, so it need not follow small shifts. Their energy, E = ½ Σ qV, is -0.15 eV per atom with the Bader charges.

### Means over the orderings

The weights are scaled to add to one: 0.994 and 0.006. The spread is the weighted standard deviation.

| Element | Bader charge (e) | Spread between orderings (e) | Volume (Å³) |
| --- | --- | --- | --- |
| Tb | +0.455 | 0.012 | 27.61 |
| Nd | +0.037 | 0.004 | 35.10 |
| Zr | -0.173 | 0.001 | 24.88 |

| Pair | Distance (Å) | Least density (e/Å³) | Orderings that have it |
| --- | --- | --- | --- |
| Zr–Zr | 3.180 | 0.174 | F1-1 (Pbcm) and F1-204 (P1) |
| Tb–Zr | 3.352 | 0.136 | F1-1 (Pbcm) and F1-204 (P1) |
| Tb–Tb | 3.579 | 0.099 | F1-1 (Pbcm) and F1-204 (P1) |
| Nd–Nd | 3.694 | 0.096 | F1-1 (Pbcm) and F1-204 (P1) |
| Tb–Nd | 3.665 | 0.088 | F1-1 (Pbcm) and F1-204 (P1) |
| Nd–Zr | 3.411 | 0.131 | F1-204 (P1) |

## Ideal strength of TbNd2Zr3, polymorph F1

The ideal strength is the highest stress that a perfect crystal bears before it gives way. A real one fails at its flaws far sooner, but the ideal strength sets the limit, and shows which bonds go first and whether shear or tension is the easier way to fail.

The values are for this polymorph's structure F1-1.

The settings and the unstrained structure are those of the elastic constants: VASP with plane waves up to 600 eV and r²SCAN+rVV10, in a cell of 24 atoms with a 8×8×2 k-mesh. In this calculation the cell at rest has no gap, so every cell's levels are filled by linear tetrahedra, whether or not its distortion opens one. There is no spin polarisation or spin–orbit coupling. The 4f electrons of Nd are frozen in the core, as in the trivalent ion, so any moment of theirs, its coupling to strain and any change of valence are left out. The 4f electrons of Tb are frozen in the core, as in the trivalent ion, so any moment of theirs, its coupling to strain and any change of valence are left out. A load is applied in steps, each to the last one's relaxed cell. One strain is imposed, and the other five and the atoms relax until those stresses match the unstrained cell's, to forces under 10 meV/Å, or 20 after eight points. A relaxation starts from a guess in the open learned potential PET-OMat, where that stays near the start. That guess could break a bond too soon, so where the stress falls by over 3% straight after its highest, the step is done again without it. A load ends once its stress has fallen by about 2% from its highest, or after twelve steps, or at a step that doesn't settle. So only the first peak is found, which may be a slip or a change of structure rather than a fracture. The first pull is across the most widely spaced planes. The shear slides the most widely spaced planes along their shortest repeat, in one sense only. The cell keeps whatever symmetry the load leaves it, so a weaker way of failing that breaks that symmetry, or needs a larger cell, would be missed. The numbers of k-points and of points in the Fourier grids stay as they were, so along a stretch the k-mesh gets finer and the grids coarser.

For each point the listings have VASP's last cycle, its energy in eV and its stress, and then the largest force. The stress is in kbar, in the order xx, yy, zz, xy, yz, zx, and is positive in compression. In the tables it is multiplied by −0.1 and resolved on the load. It is the true stress, and the strain is the engineering one. Normal stresses first have the finite basis's offset taken off, which is 0.330 GPa, with tension positive, times the unstrained volume over the cell's own. The unstrained cell keeps a stress of -0.007 0.019 0.002 0.000 0.000 0.000 GPa, with tension positive and in the order xx, yy, zz, yz, xz, xy. Indices are the conventional cell's, and Cartesian directions refer to the frame that has x along a, y along b and z along c. The unstrained cell's last point was:

```
DAV:   5    -0.648637913454E+03    0.66611E-07   -0.10636E-06 10628   0.346E-03
   1 F= -.64863791E+03 E0= -.64863791E+03  d E =0.000000E+00
  in kB      -3.23380    -3.48834    -3.31897     0.00000     0.00000     0.00000
```

### The pull along [1 0 0]

In Cartesian axes the pull is along (1.00, 0.00, 0.00). Each step adds a strain of 3% to the last cell. At step 4 the stress fell when the relaxation started from the guess, so that run is set aside, and from that step on the listings are of runs without one.

Step 1:

```
point 1
DAV:  28    -0.648566842029E+03    0.13858E-06   -0.18863E-06 11008   0.560E-03
   1 F= -.64856684E+03 E0= -.64856684E+03  d E =0.000000E+00
  in kB     -14.90061    -2.46825    -2.97997     0.00000    -0.00000     0.00000
  largest force 34.2 meV/Å
point 2
DAV:  14    -0.648568886171E+03   -0.76287E-06   -0.53870E-07 10784   0.434E-03
   1 F= -.64856889E+03 E0= -.64856889E+03  d E =0.000000E+00
  in kB     -14.34795    -3.81202    -3.43229     0.00000     0.00000     0.00000
  largest force 17.0 meV/Å
point 3
DAV:  12    -0.648569167023E+03   -0.50831E-06   -0.68214E-07 10520   0.428E-03
   1 F= -.64856917E+03 E0= -.64856917E+03  d E =0.000000E+00
  in kB     -14.31526    -3.45919    -3.30578     0.00000     0.00000     0.00000
  largest force 3.4 meV/Å
```

The last point's cell, positions and forces are:

```
  volume of cell :      700.11
      direct lattice vectors                 reciprocal lattice vectors
     0.000000000  0.000000000 -5.149916206    -0.000000000 -0.000000000 -0.194177917
     0.000000000 -5.469919709  0.000000000    -0.000000000 -0.182818040 -0.000000000
   -24.853434300  0.000000000  0.000000000    -0.040235888 -0.000000000 -0.000000000

 POSITION                                       TOTAL-FORCE (eV/Angst)
 -----------------------------------------------------------------------------------
    -13.24395     -3.14921     -1.28748         0.001787     -0.002929     -0.000000
    -11.60949     -2.32071     -3.86244        -0.001787      0.002929     -0.000000
     -8.42500     -0.40537     -1.28748        -0.000264     -0.003185      0.000000
    -14.89204     -0.43687     -1.28748        -0.000433      0.000490      0.000000
    -16.42843     -5.06455     -3.86244         0.000264      0.003185     -0.000000
     -9.96140     -5.03305     -3.86244         0.000433     -0.000490      0.000000
    -13.24395     -5.05567     -3.86244         0.001787      0.002929     -0.000000
    -11.60949     -0.41425     -1.28748        -0.001787     -0.002929     -0.000000
     -8.42500     -2.32959     -3.86244        -0.000264      0.003185      0.000000
    -14.89204     -2.29809     -3.86244        -0.000433     -0.000490      0.000000
    -16.42843     -3.14033     -1.28748         0.000264     -0.003185     -0.000000
     -9.96140     -3.17183     -1.28748         0.000433      0.000490      0.000000
     -1.31518     -0.01021     -3.86244         0.000520      0.000788      0.000000
     -3.82671     -2.72843     -3.86244         0.000499     -0.001361     -0.000000
    -23.53825     -2.74517     -3.86244        -0.000520      0.000788      0.000000
    -21.02673     -2.74149     -1.28748        -0.000499      0.001361      0.000000
     -1.31518     -2.72475     -1.28748         0.000520     -0.000788      0.000000
     -3.82671     -0.00653     -1.28748         0.000499      0.001361     -0.000000
    -23.53825     -5.45971     -1.28748        -0.000520     -0.000788     -0.000000
    -21.02673     -5.46339     -3.86244        -0.000499     -0.001361     -0.000000
     -6.43652     -5.35240     -3.86244        -0.000553      0.002188      0.000000
    -18.41691     -2.61744     -3.86244         0.000553      0.002188      0.000000
     -6.43652     -2.85248     -1.28748        -0.000553     -0.002188     -0.000000
    -18.41691     -0.11752     -1.28748         0.000553     -0.002188      0.000000
 -----------------------------------------------------------------------------------
    total drift:                               -0.000000     -0.000000     -0.000000
```

Step 2:

```
point 1
DAV:  58    -0.648342040369E+03   -0.63537E-06   -0.74939E-06 16984   0.611E-03
   1 F= -.64834204E+03 E0= -.64834204E+03  d E =0.000000E+00
  in kB     -25.66859    -0.19739    -1.74736     0.00000     0.00000     0.00000
  largest force 42.7 meV/Å
point 2
DAV:  17    -0.648348303382E+03   -0.24068E-06   -0.26944E-07 10712   0.244E-03
   1 F= -.64834830E+03 E0= -.64834830E+03  d E =0.000000E+00
  in kB     -25.59320    -5.29445    -4.25524     0.00000    -0.00000     0.00000
  largest force 39.2 meV/Å
point 3
DAV:  45    -0.648348301002E+03    0.74783E-06   -0.80636E-06 16864   0.655E-03
   1 F= -.64834830E+03 E0= -.64834830E+03  d E =0.000000E+00
  in kB     -25.60779    -5.29147    -4.27131     0.00000    -0.00000     0.00000
  largest force 39.1 meV/Å
point 4
DAV:  14    -0.648351119845E+03    0.54522E-06   -0.15965E-06 11600   0.578E-03
   1 F= -.64835112E+03 E0= -.64835112E+03  d E =0.000000E+00
  in kB     -25.52444    -2.25183    -2.77367     0.00000     0.00000     0.00000
  largest force 26.6 meV/Å
point 5
DAV:  12    -0.648352217466E+03   -0.46100E-06   -0.14973E-06 11776   0.461E-03
   1 F= -.64835222E+03 E0= -.64835222E+03  d E =0.000000E+00
  in kB     -25.86392    -3.35766    -3.09454     0.00000     0.00000     0.00000
  largest force 9.1 meV/Å
```

The last point's cell, positions and forces are:

```
  volume of cell :      710.20
      direct lattice vectors                 reciprocal lattice vectors
     0.000000000  0.000000000 -5.103902214    -0.000000000 -0.000000000 -0.195928519
     0.000000000 -5.435659576  0.000000000    -0.000000000 -0.183970314 -0.000000000
   -25.599037300  0.000000000  0.000000000    -0.039063969 -0.000000000 -0.000000000

 POSITION                                       TOTAL-FORCE (eV/Angst)
 -----------------------------------------------------------------------------------
    -13.62706     -3.12029     -1.27598         0.001776      0.008888     -0.000000
    -11.97198     -2.31537     -3.82793        -0.001776     -0.008888     -0.000000
     -8.73979     -0.38858     -1.27598        -0.002167      0.000421     -0.000000
    -15.29509     -0.42562     -1.27598        -0.002986      0.001609     -0.000000
    -16.85925     -5.04708     -3.82793         0.002167     -0.000421      0.000000
    -10.30395     -5.01004     -3.82793         0.002986     -0.001609      0.000000
    -13.62706     -5.03320     -3.82793         0.001776     -0.008888     -0.000000
    -11.97198     -0.40246     -1.27598        -0.001776      0.008888      0.000000
     -8.73979     -2.32925     -3.82793        -0.002167     -0.000421     -0.000000
    -15.29509     -2.29221     -3.82793        -0.002986     -0.001609     -0.000000
    -16.85925     -3.10641     -1.27598         0.002167      0.000421      0.000000
    -10.30395     -3.14345     -1.27598         0.002986      0.001609     -0.000000
     -1.36787     -0.00207     -3.82793        -0.001223     -0.000736     -0.000000
     -3.96545     -2.72235     -3.82793        -0.000404     -0.000189      0.000000
    -24.23117     -2.71990     -3.82793         0.001223     -0.000736     -0.000000
    -21.63359     -2.71331     -1.27598         0.000404      0.000189     -0.000000
     -1.36787     -2.71576     -1.27598        -0.001223      0.000736      0.000000
     -3.96545     -5.43114     -1.27598        -0.000404      0.000189     -0.000000
    -24.23117     -5.43359     -1.27598         0.001223      0.000736     -0.000000
    -21.63359     -0.00452     -3.82793         0.000404     -0.000189      0.000000
     -6.68995     -5.34839     -3.82793        -0.000234     -0.000527      0.000000
    -18.90909     -2.63056     -3.82793         0.000234     -0.000527      0.000000
     -6.68995     -2.80510     -1.27598        -0.000234      0.000527      0.000000
    -18.90909     -0.08727     -1.27598         0.000234      0.000527      0.000000
 -----------------------------------------------------------------------------------
    total drift:                                0.000000     -0.000000     -0.000000
```

Step 3:

```
point 1
DAV:  39    -0.647984180080E+03    0.59098E-06   -0.49106E-06 14760   0.564E-03
   1 F= -.64798418E+03 E0= -.64798418E+03  d E =0.000000E+00
  in kB     -31.44272    -3.29921    -4.01790     0.00000     0.00000     0.00000
  largest force 64.8 meV/Å
point 2
DAV:  12    -0.647987688270E+03    0.95666E-06   -0.11185E-05 18608   0.106E-02
   1 F= -.64798769E+03 E0= -.64798769E+03  d E =0.000000E+00
  in kB     -31.42223    -3.48137    -3.11615     0.00000     0.00000     0.00000
  largest force 11.6 meV/Å
point 3
DAV:  12    -0.647988184162E+03    0.74112E-06   -0.85117E-07 10752   0.568E-03
   1 F= -.64798818E+03 E0= -.64798818E+03  d E =0.000000E+00
  in kB     -30.91879    -3.59769    -3.53388     0.00000     0.00000     0.00000
  largest force 6.9 meV/Å
point 4
DAV:  14    -0.647986855368E+03    0.65019E-06   -0.71137E-07 10872   0.429E-03
   1 F= -.64798686E+03 E0= -.64798686E+03  d E =0.000000E+00
  in kB     -28.53394    -3.83145    -3.64355     0.00000     0.00000     0.00000
  largest force 41.9 meV/Å
point 5
DAV:  15    -0.647988769572E+03   -0.16217E-06   -0.44076E-07 10656   0.396E-03
   1 F= -.64798877E+03 E0= -.64798877E+03  d E =0.000000E+00
  in kB     -30.22560    -3.52566    -3.40302     0.00000     0.00000     0.00000
  largest force 7.8 meV/Å
point 6
DAV:  14    -0.647988809320E+03    0.65640E-06   -0.29078E-07 10224   0.249E-03
   1 F= -.64798881E+03 E0= -.64798881E+03  d E =0.000000E+00
  in kB     -29.36753    -3.43283    -3.61711     0.00000     0.00000     0.00000
  largest force 9.4 meV/Å
point 7
DAV:  12    -0.647988960926E+03   -0.23762E-06   -0.71451E-07 10584   0.464E-03
   1 F= -.64798896E+03 E0= -.64798896E+03  d E =0.000000E+00
  in kB     -29.55935    -3.47162    -3.36833     0.00000    -0.00000     0.00000
  largest force 4.7 meV/Å
```

The last point's cell, positions and forces are:

```
  volume of cell :      709.98
      direct lattice vectors                 reciprocal lattice vectors
     0.000000000  0.000000000 -5.024994993    -0.000000000 -0.000000000 -0.199005173
     0.000000000 -5.358604929  0.000000000    -0.000000000 -0.186615735 -0.000000000
   -26.367008400  0.000000000  0.000000000    -0.037926184 -0.000000000 -0.000000000

 POSITION                                       TOTAL-FORCE (eV/Angst)
 -----------------------------------------------------------------------------------
    -14.04900     -3.03181     -1.25625        -0.000848     -0.000767     -0.000000
    -12.31801     -2.32680     -3.76875         0.000848      0.000767     -0.000000
     -8.97450     -0.35535     -1.25625         0.003484     -0.003162      0.000000
    -15.77191     -0.39279     -1.25625        -0.003698     -0.001562     -0.000000
    -17.39251     -5.00325     -3.76875        -0.003484      0.003162     -0.000000
    -10.59510     -4.96582     -3.76875         0.003698      0.001562      0.000000
    -14.04900     -5.00610     -3.76875        -0.000848      0.000767      0.000000
    -12.31801     -0.35250     -1.25625         0.000848     -0.000767     -0.000000
     -8.97450     -2.32395     -3.76875         0.003484      0.003162      0.000000
    -15.77191     -2.28652     -3.76875        -0.003698      0.001562      0.000000
    -17.39251     -3.03465     -1.25625        -0.003484     -0.003162      0.000000
    -10.59510     -3.07209     -1.25625         0.003698     -0.001562      0.000000
     -1.40508     -5.35761     -3.76875         0.000280     -0.000329     -0.000000
     -4.06789     -2.68757     -3.76875         0.001993     -0.000291     -0.000000
    -24.96193     -2.67831     -3.76875        -0.000280     -0.000329      0.000000
    -22.29912     -2.67103     -1.25625        -0.001993      0.000291     -0.000000
     -1.40508     -2.68030     -1.25625         0.000280      0.000329      0.000000
     -4.06789     -5.35033     -1.25625         0.001993      0.000291     -0.000000
    -24.96193     -0.00100     -1.25625        -0.000280      0.000329     -0.000000
    -22.29912     -0.00827     -3.76875        -0.001993     -0.000291      0.000000
     -6.86412     -5.30257     -3.76875        -0.003278      0.002392     -0.000000
    -19.50288     -2.62327     -3.76875         0.003278      0.002392     -0.000000
     -6.86412     -2.73534     -1.25625        -0.003278     -0.002392     -0.000000
    -19.50288     -0.05603     -1.25625         0.003278     -0.002392     -0.000000
 -----------------------------------------------------------------------------------
    total drift:                               -0.000000      0.000000     -0.000000
```

Step 4:

```
point 1
DAV:  36    -0.647529766311E+03    0.10575E-05   -0.57160E-06 15184   0.703E-03
   1 F= -.64752977E+03 E0= -.64752977E+03  d E =0.000000E+00
  in kB     -46.31291   -17.17307   -19.73512     0.00000     0.00000     0.00000
  largest force 116.9 meV/Å
point 2
DAV:  14    -0.647654505171E+03    0.47380E-06   -0.56706E-06 14184   0.746E-03
   1 F= -.64765451E+03 E0= -.64765451E+03  d E =0.000000E+00
  in kB     -32.43416    -6.07869    -6.58293     0.00000    -0.00000     0.00000
  largest force 38.3 meV/Å
point 3
DAV:  15    -0.647686881348E+03    0.32569E-06   -0.31987E-06 13232   0.563E-03
   1 F= -.64768688E+03 E0= -.64768688E+03  d E =0.000000E+00
  in kB     -25.20055    -4.23753    -3.47046     0.00000     0.00000     0.00000
  largest force 47.2 meV/Å
point 4
DAV:  15    -0.647691095707E+03    0.10458E-05   -0.59277E-07 10904   0.360E-03
   1 F= -.64769110E+03 E0= -.64769110E+03  d E =0.000000E+00
  in kB     -21.19378    -3.20548    -2.67731     0.00000     0.00000     0.00000
  largest force 31.7 meV/Å
point 5
DAV:  16    -0.647692005311E+03   -0.23407E-06   -0.16025E-07 10000   0.197E-03
   1 F= -.64769201E+03 E0= -.64769201E+03  d E =0.000000E+00
  in kB     -22.73446    -3.59555    -3.26950     0.00000    -0.00000     0.00000
  largest force 9.7 meV/Å
point 6
DAV:  12    -0.647692270230E+03   -0.66526E-06   -0.11310E-06 10740   0.386E-03
   1 F= -.64769227E+03 E0= -.64769227E+03  d E =0.000000E+00
  in kB     -22.46167    -3.49897    -3.37865     0.00000     0.00000     0.00000
  largest force 4.5 meV/Å
```

The last point's cell, positions and forces are:

```
  volume of cell :      695.54
      direct lattice vectors                 reciprocal lattice vectors
     0.000000000  0.000000000 -4.900339183    -0.000000000 -0.000000000 -0.204067507
     0.000000000 -5.226328675  0.000000000    -0.000000000 -0.191338904 -0.000000000
   -27.158018700  0.000000000  0.000000000    -0.036821537 -0.000000000 -0.000000000

 POSITION                                       TOTAL-FORCE (eV/Angst)
 -----------------------------------------------------------------------------------
    -14.50350     -2.88303     -1.22508        -0.000588      0.002663     -0.000000
    -12.65452     -2.34330     -3.67525         0.000588     -0.002663     -0.000000
     -9.10118     -0.29165     -1.22508         0.003180      0.001370     -0.000000
    -16.31934     -0.32211     -1.22508         0.002932      0.003350      0.000000
    -18.05683     -4.93468     -3.67525        -0.003180     -0.001370      0.000000
    -10.83868     -4.90422     -3.67525        -0.002932     -0.003350     -0.000000
    -14.50350     -4.95646     -3.67525        -0.000588     -0.002663      0.000000
    -12.65452     -0.26986     -1.22508         0.000588      0.002663     -0.000000
     -9.10118     -2.32151     -3.67525         0.003180     -0.001370      0.000000
    -16.31934     -2.29105     -3.67525         0.002932     -0.003350      0.000000
    -18.05683     -2.90482     -1.22508        -0.003180      0.001370      0.000000
    -10.83868     -2.93527     -1.22508        -0.002932      0.003350     -0.000000
     -1.40603     -5.22394     -3.67525         0.001041     -0.000206     -0.000000
     -4.12535     -2.61503     -3.67525         0.000659     -0.000749      0.000000
    -25.75199     -2.61077     -3.67525        -0.001041     -0.000206      0.000000
    -23.03266     -2.61130     -1.22508        -0.000659      0.000749     -0.000000
     -1.40603     -2.61556     -1.22508         0.001041      0.000206      0.000000
     -4.12535     -5.22446     -1.22508         0.000659      0.000749      0.000000
    -25.75199     -0.00239     -1.22508        -0.001041      0.000206      0.000000
    -23.03266     -0.00187     -3.67525        -0.000659     -0.000749     -0.000000
     -6.92204     -5.19599     -3.67525        -0.000648     -0.000449      0.000000
    -20.23598     -2.58282     -3.67525         0.000648     -0.000449      0.000000
     -6.92204     -2.64351     -1.22508        -0.000648      0.000449     -0.000000
    -20.23598     -0.03034     -1.22508         0.000648      0.000449     -0.000000
 -----------------------------------------------------------------------------------
    total drift:                               -0.000000      0.000000     -0.000000
```

The table follows the longest of each kind of bond that the unstrained crystal has, which are the contacts within 1.2 times an atom's nearest distance and under 1 Å longer than the sum of the covalent radii. Together, the steps are:

| strain (%) | stress (GPa) | energy (meV/atom) | volume (Å³/atom) | space group | longest Nd–Nd (Å) | longest Nd–Tb (Å) | longest Tb–Tb (Å) | longest Tb–Zr (Å) | longest Zr–Zr (Å) |
| --- | --- | --- | --- | --- | --- | --- | --- | --- | --- |
| 0.00 | -0.007 | 0.00 | 28.775 | Pbcm | 3.817 | 3.819 | 3.566 | 3.586 | 3.247 |
| 3.00 | 1.106 | 2.86 | 29.171 | Pbcm | 3.795 | 3.861 | 3.589 | 3.618 | 3.283 |
| 6.09 | 2.265 | 11.90 | 29.591 | Pbcm | 3.856 | 3.914 | 3.603 | 3.649 | 3.323 |
| 9.27 | 2.635 | 27.04 | 29.583 | Pbcm | 3.883 | 3.917 | 3.592 | 3.746 | 3.454 |
| 12.55 | 1.918 | 39.40 | 28.981 | Pbcm | 3.839 | 3.850 | 3.538 | 3.927 | 3.665 |

In the relaxed steps the other five stresses stay within 0.014 GPa of the unstrained cell's. The first step's rise in stress over its strain is 37.1 GPa, where the elastic tensor, calculated separately, gives 36.5 for a very small one. The work of a step is the mean of stress times volume at its two ends, times its logarithmic strain, summed over the components. Up to step 3 that comes to 25.4 meV per atom, against a rise in energy of 27.0.

The highest stress is 2.63 GPa, at step 3, so the peak lies at a strain between 6.1 and 12.6%. The curve doesn't bend steadily downwards before it, so the steps set no upper limit, and the strength is at least that. At step 4 the bond that has stretched most in proportion, which need not be the longest, is Tb–Zr, from 3.45 Å at rest to 3.93.

### The pull along [0 0 1]

In Cartesian axes the pull is along (0.00, 0.00, 1.00). Each step adds a strain of 3% to the last cell.

Step 1:

```
point 1
DAV:  26    -0.648517388555E+03   -0.17707E-05   -0.57481E-05 17112   0.269E-02
   1 F= -.64851739E+03 E0= -.64851739E+03  d E =0.000000E+00
  in kB      -3.02476    -2.89621   -21.72801     0.00000     0.00000     0.00000
  largest force 70.4 meV/Å
point 2
DAV:  60    -0.648517434583E+03    0.91279E-06   -0.53869E-06 15890   0.737E-03
   1 F= -.64851743E+03 E0= -.64851743E+03  d E =0.000000E+00
  in kB      -3.26977    -2.92852   -21.82601     0.00000     0.00000     0.00000
  largest force 76.1 meV/Å
point 3
DAV:  11    -0.648520812595E+03   -0.11515E-05   -0.87977E-06 18510   0.109E-02
   1 F= -.64852081E+03 E0= -.64852081E+03  d E =0.000000E+00
  in kB      -3.25610    -3.25989   -21.19954     0.00000     0.00000     0.00000
  largest force 13.4 meV/Å
point 4
DAV:   8    -0.648520961714E+03   -0.10366E-05   -0.11861E-05 17920   0.990E-03
   1 F= -.64852096E+03 E0= -.64852096E+03  d E =0.000000E+00
  in kB      -3.24158    -3.51700   -21.21691     0.00000     0.00000     0.00000
  largest force 3.0 meV/Å
```

The last point's cell, positions and forces are:

```
  volume of cell :      696.62
      direct lattice vectors                 reciprocal lattice vectors
     0.000000000  0.000000000 -5.348839700    -0.000000000 -0.000000000 -0.186956435
     0.000000000 -5.480774524  0.000000000    -0.000000000 -0.182455964 -0.000000000
   -23.762575396  0.000000000  0.000000000    -0.042082981 -0.000000000 -0.000000000

 POSITION                                       TOTAL-FORCE (eV/Angst)
 -----------------------------------------------------------------------------------
    -12.69072     -3.16306     -1.33721        -0.000375     -0.002948     -0.000000
    -11.07186     -2.31771     -4.01163         0.000375      0.002948     -0.000000
     -7.97839     -0.42466     -1.33721         0.001900     -0.000537     -0.000000
    -14.31005     -0.44248     -1.33721         0.002458     -0.001344     -0.000000
    -15.78418     -5.05611     -4.01163        -0.001900      0.000537     -0.000000
     -9.45253     -5.03829     -4.01163        -0.002458      0.001344      0.000000
    -12.69072     -5.05810     -4.01163        -0.000375      0.002948     -0.000000
    -11.07186     -0.42267     -1.33721         0.000375     -0.002948      0.000000
     -7.97839     -2.31573     -4.01163         0.001900      0.000537     -0.000000
    -14.31005     -2.29790     -4.01163         0.002458      0.001344      0.000000
    -15.78418     -3.16505     -1.33721        -0.001900     -0.000537      0.000000
     -9.45253     -3.18287     -1.33721        -0.002458     -0.001344     -0.000000
     -1.24738     -0.01963     -4.01163        -0.000678     -0.000137      0.000000
     -3.64630     -2.71122     -4.01163         0.000302     -0.000013      0.000000
    -22.51520     -2.76002     -4.01163         0.000678     -0.000137      0.000000
    -20.11627     -2.76956     -1.33721        -0.000302      0.000013     -0.000000
     -1.24738     -2.72076     -1.33721        -0.000678      0.000137      0.000000
     -3.64630     -0.02917     -1.33721         0.000302      0.000013      0.000000
    -22.51520     -5.46114     -1.33721         0.000678      0.000137     -0.000000
    -20.11627     -5.45161     -4.01163        -0.000302     -0.000013      0.000000
     -6.09220     -5.30661     -4.01163        -0.000658      0.000254     -0.000000
    -17.67038     -2.56622     -4.01163         0.000658      0.000254     -0.000000
     -6.09220     -2.91455     -1.33721        -0.000658     -0.000254     -0.000000
    -17.67038     -0.17417     -1.33721         0.000658     -0.000254     -0.000000
 -----------------------------------------------------------------------------------
    total drift:                               -0.000000     -0.000000      0.000000
```

Step 2:

```
point 1
DAV:  75    -0.648175186337E+03   -0.95762E-06   -0.27922E-06 12080   0.791E-03
   1 F= -.64817519E+03 E0= -.64817519E+03  d E =0.000000E+00
  in kB      -3.14287    -2.32177   -38.04681     0.00000     0.00000     0.00000
  largest force 43.8 meV/Å
point 2
DAV:  14    -0.648171894740E+03   -0.32619E-06   -0.72247E-07 11204   0.385E-03
   1 F= -.64817189E+03 E0= -.64817189E+03  d E =0.000000E+00
  in kB      -3.80782    -3.83649   -38.58749     0.00000    -0.00000     0.00000
  largest force 65.9 meV/Å
point 3
DAV:  29    -0.648175156224E+03    0.24941E-05   -0.84299E-06 10496   0.131E-02
   1 F= -.64817516E+03 E0= -.64817516E+03  d E =0.000000E+00
  in kB      -3.16949    -2.34946   -38.09079     0.00000     0.00000     0.00000
  largest force 44.3 meV/Å
point 4
DAV:  29    -0.648175156224E+03    0.24920E-05   -0.84299E-06 10496   0.131E-02
   1 F= -.64817516E+03 E0= -.64817516E+03  d E =0.000000E+00
  in kB      -3.16949    -2.34946   -38.09079     0.00000    -0.00000     0.00000
  largest force 44.3 meV/Å
point 5
DAV:  61    -0.648175178124E+03    0.80539E-06   -0.10054E-06 10275   0.400E-03
   1 F= -.64817518E+03 E0= -.64817518E+03  d E =0.000000E+00
  in kB      -3.25931    -2.33941   -38.14449     0.00000    -0.00000     0.00000
  largest force 43.3 meV/Å
point 6
DAV:  14    -0.648171715297E+03   -0.11006E-05   -0.10166E-06 11409   0.457E-03
   1 F= -.64817172E+03 E0= -.64817172E+03  d E =0.000000E+00
  in kB      -3.69505    -3.81552   -38.52701     0.00000     0.00000     0.00000
  largest force 66.2 meV/Å
point 7
DAV:  13    -0.648177848436E+03    0.66044E-06   -0.11224E-06 11526   0.446E-03
   1 F= -.64817785E+03 E0= -.64817785E+03  d E =0.000000E+00
  in kB      -3.54720    -3.09775   -38.30925     0.00000    -0.00000     0.00000
  largest force 14.8 meV/Å
point 8
DAV:  11    -0.648178569883E+03   -0.33911E-06   -0.14419E-06 11751   0.541E-03
   1 F= -.64817857E+03 E0= -.64817857E+03  d E =0.000000E+00
  in kB      -3.10080    -3.40561   -38.12065     0.00000     0.00000     0.00000
  largest force 9.4 meV/Å
```

The last point's cell, positions and forces are:

```
  volume of cell :      702.49
      direct lattice vectors                 reciprocal lattice vectors
     0.000000000  0.000000000 -5.509304900    -0.000000000 -0.000000000 -0.181511101
     0.000000000 -5.442687215  0.000000000    -0.000000000 -0.183732770 -0.000000000
   -23.427787143  0.000000000  0.000000000    -0.042684356 -0.000000000 -0.000000000

 POSITION                                       TOTAL-FORCE (eV/Angst)
 -----------------------------------------------------------------------------------
    -12.52007     -3.14222     -1.37733        -0.001636      0.000842     -0.000000
    -10.90772     -2.30046     -4.13198         0.001636     -0.000842     -0.000000
     -7.85643     -0.42041     -1.37733         0.001868     -0.001622      0.000000
    -14.11629     -0.43803     -1.37733         0.002492      0.009009      0.000000
    -15.57136     -5.02228     -4.13198        -0.001868      0.001622      0.000000
     -9.31150     -5.00466     -4.13198        -0.002492     -0.009009      0.000000
    -12.52007     -5.02181     -4.13198        -0.001636     -0.000842     -0.000000
    -10.90772     -0.42088     -1.37733         0.001636      0.000842     -0.000000
     -7.85643     -2.30094     -4.13198         0.001868      0.001622     -0.000000
    -14.11629     -2.28331     -4.13198         0.002492     -0.009009      0.000000
    -15.57136     -3.14175     -1.37733        -0.001868     -0.001622     -0.000000
     -9.31150     -3.15937     -1.37733        -0.002492      0.009009      0.000000
     -1.23057     -0.02349     -4.13198         0.001294     -0.000747     -0.000000
     -3.60597     -2.68238     -4.13198        -0.003196      0.000319     -0.000000
    -22.19721     -2.74484     -4.13198        -0.001294     -0.000747      0.000000
    -19.82181     -2.76031     -1.37733         0.003196     -0.000319      0.000000
     -1.23057     -2.69785     -1.37733         0.001294      0.000747      0.000000
     -3.60597     -0.03897     -1.37733        -0.003196     -0.000319     -0.000000
    -22.19721     -5.41919     -1.37733        -0.001294      0.000747     -0.000000
    -19.82181     -5.40372     -4.13198         0.003196      0.000319     -0.000000
     -6.00062     -5.25206     -4.13198         0.003553      0.000030     -0.000000
    -17.42717     -2.53071     -4.13198        -0.003553      0.000030      0.000000
     -6.00062     -2.91197     -1.37733         0.003553     -0.000030      0.000000
    -17.42717     -0.19063     -1.37733        -0.003553     -0.000030     -0.000000
 -----------------------------------------------------------------------------------
    total drift:                               -0.000000      0.000000     -0.000000
```

Step 3:

```
point 1
DAV:  44    -0.647603486507E+03   -0.63144E-07   -0.37456E-06 13664   0.672E-03
   1 F= -.64760349E+03 E0= -.64760349E+03  d E =0.000000E+00
  in kB      -2.57498    -1.55067   -54.24685     0.00000     0.00000     0.00000
  largest force 70.8 meV/Å
point 2
DAV:  16    -0.647517835390E+03    0.39628E-06   -0.53435E-07 11208   0.362E-03
   1 F= -.64751784E+03 E0= -.64751784E+03  d E =0.000000E+00
  in kB      -5.62529    -4.92971   -54.93187     0.00000     0.00000     0.00000
  largest force 186.4 meV/Å
point 3
DAV:  14    -0.647614913272E+03    0.10919E-05   -0.31724E-06 13040   0.579E-03
   1 F= -.64761491E+03 E0= -.64761491E+03  d E =0.000000E+00
  in kB      -3.25674    -3.11805   -54.79391     0.00000     0.00000     0.00000
  largest force 15.7 meV/Å
point 4
DAV:  10    -0.647615676966E+03   -0.76434E-08   -0.94584E-06 16344   0.975E-03
   1 F= -.64761568E+03 E0= -.64761568E+03  d E =0.000000E+00
  in kB      -3.18630    -3.21662   -54.84547     0.00000    -0.00000     0.00000
  largest force 4.6 meV/Å
```

The last point's cell, positions and forces are:

```
  volume of cell :      707.64
      direct lattice vectors                 reciprocal lattice vectors
     0.000000000  0.000000000 -5.674584000    -0.000000000 -0.000000000 -0.176224372
     0.000000000 -5.408057136  0.000000000    -0.000000000 -0.184909289 -0.000000000
   -23.058659843  0.000000000  0.000000000    -0.043367655 -0.000000000 -0.000000000

 POSITION                                       TOTAL-FORCE (eV/Angst)
 -----------------------------------------------------------------------------------
    -12.32863     -3.12472     -1.41865         0.001474      0.004400     -0.000000
    -10.73003     -2.28334     -4.25594        -0.001474     -0.004400     -0.000000
     -7.70950     -0.41673     -1.41865         0.001818      0.004161     -0.000000
    -13.90280     -0.42980     -1.41865        -0.001147      0.001163      0.000000
    -15.34916     -4.99133     -4.25594        -0.001818     -0.004161     -0.000000
     -9.15586     -4.97825     -4.25594         0.001147     -0.001163      0.000000
    -12.32863     -4.98737     -4.25594         0.001474     -0.004400     -0.000000
    -10.73003     -0.42069     -1.41865        -0.001474      0.004400     -0.000000
     -7.70950     -2.28730     -4.25594         0.001818     -0.004161      0.000000
    -13.90280     -2.27423     -4.25594        -0.001147     -0.001163     -0.000000
    -15.34916     -3.12076     -1.41865        -0.001818      0.004161     -0.000000
     -9.15586     -3.13383     -1.41865         0.001147      0.001163      0.000000
     -1.20435     -0.02938     -4.25594        -0.002143     -0.000731      0.000000
     -3.55960     -2.65372     -4.25594        -0.000602      0.000239      0.000000
    -21.85431     -2.73341     -4.25594         0.002143     -0.000731      0.000000
    -19.49906     -2.75434     -1.41865         0.000602     -0.000239      0.000000
     -1.20435     -2.67465     -1.41865        -0.002143      0.000731      0.000000
     -3.55960     -0.05031     -1.41865        -0.000602     -0.000239      0.000000
    -21.85431     -5.37868     -1.41865         0.002143      0.000731      0.000000
    -19.49906     -5.35775     -4.25594         0.000602      0.000239      0.000000
     -5.88928     -5.19722     -4.25594         0.002692      0.000099      0.000000
    -17.16938     -2.49319     -4.25594        -0.002692      0.000099      0.000000
     -5.88928     -2.91486     -1.41865         0.002692     -0.000099      0.000000
    -17.16938     -0.21083     -1.41865        -0.002692     -0.000099      0.000000
 -----------------------------------------------------------------------------------
    total drift:                               -0.000000     -0.000000     -0.000000
```

Step 4:

```
point 1
DAV:  25    -0.646815239999E+03   -0.96053E-06   -0.77000E-06 14936   0.632E-03
   1 F= -.64681524E+03 E0= -.64681524E+03  d E =0.000000E+00
  in kB      -4.14789    -3.26215   -65.64526     0.00000     0.00000     0.00000
  largest force 87.8 meV/Å
point 2
DAV:  15    -0.646789740018E+03    0.40169E-06   -0.67611E-06 14848   0.941E-03
   1 F= -.64678974E+03 E0= -.64678974E+03  d E =0.000000E+00
  in kB      -7.32306    -2.47759   -68.36759     0.00000     0.00000     0.00000
  largest force 185.0 meV/Å
point 3
DAV:  14    -0.646843969551E+03    0.54336E-06   -0.78008E-06 16088   0.944E-03
   1 F= -.64684397E+03 E0= -.64684397E+03  d E =0.000000E+00
  in kB      -3.12875    -2.78775   -66.13025     0.00000     0.00000     0.00000
  largest force 46.6 meV/Å
point 4
DAV:  13    -0.646845184612E+03   -0.38159E-06   -0.41040E-06 13656   0.677E-03
   1 F= -.64684518E+03 E0= -.64684518E+03  d E =0.000000E+00
  in kB      -3.08420    -3.50227   -67.63207     0.00000     0.00000     0.00000
  largest force 43.1 meV/Å
point 5
DAV:  14    -0.646850858201E+03   -0.79668E-06   -0.40308E-06 10704   0.356E-03
   1 F= -.64685086E+03 E0= -.64685086E+03  d E =0.000000E+00
  in kB      -3.17391    -3.34844   -67.09186     0.00000     0.00000     0.00000
  largest force 4.7 meV/Å
```

The last point's cell, positions and forces are:

```
  volume of cell :      711.97
      direct lattice vectors                 reciprocal lattice vectors
     0.000000000  0.000000000 -5.844821500    -0.000000000 -0.000000000 -0.171091624
     0.000000000 -5.355113094  0.000000000    -0.000000000 -0.186737419 -0.000000000
   -22.746728407  0.000000000  0.000000000    -0.043962366 -0.000000000 -0.000000000

 POSITION                                       TOTAL-FORCE (eV/Angst)
 -----------------------------------------------------------------------------------
    -12.16352     -3.08959     -1.46121        -0.000827      0.001748     -0.000000
    -10.58320     -2.26553     -4.38362         0.000827     -0.001748      0.000000
     -7.59899     -0.39957     -1.46121         0.001472     -0.004283     -0.000000
    -13.71266     -0.41136     -1.46121        -0.001340     -0.004509     -0.000000
    -15.14774     -4.95554     -4.38362        -0.001472      0.004283      0.000000
     -9.03407     -4.94376     -4.38362         0.001340      0.004509      0.000000
    -12.16352     -4.94308     -4.38362        -0.000827     -0.001748      0.000000
    -10.58320     -0.41203     -1.46121         0.000827      0.001748      0.000000
     -7.59899     -2.27799     -4.38362         0.001472      0.004283      0.000000
    -13.71266     -2.26620     -4.38362        -0.001340      0.004509      0.000000
    -15.14774     -3.07713     -1.46121        -0.001472     -0.004283     -0.000000
     -9.03407     -3.08891     -1.46121         0.001340     -0.004509     -0.000000
     -1.18654     -0.03549     -4.38362        -0.003171     -0.003119      0.000000
     -3.51955     -2.63306     -4.38362        -0.001490      0.000690     -0.000000
    -21.56019     -2.71305     -4.38362         0.003171     -0.003119      0.000000
    -19.22717     -2.72205     -1.46121         0.001490     -0.000690      0.000000
     -1.18654     -2.64206     -1.46121        -0.003171      0.003119      0.000000
     -3.51955     -0.04449     -1.46121        -0.001490     -0.000690     -0.000000
    -21.56019     -5.31962     -1.46121         0.003171      0.003119      0.000000
    -19.22717     -5.31062     -4.38362         0.001490      0.000690     -0.000000
     -5.79881     -5.14263     -4.38362         0.002500     -0.000588     -0.000000
    -16.94792     -2.46507     -4.38362        -0.002500     -0.000588     -0.000000
     -5.79881     -2.89004     -1.46121         0.002500      0.000588      0.000000
    -16.94792     -0.21248     -1.46121        -0.002500      0.000588      0.000000
 -----------------------------------------------------------------------------------
    total drift:                                0.000000     -0.000000     -0.000000
```

Step 5:

```
point 1
DAV:  49    -0.645866210724E+03   -0.58346E-06   -0.42127E-06 14864   0.509E-03
   1 F= -.64586621E+03 E0= -.64586621E+03  d E =0.000000E+00
  in kB      -1.76848    -9.81172   -72.89612     0.00000     0.00000     0.00000
  largest force 72.9 meV/Å
point 2
DAV:  49    -0.645866210946E+03   -0.67174E-06   -0.42494E-06 14768   0.518E-03
   1 F= -.64586621E+03 E0= -.64586621E+03  d E =0.000000E+00
  in kB      -1.77165    -9.81406   -72.90117     0.00000     0.00000     0.00000
  largest force 72.8 meV/Å
point 3
DAV:  18    -0.645888697555E+03    0.70739E-06   -0.28754E-07 10768   0.271E-03
   1 F= -.64588870E+03 E0= -.64588870E+03  d E =0.000000E+00
  in kB      -7.12868     4.22830   -76.20121     0.00000     0.00000     0.00000
  largest force 116.6 meV/Å
point 4
DAV:  14    -0.645913037304E+03    0.33968E-07   -0.55955E-07 11136   0.326E-03
   1 F= -.64591304E+03 E0= -.64591304E+03  d E =0.000000E+00
  in kB      -3.47309    -2.48888   -74.86403     0.00000     0.00000     0.00000
  largest force 32.1 meV/Å
point 5
DAV:  14    -0.645922716270E+03    0.73885E-06   -0.11219E-06 11316   0.413E-03
   1 F= -.64592272E+03 E0= -.64592272E+03  d E =0.000000E+00
  in kB      -3.27216    -2.27940   -76.84216     0.00000    -0.00000     0.00000
  largest force 27.1 meV/Å
point 6
DAV:  14    -0.645900869251E+03    0.69572E-06   -0.10547E-05 16684   0.120E-02
   1 F= -.64590087E+03 E0= -.64590087E+03  d E =0.000000E+00
  in kB      -5.42258    -4.64969   -79.96745     0.00000    -0.00000     0.00000
  largest force 171.8 meV/Å
point 7
DAV:  16    -0.645929544044E+03    0.36815E-06   -0.54268E-07 10816   0.355E-03
   1 F= -.64592954E+03 E0= -.64592954E+03  d E =0.000000E+00
  in kB      -3.05840    -2.94783   -77.62989     0.00000     0.00000     0.00000
  largest force 25.9 meV/Å
point 8
DAV:  13    -0.645932500200E+03    0.29224E-06   -0.12525E-06 11664   0.415E-03
   1 F= -.64593250E+03 E0= -.64593250E+03  d E =0.000000E+00
  in kB      -3.32242    -4.18285   -78.73596     0.00000     0.00000     0.00000
  largest force 31.9 meV/Å
point 9
DAV:  13    -0.645933888931E+03   -0.22682E-06   -0.89160E-06 11136   0.467E-03
   1 F= -.64593389E+03 E0= -.64593389E+03  d E =0.000000E+00
  in kB      -3.02423    -3.46526   -78.18969     0.00000     0.00000     0.00000
  largest force 8.9 meV/Å
```

The last point's cell, positions and forces are:

```
  volume of cell :      717.40
      direct lattice vectors                 reciprocal lattice vectors
     0.000000000  0.000000000 -6.020166100    -0.000000000 -0.000000000 -0.166108374
     0.000000000 -5.303618023  0.000000000    -0.000000000 -0.188550532 -0.000000000
   -22.468808107  0.000000000  0.000000000    -0.044506144 -0.000000000 -0.000000000

 POSITION                                       TOTAL-FORCE (eV/Angst)
 -----------------------------------------------------------------------------------
    -12.01756     -3.04833     -1.50504        -0.002159     -0.008625      0.000000
    -10.45125     -2.25529     -4.51512         0.002159      0.008625     -0.000000
     -7.50016     -0.37504     -1.50504        -0.003412     -0.002106      0.000000
    -13.54401     -0.38773     -1.50504        -0.003261     -0.001919     -0.000000
    -14.96864     -4.92858     -4.51512         0.003412      0.002106     -0.000000
     -8.92480     -4.91589     -4.51512         0.003261      0.001919     -0.000000
    -12.01756     -4.90710     -4.51512        -0.002159      0.008625      0.000000
    -10.45125     -0.39652     -1.50504         0.002159     -0.008625      0.000000
     -7.50016     -2.27677     -4.51512        -0.003412      0.002106      0.000000
    -13.54401     -2.26408     -4.51512        -0.003261      0.001919      0.000000
    -14.96864     -3.02685     -1.50504         0.003412     -0.002106      0.000000
     -8.92480     -3.03954     -1.50504         0.003261     -0.001919      0.000000
     -1.17363     -0.04077     -4.51512        -0.005251     -0.000583     -0.000000
     -3.47951     -2.61187     -4.51512         0.001935     -0.004159      0.000000
    -21.29517     -2.69258     -4.51512         0.005251     -0.000583      0.000000
    -18.98930     -2.69175     -1.50504        -0.001935      0.004159      0.000000
     -1.17363     -2.61104     -1.50504        -0.005251      0.000583     -0.000000
     -3.47951     -0.03994     -1.50504         0.001935      0.004159      0.000000
    -21.29517     -5.26285     -1.50504         0.005251      0.000583     -0.000000
    -18.98930     -5.26367     -4.51512        -0.001935     -0.004159      0.000000
     -5.71453     -5.09848     -4.51512         0.002554      0.002159     -0.000000
    -16.75427     -2.44667     -4.51512        -0.002554      0.002159     -0.000000
     -5.71453     -2.85695     -1.50504         0.002554     -0.002159      0.000000
    -16.75427     -0.20514     -1.50504        -0.002554     -0.002159     -0.000000
 -----------------------------------------------------------------------------------
    total drift:                               -0.000000      0.000000     -0.000000
```

Step 6:

```
point 1
DAV:  56    -0.644828997143E+03    0.66118E-06   -0.86587E-07 10180   0.414E-03
   1 F= -.64482900E+03 E0= -.64482900E+03  d E =0.000000E+00
  in kB      -1.50997    -9.14832   -89.53085     0.00000     0.00000     0.00000
  largest force 55.4 meV/Å
point 2
DAV:  15    -0.644829830042E+03   -0.27713E-06   -0.15061E-06 11704   0.534E-03
   1 F= -.64482983E+03 E0= -.64482983E+03  d E =0.000000E+00
  in kB      -6.05883     1.58425   -91.79228     0.00000     0.00000     0.00000
  largest force 104.5 meV/Å
point 3
DAV:  14    -0.644839766462E+03    0.99976E-06   -0.80258E-06 15760   0.891E-03
   1 F= -.64483977E+03 E0= -.64483977E+03  d E =0.000000E+00
  in kB      -1.51314    -6.55036   -89.44732     0.00000     0.00000     0.00000
  largest force 26.8 meV/Å
point 4
DAV:  13    -0.644849961138E+03    0.75375E-06   -0.14641E-06 11280   0.560E-03
   1 F= -.64484996E+03 E0= -.64484996E+03  d E =0.000000E+00
  in kB      -2.67848    -3.28548   -89.97168     0.00000     0.00000     0.00000
  largest force 10.6 meV/Å
point 5
DAV:  44    -0.644849965240E+03    0.96006E-06   -0.23435E-06 11384   0.483E-03
   1 F= -.64484997E+03 E0= -.64484997E+03  d E =0.000000E+00
  in kB      -2.76092    -3.31659   -89.98179     0.00000     0.00000     0.00000
  largest force 11.9 meV/Å
point 6
DAV:  14    -0.644850238724E+03    0.27340E-06   -0.60396E-07 10824   0.447E-03
   1 F= -.64485024E+03 E0= -.64485024E+03  d E =0.000000E+00
  in kB      -4.10194    -2.49777   -90.72381     0.00000     0.00000     0.00000
  largest force 22.1 meV/Å
point 7
DAV:  12    -0.644851100750E+03    0.11596E-05   -0.28441E-06 12136   0.717E-03
   1 F= -.64485110E+03 E0= -.64485110E+03  d E =0.000000E+00
  in kB      -2.99384    -3.20545   -90.19367     0.00000    -0.00000     0.00000
  largest force 7.6 meV/Å
point 8
DAV:  13    -0.644852096039E+03   -0.10071E-05   -0.87054E-07 10324   0.406E-03
   1 F= -.64485210E+03 E0= -.64485210E+03  d E =0.000000E+00
  in kB      -3.35141    -3.11776   -90.46415     0.00000     0.00000     0.00000
  largest force 8.4 meV/Å
point 9
DAV:  13    -0.644852262143E+03   -0.52690E-06   -0.85617E-07 11088   0.401E-03
   1 F= -.64485226E+03 E0= -.64485226E+03  d E =0.000000E+00
  in kB      -3.46708    -2.92058   -90.82434     0.00000    -0.00000     0.00000
  largest force 11.3 meV/Å
point 10
DAV:  10    -0.644852694929E+03   -0.90952E-06   -0.66430E-06 16384   0.994E-03
   1 F= -.64485269E+03 E0= -.64485269E+03  d E =0.000000E+00
  in kB      -3.29593    -3.24063   -90.66980     0.00000     0.00000     0.00000
  largest force 3.9 meV/Å
```

The last point's cell, positions and forces are:

```
  volume of cell :      723.85
      direct lattice vectors                 reciprocal lattice vectors
     0.000000000  0.000000000 -6.200771100    -0.000000000 -0.000000000 -0.161270265
     0.000000000 -5.210723184  0.000000000    -0.000000000 -0.191911941 -0.000000000
   -22.402786228  0.000000000  0.000000000    -0.044637305 -0.000000000 -0.000000000

 POSITION                                       TOTAL-FORCE (eV/Angst)
 -----------------------------------------------------------------------------------
    -11.98297     -2.87650     -1.55019         0.001654      0.001100      0.000000
    -10.41982     -2.33422     -4.65058        -0.001654     -0.001100     -0.000000
     -7.48319     -0.25721     -1.55019         0.003052     -0.000818     -0.000000
    -13.51633     -0.25948     -1.55019         0.001257      0.000037     -0.000000
    -14.91960     -4.95351     -4.65058        -0.003052      0.000818      0.000000
     -8.88646     -4.95124     -4.65058        -0.001257     -0.000037     -0.000000
    -11.98297     -4.93959     -4.65058         0.001654     -0.001100     -0.000000
    -10.41982     -0.27114     -1.55019        -0.001654      0.001100      0.000000
     -7.48319     -2.34815     -4.65058         0.003052      0.000818      0.000000
    -13.51633     -2.34588     -4.65058         0.001257     -0.000037     -0.000000
    -14.91960     -2.86258     -1.55019        -0.003052     -0.000818      0.000000
     -8.88646     -2.86484     -1.55019        -0.001257      0.000037     -0.000000
     -1.17047     -0.04165     -4.65058         0.001991     -0.000285     -0.000000
     -3.46728     -2.58374     -4.65058         0.002918     -0.002180     -0.000000
    -21.23232     -2.64702     -4.65058        -0.001991     -0.000285      0.000000
    -18.93550     -2.62699     -1.55019        -0.002918      0.002180      0.000000
     -1.17047     -2.56371     -1.55019         0.001991      0.000285     -0.000000
     -3.46728     -0.02163     -1.55019         0.002918      0.002180      0.000000
    -21.23232     -5.16907     -1.55019        -0.001991      0.000285      0.000000
    -18.93550     -5.18910     -4.65058        -0.002918     -0.002180     -0.000000
     -5.69323     -5.07471     -4.65058         0.002918      0.002578     -0.000000
    -16.70955     -2.46935     -4.65058        -0.002918      0.002578     -0.000000
     -5.69323     -2.74137     -1.55019         0.002918     -0.002578     -0.000000
    -16.70955     -0.13601     -1.55019        -0.002918     -0.002578      0.000000
 -----------------------------------------------------------------------------------
    total drift:                                0.000000     -0.000000     -0.000000
```

Step 7:

```
point 1
DAV:  29    -0.643430775153E+03   -0.51551E-06   -0.86871E-07 10488   0.316E-03
   1 F= -.64343078E+03 E0= -.64343078E+03  d E =0.000000E+00
  in kB      -0.10274    -5.97859   -98.78405     0.00000     0.00000     0.00000
  largest force 145.8 meV/Å
point 2
DAV:  13    -0.643499932806E+03   -0.51322E-06   -0.20923E-06 11888   0.545E-03
   1 F= -.64349993E+03 E0= -.64349993E+03  d E =0.000000E+00
  in kB      -0.92641    -4.53666   -98.70528     0.00000    -0.00000     0.00000
  largest force 54.6 meV/Å
point 3
DAV:  13    -0.643514265490E+03   -0.53868E-06   -0.14041E-06 11656   0.454E-03
   1 F= -.64351427E+03 E0= -.64351427E+03  d E =0.000000E+00
  in kB      -2.98318    -2.57455   -98.69844     0.00000     0.00000     0.00000
  largest force 42.1 meV/Å
point 4
DAV:  10    -0.643515796602E+03    0.10167E-05   -0.50151E-06 14168   0.726E-03
   1 F= -.64351580E+03 E0= -.64351580E+03  d E =0.000000E+00
  in kB      -3.03635    -3.43337   -98.78047     0.00000     0.00000     0.00000
  largest force 8.5 meV/Å
point 5
DAV:  10    -0.643516101929E+03   -0.36924E-06   -0.45706E-06 12592   0.602E-03
   1 F= -.64351610E+03 E0= -.64351610E+03  d E =0.000000E+00
  in kB      -3.29998    -3.45049   -98.68195     0.00000    -0.00000     0.00000
  largest force 7.5 meV/Å
point 6
DAV:  11    -0.643516576261E+03   -0.69431E-06   -0.34005E-06 13160   0.685E-03
   1 F= -.64351658E+03 E0= -.64351658E+03  d E =0.000000E+00
  in kB      -2.87365    -3.57791   -98.42221     0.00000     0.00000     0.00000
  largest force 14.6 meV/Å
point 7
DAV:   9    -0.643516779564E+03   -0.11210E-06   -0.95984E-06 18192   0.847E-03
   1 F= -.64351678E+03 E0= -.64351678E+03  d E =0.000000E+00
  in kB      -3.02542    -3.41548   -98.52102     0.00000     0.00000     0.00000
  largest force 4.7 meV/Å
point 8
DAV:  10    -0.643516807155E+03    0.85802E-07   -0.50012E-06 14304   0.776E-03
   1 F= -.64351681E+03 E0= -.64351681E+03  d E =0.000000E+00
  in kB      -3.22171    -3.22834   -98.43706     0.00000     0.00000     0.00000
  largest force 5.6 meV/Å
```

The last point's cell, positions and forces are:

```
  volume of cell :      716.36
      direct lattice vectors                 reciprocal lattice vectors
     0.000000000  0.000000000 -6.386794200    -0.000000000 -0.000000000 -0.156573074
     0.000000000 -5.552932755  0.000000000    -0.000000000 -0.180085019 -0.000000000
   -20.198890869  0.000000000  0.000000000    -0.049507669 -0.000000000 -0.000000000

 POSITION                                       TOTAL-FORCE (eV/Angst)
 -----------------------------------------------------------------------------------
    -10.84654     -3.32488     -1.59670         0.000831     -0.005534     -0.000000
     -9.35235     -2.22805     -4.79010        -0.000831      0.005534      0.000000
     -6.49148     -0.51468     -1.59670        -0.003631     -0.000138     -0.000000
    -12.28813     -0.56488     -1.59670         0.000381     -0.001745      0.000000
    -13.70741     -5.03825     -4.79010         0.003631      0.000138     -0.000000
     -7.91076     -4.98806     -4.79010        -0.000381      0.001745      0.000000
    -10.84654     -5.00452     -4.79010         0.000831      0.005534      0.000000
     -9.35235     -0.54841     -1.59670        -0.000831     -0.005534     -0.000000
     -6.49148     -2.26179     -4.79010        -0.003631      0.000138     -0.000000
    -12.28813     -2.21159     -4.79010         0.000381      0.001745      0.000000
    -13.70741     -3.29115     -1.59670         0.003631     -0.000138     -0.000000
     -7.91076     -3.34134     -1.59670        -0.000381     -0.001745      0.000000
     -0.91045     -5.17224     -4.79010         0.001266     -0.000522     -0.000000
     -2.86128     -2.46587     -4.79010         0.000020      0.000624     -0.000000
    -19.28844     -2.39578     -4.79010        -0.001266     -0.000522     -0.000000
    -17.33761     -3.08707     -1.59670        -0.000020     -0.000624      0.000000
     -0.91045     -3.15716     -1.59670         0.001266      0.000522     -0.000000
     -2.86128     -0.31060     -1.59670         0.000020     -0.000624     -0.000000
    -19.28844     -0.38069     -1.59670        -0.001266      0.000522     -0.000000
    -17.33761     -5.24233     -4.79010        -0.000020      0.000624     -0.000000
     -4.80738     -5.18787     -4.79010         0.001687     -0.001383     -0.000000
    -15.39151     -2.41140     -4.79010        -0.001687     -0.001383     -0.000000
     -4.80738     -3.14153     -1.59670         0.001687      0.001383     -0.000000
    -15.39151     -0.36506     -1.59670        -0.001687      0.001383     -0.000000
 -----------------------------------------------------------------------------------
    total drift:                                0.000000     -0.000000     -0.000000
```

Step 8:

```
point 1
DAV:  25    -0.642151298438E+03   -0.92551E-06   -0.56066E-06 15136   0.676E-03
   1 F= -.64215130E+03 E0= -.64215130E+03  d E =0.000000E+00
  in kB      -6.28189    -5.55426  -112.79195     0.00000    -0.00000     0.00000
  largest force 42.9 meV/Å
point 2
DAV:  14    -0.642157382799E+03    0.22386E-06   -0.38923E-07 10568   0.312E-03
   1 F= -.64215738E+03 E0= -.64215738E+03  d E =0.000000E+00
  in kB      -3.28509    -3.80106  -112.03987     0.00000    -0.00000     0.00000
  largest force 20.1 meV/Å
point 3
DAV:  11    -0.642158336931E+03   -0.12890E-06   -0.28693E-06 13424   0.574E-03
   1 F= -.64215834E+03 E0= -.64215834E+03  d E =0.000000E+00
  in kB      -2.81362    -2.95099  -111.72917     0.00000    -0.00000     0.00000
  largest force 8.1 meV/Å
point 4
DAV:   9    -0.642158482432E+03    0.81537E-06   -0.44112E-06 14896   0.677E-03
   1 F= -.64215848E+03 E0= -.64215848E+03  d E =0.000000E+00
  in kB      -2.97739    -3.24115  -111.76539     0.00000    -0.00000     0.00000
  largest force 3.2 meV/Å
```

The last point's cell, positions and forces are:

```
  volume of cell :      727.65
      direct lattice vectors                 reciprocal lattice vectors
     0.000000000  0.000000000 -6.578398000    -0.000000000 -0.000000000 -0.152012694
     0.000000000 -5.510261684  0.000000000    -0.000000000 -0.181479584 -0.000000000
   -20.073911735  0.000000000  0.000000000    -0.049815901 -0.000000000 -0.000000000

 POSITION                                       TOTAL-FORCE (eV/Angst)
 -----------------------------------------------------------------------------------
    -10.78086     -3.28923     -1.64460         0.000147      0.000069     -0.000000
     -9.29305     -2.22104     -4.93380        -0.000147     -0.000069      0.000000
     -6.44551     -0.48924     -1.64460         0.001039      0.002037      0.000000
    -12.21777     -0.54182     -1.64460        -0.002097      0.002413     -0.000000
    -13.62840     -5.02102     -4.93380        -0.001039     -0.002037      0.000000
     -7.85614     -4.96844     -4.93380         0.002097     -0.002413      0.000000
    -10.78086     -4.97617     -4.93380         0.000147     -0.000069     -0.000000
     -9.29305     -0.53409     -1.64460        -0.000147      0.000069     -0.000000
     -6.44551     -2.26589     -4.93380         0.001039     -0.002037      0.000000
    -12.21777     -2.21331     -4.93380        -0.002097     -0.002413      0.000000
    -13.62840     -3.24437     -1.64460        -0.001039      0.002037      0.000000
     -7.85614     -3.29695     -1.64460         0.002097      0.002413     -0.000000
     -0.90704     -5.17266     -4.93380         0.001266     -0.001693      0.000000
     -2.83609     -2.46735     -4.93380         0.000901      0.000759     -0.000000
    -19.16687     -2.41753     -4.93380        -0.001266     -0.001693      0.000000
    -17.23782     -3.04291     -1.64460        -0.000901     -0.000759     -0.000000
     -0.90704     -3.09273     -1.64460         0.001266      0.001693      0.000000
     -2.83609     -0.28778     -1.64460         0.000901     -0.000759     -0.000000
    -19.16687     -0.33760     -1.64460        -0.001266      0.001693     -0.000000
    -17.23782     -5.22248     -4.93380        -0.000901      0.000759      0.000000
     -4.76523     -5.16298     -4.93380         0.001054      0.000348     -0.000000
    -15.30869     -2.40785     -4.93380        -0.001054      0.000348      0.000000
     -4.76523     -3.10241     -1.64460         0.001054     -0.000348      0.000000
    -15.30869     -0.34728     -1.64460        -0.001054     -0.000348      0.000000
 -----------------------------------------------------------------------------------
    total drift:                                0.000000     -0.000000     -0.000000
```

Step 9:

```
point 1
DAV:  26    -0.640599241018E+03    0.46421E-08   -0.63549E-06 15184   0.611E-03
   1 F= -.64059924E+03 E0= -.64059924E+03  d E =0.000000E+00
  in kB      -5.30967    -3.13186  -123.97737     0.00000     0.00000     0.00000
  largest force 46.6 meV/Å
point 2
DAV:  12    -0.640605232171E+03    0.79679E-06   -0.11236E-06 11196   0.480E-03
   1 F= -.64060523E+03 E0= -.64060523E+03  d E =0.000000E+00
  in kB      -3.32664    -3.78783  -123.42797     0.00000     0.00000     0.00000
  largest force 24.4 meV/Å
point 3
DAV:  12    -0.640610620443E+03    0.29950E-06   -0.33476E-06 14088   0.611E-03
   1 F= -.64061062E+03 E0= -.64061062E+03  d E =0.000000E+00
  in kB      -2.47186    -3.53289  -122.87055     0.00000     0.00000     0.00000
  largest force 17.3 meV/Å
point 4
DAV:  15    -0.640607321158E+03    0.54602E-06   -0.19719E-06 11848   0.533E-03
   1 F= -.64060732E+03 E0= -.64060732E+03  d E =0.000000E+00
  in kB      -0.45310    -0.12345  -121.45992     0.00000    -0.00000     0.00000
  largest force 48.1 meV/Å
point 5
DAV:  16    -0.640613625853E+03   -0.16971E-06   -0.24686E-07 10848   0.241E-03
   1 F= -.64061363E+03 E0= -.64061363E+03  d E =0.000000E+00
  in kB      -2.59008    -3.51444  -122.41752     0.00000    -0.00000     0.00000
  largest force 21.3 meV/Å
point 6
DAV:  11    -0.640615349400E+03   -0.72291E-06   -0.22628E-06 12272   0.527E-03
   1 F= -.64061535E+03 E0= -.64061535E+03  d E =0.000000E+00
  in kB      -2.78899    -3.28654  -122.33377     0.00000    -0.00000     0.00000
  largest force 11.9 meV/Å
point 7
DAV:  10    -0.640615847987E+03   -0.10836E-05   -0.43234E-06 13688   0.594E-03
   1 F= -.64061585E+03 E0= -.64061585E+03  d E =0.000000E+00
  in kB      -3.20964    -2.97702  -122.41866     0.00000    -0.00000     0.00000
  largest force 6.8 meV/Å
point 8
DAV:   9    -0.640615911900E+03    0.23881E-06   -0.39226E-06 13104   0.671E-03
   1 F= -.64061591E+03 E0= -.64061591E+03  d E =0.000000E+00
  in kB      -3.09811    -3.23561  -122.40689     0.00000     0.00000     0.00000
  largest force 2.8 meV/Å
```

The last point's cell, positions and forces are:

```
  volume of cell :      740.10
      direct lattice vectors                 reciprocal lattice vectors
     0.000000000  0.000000000 -6.775749900    -0.000000000 -0.000000000 -0.147585140
     0.000000000 -5.442095650  0.000000000    -0.000000000 -0.183752742 -0.000000000
   -20.071011912  0.000000000  0.000000000    -0.049823098 -0.000000000 -0.000000000

 POSITION                                       TOTAL-FORCE (eV/Angst)
 -----------------------------------------------------------------------------------
    -10.77583     -3.19474     -1.69394        -0.000896      0.000073      0.000000
     -9.29518     -2.24736     -5.08181         0.000896     -0.000073      0.000000
     -6.44007     -0.40615     -1.69394        -0.001570      0.000340     -0.000000
    -12.21543     -0.45212     -1.69394         0.000057      0.000622      0.000000
    -13.63094     -5.03594     -5.08181         0.001570     -0.000340      0.000000
     -7.85558     -4.98997     -5.08181        -0.000057     -0.000622      0.000000
    -10.77583     -4.96840     -5.08181        -0.000896     -0.000073     -0.000000
     -9.29518     -0.47369     -1.69394         0.000896      0.000073      0.000000
     -6.44007     -2.31489     -5.08181        -0.001570     -0.000340     -0.000000
    -12.21543     -2.26893     -5.08181         0.000057     -0.000622     -0.000000
    -13.63094     -3.12720     -1.69394         0.001570      0.000340      0.000000
     -7.85558     -3.17317     -1.69394        -0.000057      0.000622     -0.000000
     -0.89464     -5.23829     -5.08181         0.000367     -0.002101      0.000000
     -2.82509     -2.53524     -5.08181        -0.000561      0.002722      0.000000
    -19.17638     -2.51724     -5.08181        -0.000367     -0.002101      0.000000
    -17.24593     -2.90686     -1.69394         0.000561     -0.002722     -0.000000
     -0.89464     -2.92486     -1.69394         0.000367      0.002101     -0.000000
     -2.82509     -0.18581     -1.69394        -0.000561     -0.002722      0.000000
    -19.17638     -0.20381     -1.69394        -0.000367      0.002101     -0.000000
    -17.24593     -5.25629     -5.08181         0.000561      0.002722     -0.000000
     -4.77052     -5.16335     -5.08181        -0.000031      0.000439     -0.000000
    -15.30049     -2.44230     -5.08181         0.000031      0.000439     -0.000000
     -4.77052     -2.99980     -1.69394        -0.000031     -0.000439     -0.000000
    -15.30049     -0.27875     -1.69394         0.000031     -0.000439     -0.000000
 -----------------------------------------------------------------------------------
    total drift:                                0.000000     -0.000000     -0.000000
```

Step 10:

```
point 1
DAV:  27    -0.638880679665E+03    0.86091E-06   -0.43781E-07 10712   0.242E-03
   1 F= -.63888068E+03 E0= -.63888068E+03  d E =0.000000E+00
  in kB      -8.51376    -6.71823  -133.29135     0.00000     0.00000     0.00000
  largest force 38.5 meV/Å
point 2
DAV:  13    -0.638892808198E+03   -0.49381E-06   -0.73195E-07 11008   0.414E-03
   1 F= -.63889281E+03 E0= -.63889281E+03  d E =0.000000E+00
  in kB      -3.67159    -3.24593  -132.65103     0.00000    -0.00000     0.00000
  largest force 20.5 meV/Å
point 3
DAV:  10    -0.638893560866E+03   -0.62893E-07   -0.24337E-06 12064   0.683E-03
   1 F= -.63889356E+03 E0= -.63889356E+03  d E =0.000000E+00
  in kB      -2.69893    -3.18790  -132.60501     0.00000     0.00000     0.00000
  largest force 6.6 meV/Å
point 4
DAV:  12    -0.638894153797E+03   -0.64760E-06   -0.43732E-06 15496   0.665E-03
   1 F= -.63889415E+03 E0= -.63889415E+03  d E =0.000000E+00
  in kB      -2.21282    -2.63183  -132.56118     0.00000     0.00000     0.00000
  largest force 25.9 meV/Å
point 5
DAV:  13    -0.638897524643E+03    0.52345E-06   -0.47493E-06 15224   0.739E-03
   1 F= -.63889752E+03 E0= -.63889752E+03  d E =0.000000E+00
  in kB      -1.87371    -2.54908  -132.24264     0.00000     0.00000     0.00000
  largest force 15.5 meV/Å
point 6
DAV:  14    -0.638899564578E+03   -0.80693E-06   -0.24288E-06 12624   0.455E-03
   1 F= -.63889956E+03 E0= -.63889956E+03  d E =0.000000E+00
  in kB      -1.78599    -2.17402  -131.36451     0.00000     0.00000     0.00000
  largest force 49.6 meV/Å
point 7
DAV:  15    -0.638901000755E+03   -0.67359E-06   -0.43719E-07 10968   0.280E-03
   1 F= -.63890100E+03 E0= -.63890100E+03  d E =0.000000E+00
  in kB      -2.81456    -3.18218  -131.98643     0.00000    -0.00000     0.00000
  largest force 25.0 meV/Å
point 8
DAV:  14    -0.638905134578E+03    0.73516E-06   -0.81321E-07 11088   0.478E-03
   1 F= -.63890513E+03 E0= -.63890513E+03  d E =0.000000E+00
  in kB      -3.82858    -4.20241  -131.70532     0.00000     0.00000     0.00000
  largest force 30.6 meV/Å
point 9
DAV:  14    -0.638905933028E+03    0.11645E-05   -0.27259E-06 11944   0.556E-03
   1 F= -.63890593E+03 E0= -.63890593E+03  d E =0.000000E+00
  in kB      -4.50320    -3.80791  -131.67802     0.00000     0.00000     0.00000
  largest force 31.8 meV/Å
point 10
DAV:  14    -0.638906689594E+03    0.56120E-06   -0.72958E-07 11032   0.448E-03
   1 F= -.63890669E+03 E0= -.63890669E+03  d E =0.000000E+00
  in kB      -3.50512    -3.49827  -131.68329     0.00000    -0.00000     0.00000
  largest force 16.4 meV/Å
point 11
DAV:  33    -0.638906689184E+03   -0.11714E-06   -0.86411E-07 10005   0.339E-03
   1 F= -.63890669E+03 E0= -.63890669E+03  d E =0.000000E+00
  in kB      -3.52840    -3.52662  -131.80341     0.00000     0.00000     0.00000
  largest force 15.6 meV/Å
point 12
DAV:  11    -0.638907073756E+03   -0.17737E-06   -0.23407E-06 11811   0.855E-03
   1 F= -.63890707E+03 E0= -.63890707E+03  d E =0.000000E+00
  in kB      -2.97536    -3.40632  -131.64881     0.00000    -0.00000     0.00000
  largest force 6.9 meV/Å
```

The last point's cell, positions and forces are:

```
  volume of cell :      754.88
      direct lattice vectors                 reciprocal lattice vectors
     0.000000000  0.000000000 -6.979022400    -0.000000000 -0.000000000 -0.143286544
     0.000000000 -5.389195583  0.000000000    -0.000000000 -0.185556450 -0.000000000
   -20.070536738  0.000000000  0.000000000    -0.049824278 -0.000000000 -0.000000000

 POSITION                                       TOTAL-FORCE (eV/Angst)
 -----------------------------------------------------------------------------------
    -10.77548     -2.93942     -1.74476         0.003721      0.004480      0.000000
     -9.29506     -2.44978     -5.23427        -0.003721     -0.004480     -0.000000
     -6.42724     -0.20135     -1.74476         0.000511     -0.003755     -0.000000
    -12.22103     -0.21532     -1.74476         0.001234      0.002013     -0.000000
    -13.64330     -5.18784     -5.23427        -0.000511      0.003755      0.000000
     -7.84950     -5.17388     -5.23427        -0.001234     -0.002013      0.000000
    -10.77548     -5.14437     -5.23427         0.003721     -0.004480     -0.000000
     -9.29506     -0.24482     -1.74476        -0.003721      0.004480     -0.000000
     -6.42724     -2.49325     -5.23427         0.000511      0.003755     -0.000000
    -12.22103     -2.47928     -5.23427         0.001234     -0.002013     -0.000000
    -13.64330     -2.89595     -1.74476        -0.000511     -0.003755     -0.000000
     -7.84950     -2.90991     -1.74476        -0.001234      0.002013      0.000000
     -0.90062     -5.30668     -5.23427        -0.004152     -0.005574      0.000000
     -2.82530     -2.61153     -5.23427        -0.000999      0.004557     -0.000000
    -19.16992     -2.61209     -5.23427         0.004152     -0.005574     -0.000000
    -17.24523     -2.77767     -1.74476         0.000999     -0.004557      0.000000
     -0.90062     -2.77711     -1.74476        -0.004152      0.005574      0.000000
     -2.82530     -0.08307     -1.74476        -0.000999     -0.004557      0.000000
    -19.16992     -0.08251     -1.74476         0.004152      0.005574      0.000000
    -17.24523     -5.30612     -5.23427         0.000999      0.004557      0.000000
     -4.76997     -5.25040     -5.23427        -0.000425      0.000173      0.000000
    -15.30056     -2.55580     -5.23427         0.000425      0.000173      0.000000
     -4.76997     -2.83340     -1.74476        -0.000425     -0.000173     -0.000000
    -15.30056     -0.13880     -1.74476         0.000425     -0.000173     -0.000000
 -----------------------------------------------------------------------------------
    total drift:                               -0.000000     -0.000000     -0.000000
```

Step 11:

```
point 1
DAV:  27    -0.637025031569E+03    0.51368E-06   -0.13791E-06 11120   0.397E-03
   1 F= -.63702503E+03 E0= -.63702503E+03  d E =0.000000E+00
  in kB      -7.08932    -5.39104  -139.95760     0.00000     0.00000     0.00000
  largest force 48.7 meV/Å
point 2
DAV:  12    -0.637032894865E+03    0.11759E-05   -0.50274E-06 16504   0.779E-03
   1 F= -.63703289E+03 E0= -.63703289E+03  d E =0.000000E+00
  in kB      -3.44092    -3.97738  -139.64408     0.00000     0.00000     0.00000
  largest force 19.1 meV/Å
point 3
DAV:  13    -0.637034364843E+03   -0.37868E-07   -0.20856E-07 10584   0.220E-03
   1 F= -.63703436E+03 E0= -.63703436E+03  d E =0.000000E+00
  in kB      -2.09300    -2.65835  -139.78099     0.00000     0.00000     0.00000
  largest force 14.7 meV/Å
point 4
DAV:  10    -0.637035087443E+03   -0.63278E-06   -0.52014E-06 14072   0.925E-03
   1 F= -.63703509E+03 E0= -.63703509E+03  d E =0.000000E+00
  in kB      -2.68767    -2.90574  -139.71688     0.00000    -0.00000     0.00000
  largest force 7.3 meV/Å
point 5
DAV:  10    -0.637035433799E+03   -0.42229E-06   -0.20742E-06 11872   0.625E-03
   1 F= -.63703543E+03 E0= -.63703543E+03  d E =0.000000E+00
  in kB      -3.05453    -3.30292  -139.68569     0.00000     0.00000     0.00000
  largest force 6.1 meV/Å
point 6
DAV:  14    -0.637032894838E+03    0.11243E-06   -0.73356E-07 10976   0.444E-03
   1 F= -.63703289E+03 E0= -.63703289E+03  d E =0.000000E+00
  in kB      -4.29588    -4.35005  -139.45092     0.00000    -0.00000     0.00000
  largest force 56.0 meV/Å
point 7
DAV:  13    -0.637036195509E+03    0.12538E-06   -0.14842E-06 11328   0.565E-03
   1 F= -.63703620E+03 E0= -.63703620E+03  d E =0.000000E+00
  in kB      -3.16400    -3.53448  -139.60857     0.00000     0.00000     0.00000
  largest force 10.3 meV/Å
point 8
DAV:  13    -0.637036598835E+03   -0.51765E-06   -0.11565E-06 10804   0.493E-03
   1 F= -.63703660E+03 E0= -.63703660E+03  d E =0.000000E+00
  in kB      -3.24508    -3.39512  -139.53749     0.00000    -0.00000     0.00000
  largest force 21.6 meV/Å
point 9
DAV:  10    -0.637036886882E+03    0.38413E-07   -0.51014E-07 10096   0.358E-03
   1 F= -.63703689E+03 E0= -.63703689E+03  d E =0.000000E+00
  in kB      -3.03396    -3.23874  -139.55634     0.00000     0.00000     0.00000
  largest force 9.7 meV/Å
```

The last point's cell, positions and forces are:

```
  volume of cell :      772.79
      direct lattice vectors                 reciprocal lattice vectors
     0.000000000  0.000000000 -7.188393100    -0.000000000 -0.000000000 -0.139113149
     0.000000000 -5.375569001  0.000000000    -0.000000000 -0.186026819 -0.000000000
   -19.998959809  0.000000000  0.000000000    -0.050002601 -0.000000000 -0.000000000

 POSITION                                       TOTAL-FORCE (eV/Angst)
 -----------------------------------------------------------------------------------
    -10.73641     -2.83610     -1.79710        -0.000284      0.009738     -0.000000
     -9.26255     -2.53947     -5.39129         0.000284     -0.009738     -0.000000
     -6.38853     -0.11993     -1.79710        -0.003226     -0.003508      0.000000
    -12.17242     -0.12666     -1.79710        -0.000550     -0.006631      0.000000
    -13.61043     -5.25564     -5.39129         0.003226      0.003508     -0.000000
     -7.82654     -5.24891     -5.39129         0.000550      0.006631     -0.000000
    -10.73641     -5.22725     -5.39129        -0.000284     -0.009738     -0.000000
     -9.26255     -0.14831     -1.79710         0.000284      0.009738     -0.000000
     -6.38853     -2.56785     -5.39129        -0.003226      0.003508     -0.000000
    -12.17242     -2.56113     -5.39129        -0.000550      0.006631      0.000000
    -13.61043     -2.80772     -1.79710         0.003226     -0.003508      0.000000
     -7.82654     -2.81444     -1.79710         0.000550     -0.006631      0.000000
     -0.90118     -5.32583     -5.39129        -0.000298      0.001120      0.000000
     -2.82464     -2.63221     -5.39129         0.000008     -0.003125     -0.000000
    -19.09778     -2.63805     -5.39129         0.000298      0.001120     -0.000000
    -17.17432     -2.74336     -1.79710        -0.000008      0.003125      0.000000
     -0.90118     -2.73752     -1.79710        -0.000298     -0.001120     -0.000000
     -2.82464     -0.05558     -1.79710         0.000008      0.003125     -0.000000
    -19.09778     -0.04974     -1.79710         0.000298     -0.001120     -0.000000
    -17.17432     -5.31999     -5.39129        -0.000008     -0.003125     -0.000000
     -4.75282     -5.28652     -5.39129         0.000122      0.000377      0.000000
    -15.24614     -2.59873     -5.39129        -0.000122      0.000377      0.000000
     -4.75282     -2.77683     -1.79710         0.000122     -0.000377      0.000000
    -15.24614     -0.08905     -1.79710        -0.000122     -0.000377      0.000000
 -----------------------------------------------------------------------------------
    total drift:                                0.000000     -0.000000     -0.000000
```

Step 12:

```
point 1
DAV:  26    -0.635020026878E+03   -0.69479E-06   -0.52681E-07 10640   0.350E-03
   1 F= -.63502003E+03 E0= -.63502003E+03  d E =0.000000E+00
  in kB      -6.70396    -4.33422  -144.56029     0.00000     0.00000     0.00000
  largest force 43.6 meV/Å
point 2
DAV:  12    -0.635024662273E+03    0.81785E-07   -0.21165E-06 12440   0.544E-03
   1 F= -.63502466E+03 E0= -.63502466E+03  d E =0.000000E+00
  in kB      -2.34966    -4.00020  -144.19647     0.00000     0.00000     0.00000
  largest force 14.8 meV/Å
point 3
DAV:  10    -0.635026025080E+03   -0.10744E-05   -0.46572E-06 14460   0.701E-03
   1 F= -.63502603E+03 E0= -.63502603E+03  d E =0.000000E+00
  in kB      -2.58647    -2.67439  -144.36370     0.00000    -0.00000     0.00000
  largest force 7.2 meV/Å
point 4
DAV:  10    -0.635026192283E+03   -0.41948E-06   -0.11728E-06 11072   0.506E-03
   1 F= -.63502619E+03 E0= -.63502619E+03  d E =0.000000E+00
  in kB      -2.86078    -3.01336  -144.37879     0.00000     0.00000     0.00000
  largest force 5.5 meV/Å
```

The last point's cell, positions and forces are:

```
  volume of cell :      792.37
      direct lattice vectors                 reciprocal lattice vectors
     0.000000000  0.000000000 -7.404044900    -0.000000000 -0.000000000 -0.135061310
     0.000000000 -5.377438170  0.000000000    -0.000000000 -0.185962157 -0.000000000
   -19.901353797  0.000000000  0.000000000    -0.050247838 -0.000000000 -0.000000000

 POSITION                                       TOTAL-FORCE (eV/Angst)
 -----------------------------------------------------------------------------------
    -10.68496     -2.81776     -1.85101         0.001906     -0.000192      0.000000
     -9.21640     -2.55968     -5.55303        -0.001906      0.000192      0.000000
     -6.35118     -0.10719     -1.85101         0.003223      0.002235      0.000000
    -12.11099     -0.11815     -1.85101         0.003472     -0.000974      0.000000
    -13.55017     -5.27025     -5.55303        -0.003223     -0.002235     -0.000000
     -7.79036     -5.25929     -5.55303        -0.003472      0.000974     -0.000000
    -10.68496     -5.24840     -5.55303         0.001906      0.000192      0.000000
     -9.21640     -0.12904     -1.85101        -0.001906     -0.000192      0.000000
     -6.35118     -2.58153     -5.55303         0.003223     -0.002235      0.000000
    -12.11099     -2.57057     -5.55303         0.003472      0.000974     -0.000000
    -13.55017     -2.79590     -1.85101        -0.003223      0.002235      0.000000
     -7.79036     -2.80687     -1.85101        -0.003472     -0.000974      0.000000
     -0.90068     -5.32307     -5.55303        -0.005318      0.001310     -0.000000
     -2.81256     -2.62974     -5.55303         0.000312     -0.000160     -0.000000
    -19.00067     -2.63435     -5.55303         0.005318      0.001310     -0.000000
    -17.08879     -2.74769     -1.85101        -0.000312      0.000160     -0.000000
     -0.90068     -2.74309     -1.85101        -0.005318     -0.001310      0.000000
     -2.81256     -0.05898     -1.85101         0.000312      0.000160     -0.000000
    -19.00067     -0.05437     -1.85101         0.005318     -0.001310     -0.000000
    -17.08879     -5.31846     -5.55303        -0.000312     -0.000160     -0.000000
     -4.71981     -5.29479     -5.55303         0.000822      0.000712     -0.000000
    -15.18154     -2.60607     -5.55303        -0.000822      0.000712     -0.000000
     -4.71981     -2.77137     -1.85101         0.000822     -0.000712     -0.000000
    -15.18154     -0.08265     -1.85101        -0.000822     -0.000712     -0.000000
 -----------------------------------------------------------------------------------
    total drift:                               -0.000000      0.000000     -0.000000
```

The table follows the longest of each kind of bond that the unstrained crystal has, which are the contacts within 1.2 times an atom's nearest distance and under 1 Å longer than the sum of the covalent radii. Together, the steps are:

| strain (%) | stress (GPa) | energy (meV/atom) | volume (Å³/atom) | space group | longest Nd–Nd (Å) | longest Nd–Tb (Å) | longest Tb–Tb (Å) | longest Tb–Zr (Å) | longest Zr–Zr (Å) |
| --- | --- | --- | --- | --- | --- | --- | --- | --- | --- |
| 0.00 | 0.002 | 0.00 | 28.775 | Pbcm | 3.817 | 3.819 | 3.566 | 3.586 | 3.247 |
| 3.00 | 1.794 | 4.87 | 29.026 | Pbcm | 3.871 | 3.783 | 3.588 | 3.536 | 3.278 |
| 6.09 | 3.488 | 19.14 | 29.271 | Pbcm | 3.927 | 3.740 | 3.614 | 3.486 | 3.335 |
| 9.27 | 5.162 | 42.59 | 29.485 | Pbcm | 3.990 | 3.692 | 3.641 | 3.432 | 3.398 |
| 12.55 | 6.389 | 74.46 | 29.665 | Pbcm | 4.024 | 3.715 | 3.690 | 3.487 | 3.474 |
| 15.93 | 7.501 | 112.67 | 29.892 | Pbcm | 4.066 | 3.757 | 3.753 | 3.548 | 3.561 |
| 19.41 | 8.752 | 157.72 | 30.160 | Pbcm | 4.104 | 3.820 | 3.880 | 3.602 | 3.740 |
| 22.99 | 9.526 | 213.38 | 29.848 | Pbcm | 4.766 | 3.800 | 3.793 | 3.716 | 3.692 |
| 26.68 | 10.863 | 269.98 | 30.319 | Pbcm | 4.752 | 3.866 | 3.881 | 3.787 | 3.765 |
| 30.48 | 11.933 | 334.25 | 30.838 | Pbcm | 4.612 | 3.934 | 4.020 | 3.839 | 3.889 |
| 34.39 | 12.863 | 405.45 | 31.453 | Pbcm | 4.512 | 4.001 | 4.245 | 3.878 | 4.175 |
| 38.42 | 13.661 | 483.38 | 32.200 | Pbcm | 4.555 | 4.081 | 4.384 | 3.954 | 4.349 |
| 42.58 | 14.150 | 567.16 | 33.015 | Pbcm | 4.646 | 4.167 | 4.480 | 4.050 | 4.453 |

In the relaxed steps the other five stresses stay within 0.021 GPa of the unstrained cell's. The first step's rise in stress over its strain is 59.8 GPa, where the elastic tensor, calculated separately, gives 64.7 for a very small one. The work of a step is the mean of stress times volume at its two ends, times its logarithmic strain, summed over the components. Up to step 12 that comes to 561.3 meV per atom, against a rise in energy of 567.2.

The stress was at its highest in the last relaxed step, and the steps ended there, so that stress, 14.15 GPa at a strain of 42.6%, is only a lower bound on this path's strength. By the last relaxed step a new bond has formed, Nd–Nd, from 4.96 Å at rest to 3.71, so the structure is rearranging and not only stretching. A contact that was no bond at rest counts as a new one once it comes from beyond 1.25 to within 1.15 times its atom's nearest distance at rest, or from beyond 1.5 to within 1.2, if it is then under 1 Å longer than the sum of the covalent radii.

### The pull along [0 1 0]

In Cartesian axes the pull is along (0.00, 1.00, 0.00). Each step adds a strain of 3% to the last cell. At step 5 the stress fell when the relaxation started from the guess, so that run is set aside, and from that step on the listings are of runs without one.

Step 1:

```
point 1
DAV:  46    -0.648506850581E+03   -0.93357E-06   -0.24839E-06 12360   0.478E-03
   1 F= -.64850685E+03 E0= -.64850685E+03  d E =0.000000E+00
  in kB      -3.17360   -21.78250    -2.86045     0.00000     0.00000     0.00000
  largest force 62.5 meV/Å
point 2
DAV:  13    -0.648511053740E+03    0.41542E-06   -0.11640E-06 11376   0.525E-03
   1 F= -.64851105E+03 E0= -.64851105E+03  d E =0.000000E+00
  in kB      -3.35145   -22.70153    -3.31679     0.00000     0.00000     0.00000
  largest force 44.2 meV/Å
point 3
DAV:  11    -0.648512587298E+03   -0.97958E-06   -0.49177E-06 15112   0.814E-03
   1 F= -.64851259E+03 E0= -.64851259E+03  d E =0.000000E+00
  in kB      -3.27861   -21.80663    -3.34844     0.00000    -0.00000     0.00000
  largest force 9.1 meV/Å
```

The last point's cell, positions and forces are:

```
  volume of cell :      695.62
      direct lattice vectors                 reciprocal lattice vectors
     0.000000000  0.000000000 -5.170870256    -0.000000000 -0.000000000 -0.193391045
     0.000000000 -5.676647000  0.000000000    -0.000000000 -0.176160328 -0.000000000
   -23.698119919  0.000000000  0.000000000    -0.042197440 -0.000000000 -0.000000000

 POSITION                                       TOTAL-FORCE (eV/Angst)
 -----------------------------------------------------------------------------------
    -12.65264     -3.30668     -1.29272        -0.000651      0.003786      0.000000
    -11.04548     -2.36997     -3.87815         0.000651     -0.003786     -0.000000
     -7.92880     -0.47780     -1.29272         0.004927      0.007690     -0.000000
    -14.27291     -0.48843     -1.29272         0.004042     -0.000150     -0.000000
    -15.76932     -5.19885     -3.87815        -0.004927     -0.007690      0.000000
     -9.42521     -5.18822     -3.87815        -0.004042      0.000150     -0.000000
    -12.65264     -5.20829     -3.87815        -0.000651     -0.003786     -0.000000
    -11.04548     -0.46835     -1.29272         0.000651      0.003786      0.000000
     -7.92880     -2.36053     -3.87815         0.004927     -0.007690      0.000000
    -14.27291     -2.34989     -3.87815         0.004042      0.000150     -0.000000
    -15.76932     -3.31612     -1.29272        -0.004927      0.007690     -0.000000
     -9.42521     -3.32676     -1.29272        -0.004042     -0.000150      0.000000
     -1.23381     -0.02893     -3.87815        -0.001876      0.000467     -0.000000
     -3.63844     -2.79596     -3.87815        -0.001002      0.004300     -0.000000
    -22.46431     -2.86725     -3.87815         0.001876      0.000467     -0.000000
    -20.05968     -2.88069     -1.29272         0.001002     -0.004300     -0.000000
     -1.23381     -2.80939     -1.29272        -0.001876     -0.000467     -0.000000
     -3.63844     -0.04236     -1.29272        -0.001002     -0.004300     -0.000000
    -22.46431     -5.64772     -1.29272         0.001876     -0.000467     -0.000000
    -20.05968     -5.63428     -3.87815         0.001002      0.004300     -0.000000
     -6.05916     -5.46272     -3.87815        -0.000276      0.000449     -0.000000
    -17.63896     -2.62440     -3.87815         0.000276      0.000449     -0.000000
     -6.05916     -3.05225     -1.29272        -0.000276     -0.000449     -0.000000
    -17.63896     -0.21392     -1.29272         0.000276     -0.000449     -0.000000
 -----------------------------------------------------------------------------------
    total drift:                                0.000000     -0.000000     -0.000000
```

Step 2:

```
point 1
DAV:  28    -0.648193764340E+03   -0.47066E-05   -0.63701E-05 17568   0.216E-02
   1 F= -.64819376E+03 E0= -.64819376E+03  d E =0.000000E+00
  in kB      -3.47647   -34.72190    -3.72909     0.00000    -0.00000     0.00000
  largest force 98.8 meV/Å
point 2
DAV:  28    -0.648193774733E+03   -0.59816E-07   -0.99162E-07 11270   0.354E-03
   1 F= -.64819377E+03 E0= -.64819377E+03  d E =0.000000E+00
  in kB      -3.85617   -35.06858    -4.00391     0.00000     0.00000     0.00000
  largest force 96.0 meV/Å
point 3
DAV:  13    -0.648208709101E+03    0.46385E-06   -0.93035E-07 12170   0.458E-03
   1 F= -.64820871E+03 E0= -.64820871E+03  d E =0.000000E+00
  in kB      -3.26502   -33.54933    -3.27526     0.00000     0.00000     0.00000
  largest force 25.1 meV/Å
point 4
DAV:  12    -0.648208977390E+03    0.11019E-05   -0.32952E-06 11450   0.450E-03
   1 F= -.64820898E+03 E0= -.64820898E+03  d E =0.000000E+00
  in kB      -2.99354   -32.86427    -3.21020     0.00000     0.00000     0.00000
  largest force 9.2 meV/Å
point 5
DAV:  11    -0.648209219759E+03   -0.50202E-06   -0.55763E-06 11550   0.409E-03
   1 F= -.64820922E+03 E0= -.64820922E+03  d E =0.000000E+00
  in kB      -3.39134   -33.40319    -3.30509     0.00000     0.00000     0.00000
  largest force 4.1 meV/Å
```

The last point's cell, positions and forces are:

```
  volume of cell :      696.97
      direct lattice vectors                 reciprocal lattice vectors
     0.000000000  0.000000000 -5.159693618    -0.000000000 -0.000000000 -0.193809957
     0.000000000 -5.846946400  0.000000000    -0.000000000 -0.171029445 -0.000000000
   -23.102710050  0.000000000  0.000000000    -0.043284965 -0.000000000 -0.000000000

 POSITION                                       TOTAL-FORCE (eV/Angst)
 -----------------------------------------------------------------------------------
    -12.35184     -3.44006     -1.28992        -0.000208      0.001048     -0.000000
    -10.75087     -2.40688     -3.86977         0.000208     -0.001048     -0.000000
     -7.64838     -0.54773     -1.28992        -0.001018     -0.003489     -0.000000
    -13.94884     -0.53607     -1.28992        -0.000341      0.000848     -0.000000
    -15.45433     -5.29922     -3.86977         0.001018      0.003489     -0.000000
     -9.15387     -5.31087     -3.86977         0.000341     -0.000848      0.000000
    -12.35184     -5.33036     -3.86977        -0.000208     -0.001048      0.000000
    -10.75087     -0.51659     -1.28992         0.000208      0.001048     -0.000000
     -7.64838     -2.37575     -3.86977        -0.001018      0.003489      0.000000
    -13.94884     -2.38740     -3.86977        -0.000341     -0.000848      0.000000
    -15.45433     -3.47120     -1.28992         0.001018     -0.003489      0.000000
     -9.15387     -3.45955     -1.28992         0.000341      0.000848     -0.000000
     -1.20353     -0.02356     -3.86977         0.001214      0.001238     -0.000000
     -3.60185     -2.82164     -3.86977         0.002803      0.002990     -0.000000
    -21.89918     -2.94703     -3.86977        -0.001214      0.001238     -0.000000
    -19.50086     -3.02530     -1.28992        -0.002803     -0.002990     -0.000000
     -1.20353     -2.89992     -1.28992         0.001214     -0.001238     -0.000000
     -3.60185     -0.10183     -1.28992         0.002803     -0.002990     -0.000000
    -21.89918     -5.82339     -1.28992        -0.001214     -0.001238     -0.000000
    -19.50086     -5.74512     -3.86977        -0.002803      0.002990     -0.000000
     -5.87894     -5.52020     -3.86977        -0.000785      0.002838     -0.000000
    -17.22377     -2.59673     -3.86977         0.000785      0.002838     -0.000000
     -5.87894     -3.25022     -1.28992        -0.000785     -0.002838     -0.000000
    -17.22377     -0.32675     -1.28992         0.000785     -0.002838     -0.000000
 -----------------------------------------------------------------------------------
    total drift:                               -0.000000     -0.000000     -0.000000
```

Step 3:

```
point 1
DAV:  18    -0.647697688042E+03   -0.57951E-06   -0.99339E-06 16768   0.780E-03
   1 F= -.64769769E+03 E0= -.64769769E+03  d E =0.000000E+00
  in kB      -0.54358   -47.96191    -3.91541     0.00000     0.00000     0.00000
  largest force 70.0 meV/Å
point 2
DAV:  13    -0.647703938448E+03   -0.41273E-06   -0.14235E-06 11336   0.461E-03
   1 F= -.64770394E+03 E0= -.64770394E+03  d E =0.000000E+00
  in kB      -3.81951   -48.92591    -3.24642     0.00000     0.00000     0.00000
  largest force 34.4 meV/Å
point 3
DAV:  11    -0.647706158582E+03    0.14496E-06   -0.15891E-06 11632   0.578E-03
   1 F= -.64770616E+03 E0= -.64770616E+03  d E =0.000000E+00
  in kB      -3.51950   -48.77150    -3.19343     0.00000     0.00000     0.00000
  largest force 10.4 meV/Å
point 4
DAV:  10    -0.647706385213E+03    0.10945E-05   -0.21969E-06 12012   0.603E-03
   1 F= -.64770639E+03 E0= -.64770639E+03  d E =0.000000E+00
  in kB      -3.03724   -48.49593    -3.35630     0.00000     0.00000     0.00000
  largest force 4.9 meV/Å
```

The last point's cell, positions and forces are:

```
  volume of cell :      700.36
      direct lattice vectors                 reciprocal lattice vectors
     0.000000000  0.000000000 -5.134724830    -0.000000000 -0.000000000 -0.194752403
     0.000000000 -6.022354800  0.000000000    -0.000000000 -0.166048005 -0.000000000
   -22.648329617  0.000000000  0.000000000    -0.044153367 -0.000000000 -0.000000000

 POSITION                                       TOTAL-FORCE (eV/Angst)
 -----------------------------------------------------------------------------------
    -12.11895     -3.56644     -1.28368         0.002209      0.002261      0.000000
    -10.52938     -2.45591     -3.85104        -0.002209     -0.002261     -0.000000
     -7.43972     -0.60295     -1.28368        -0.002057      0.003274      0.000000
    -13.70268     -0.57225     -1.28368         0.000544     -0.003269      0.000000
    -15.20861     -5.41940     -3.85104         0.002057     -0.003274      0.000000
     -8.94565     -5.45010     -3.85104        -0.000544      0.003269     -0.000000
    -12.11895     -5.46709     -3.85104         0.002209     -0.002261      0.000000
    -10.52938     -0.55527     -1.28368        -0.002209      0.002261     -0.000000
     -7.43972     -2.40823     -3.85104        -0.002057     -0.003274      0.000000
    -13.70268     -2.43893     -3.85104         0.000544      0.003269     -0.000000
    -15.20861     -3.61413     -1.28368         0.002057      0.003274      0.000000
     -8.94565     -3.58343     -1.28368        -0.000544     -0.003269     -0.000000
     -1.19871     -6.01362     -3.85104        -0.000712     -0.002706      0.000000
     -3.54378     -2.79340     -3.85104         0.003014      0.003808     -0.000000
    -21.44962     -3.00244     -3.85104         0.000712     -0.002706      0.000000
    -19.10455     -3.22895     -1.28368        -0.003014     -0.003808     -0.000000
     -1.19871     -3.01992     -1.28368        -0.000712      0.002706     -0.000000
     -3.54378     -0.21777     -1.28368         0.003014     -0.003808     -0.000000
    -21.44962     -0.00874     -1.28368         0.000712      0.002706     -0.000000
    -19.10455     -5.80458     -3.85104        -0.003014      0.003808     -0.000000
     -5.71411     -5.62980     -3.85104         0.000915      0.000129     -0.000000
    -16.93422     -2.61862     -3.85104        -0.000915      0.000129     -0.000000
     -5.71411     -3.40373     -1.28368         0.000915     -0.000129     -0.000000
    -16.93422     -0.39256     -1.28368        -0.000915     -0.000129      0.000000
 -----------------------------------------------------------------------------------
    total drift:                               -0.000000     -0.000000     -0.000000
```

Step 4:

```
point 1
DAV:  88    -0.646996596283E+03    0.89955E-06   -0.32387E-06 12648   0.608E-03
   1 F= -.64699660E+03 E0= -.64699660E+03  d E =0.000000E+00
  in kB       0.77763   -60.19453    -4.27281     0.00000     0.00000     0.00000
  largest force 84.5 meV/Å
point 2
DAV:  81    -0.646996601397E+03    0.98534E-06   -0.52415E-06 12808   0.666E-03
   1 F= -.64699660E+03 E0= -.64699660E+03  d E =0.000000E+00
  in kB       0.73639   -60.14512    -4.11050     0.00000     0.00000     0.00000
  largest force 83.4 meV/Å
point 3
DAV:  14    -0.647021506833E+03    0.52366E-06   -0.69431E-07 10952   0.419E-03
   1 F= -.64702151E+03 E0= -.64702151E+03  d E =0.000000E+00
  in kB      -4.09635   -63.51695    -3.26703     0.00000     0.00000     0.00000
  largest force 55.4 meV/Å
point 4
DAV:  13    -0.647029641278E+03   -0.58017E-06   -0.36350E-07 10624   0.278E-03
   1 F= -.64702964E+03 E0= -.64702964E+03  d E =0.000000E+00
  in kB      -4.53544   -63.46601    -3.22005     0.00000    -0.00000     0.00000
  largest force 22.2 meV/Å
point 5
DAV:  11    -0.647031563438E+03   -0.20998E-06   -0.35082E-06 13328   0.645E-03
   1 F= -.64703156E+03 E0= -.64703156E+03  d E =0.000000E+00
  in kB      -3.14318   -63.55539    -2.95412     0.00000    -0.00000     0.00000
  largest force 16.0 meV/Å
point 6
DAV:  10    -0.647031842361E+03   -0.10212E-05   -0.41483E-06 14276   0.624E-03
   1 F= -.64703184E+03 E0= -.64703184E+03  d E =0.000000E+00
  in kB      -3.00784   -63.60660    -3.23364     0.00000     0.00000     0.00000
  largest force 4.5 meV/Å
```

The last point's cell, positions and forces are:

```
  volume of cell :      704.58
      direct lattice vectors                 reciprocal lattice vectors
     0.000000000  0.000000000 -5.106474094    -0.000000000 -0.000000000 -0.195829839
     0.000000000 -6.203025400  0.000000000    -0.000000000 -0.161211656 -0.000000000
   -22.243737136  0.000000000  0.000000000    -0.044956474 -0.000000000 -0.000000000

 POSITION                                       TOTAL-FORCE (eV/Angst)
 -----------------------------------------------------------------------------------
    -11.91226     -3.68444     -1.27662        -0.001801      0.001098      0.000000
    -10.33148     -2.51859     -3.82986         0.001801     -0.001098      0.000000
     -7.26558     -0.64801     -1.27662        -0.003010      0.003347      0.000000
    -13.48318     -0.60638     -1.27662         0.002450     -0.002750      0.000000
    -14.97816     -5.55502     -3.82986         0.003010     -0.003347     -0.000000
     -8.76056     -5.59664     -3.82986        -0.002450      0.002750     -0.000000
    -11.91226     -5.62010     -3.82986        -0.001801     -0.001098     -0.000000
    -10.33148     -0.58293     -1.27662         0.001801      0.001098      0.000000
     -7.26558     -2.45350     -3.82986        -0.003010     -0.003347     -0.000000
    -13.48318     -2.49513     -3.82986         0.002450      0.002750      0.000000
    -14.97816     -3.74952     -1.27662         0.003010      0.003347     -0.000000
     -8.76056     -3.70789     -1.27662        -0.002450     -0.002750     -0.000000
     -1.19394     -6.12197     -3.82986         0.000402     -0.001392      0.000000
     -3.46280     -2.77820     -3.82986         0.001087      0.000886      0.000000
    -21.04980     -3.02045     -3.82986        -0.000402     -0.001392      0.000000
    -18.78094     -3.42483     -1.27662        -0.001087     -0.000886      0.000000
     -1.19394     -3.18257     -1.27662         0.000402      0.001392     -0.000000
     -3.46280     -0.32332     -1.27662         0.001087     -0.000886      0.000000
    -21.04980     -0.08106     -1.27662        -0.000402      0.001392      0.000000
    -18.78094     -5.87971     -3.82986        -0.001087      0.000886     -0.000000
     -5.54531     -5.77133     -3.82986         0.001141      0.000679     -0.000000
    -16.69843     -2.66981     -3.82986        -0.001141      0.000679     -0.000000
     -5.54531     -3.53321     -1.27662         0.001141     -0.000679     -0.000000
    -16.69843     -0.43170     -1.27662        -0.001141     -0.000679      0.000000
 -----------------------------------------------------------------------------------
    total drift:                               -0.000000     -0.000000     -0.000000
```

Step 5:

```
point 1
DAV:  81    -0.646088925470E+03    0.47103E-06   -0.58564E-07 11032   0.331E-03
   1 F= -.64608893E+03 E0= -.64608893E+03  d E =0.000000E+00
  in kB     -12.86009   -84.63339   -15.16958     0.00000     0.00000     0.00000
  largest force 92.4 meV/Å
point 2
DAV:  84    -0.646088932650E+03   -0.23728E-06   -0.44568E-07 10792   0.282E-03
   1 F= -.64608893E+03 E0= -.64608893E+03  d E =0.000000E+00
  in kB     -12.86665   -84.52685   -15.10830     0.00000     0.00000     0.00000
  largest force 91.9 meV/Å
point 3
DAV:  14    -0.646155353870E+03    0.10006E-05   -0.10440E-06 10980   0.432E-03
   1 F= -.64615535E+03 E0= -.64615535E+03  d E =0.000000E+00
  in kB      -3.87326   -74.16219    -3.46671     0.00000    -0.00000     0.00000
  largest force 41.4 meV/Å
point 4
DAV:  12    -0.646160679025E+03    0.31200E-06   -0.81993E-06 15672   0.996E-03
   1 F= -.64616068E+03 E0= -.64616068E+03  d E =0.000000E+00
  in kB      -2.44509   -71.69896    -0.20043     0.00000    -0.00000     0.00000
  largest force 52.4 meV/Å
point 5
DAV:  12    -0.646172376756E+03    0.34369E-06   -0.52562E-06 14624   0.836E-03
   1 F= -.64617238E+03 E0= -.64617238E+03  d E =0.000000E+00
  in kB      -3.28496   -71.33774    -2.21784     0.00000     0.00000     0.00000
  largest force 33.0 meV/Å
point 6
DAV:  96    -0.646172364793E+03   -0.15272E-06   -0.25649E-06 12784   0.562E-03
   1 F= -.64617236E+03 E0= -.64617236E+03  d E =0.000000E+00
  in kB      -3.29092   -71.38905    -2.29231     0.00000     0.00000     0.00000
  largest force 32.5 meV/Å
point 7
DAV:  99    -0.646172375431E+03   -0.23090E-06   -0.20338E-06 11740   0.510E-03
   1 F= -.64617238E+03 E0= -.64617238E+03  d E =0.000000E+00
  in kB      -3.51972   -71.50535    -2.45006     0.00000    -0.00000     0.00000
  largest force 32.4 meV/Å
point 8
DAV:  12    -0.646180297537E+03    0.96865E-07   -0.11405E-05 17420   0.121E-02
   1 F= -.64618030E+03 E0= -.64618030E+03  d E =0.000000E+00
  in kB      -2.99295   -70.01075    -2.69978     0.00000    -0.00000     0.00000
  largest force 36.2 meV/Å
point 9
DAV:  13    -0.646198069846E+03   -0.27304E-06   -0.10568E-05 17580   0.111E-02
   1 F= -.64619807E+03 E0= -.64619807E+03  d E =0.000000E+00
  in kB      -5.13768   -66.07042    -2.61103     0.00000     0.00000     0.00000
  largest force 96.2 meV/Å
point 10
DAV:  13    -0.646246181252E+03    0.90479E-06   -0.33905E-06 14160   0.681E-03
   1 F= -.64624618E+03 E0= -.64624618E+03  d E =0.000000E+00
  in kB      -6.26000   -61.41775    -1.63689     0.00000     0.00000     0.00000
  largest force 58.1 meV/Å
point 11
DAV:  15    -0.646271896056E+03    0.45935E-06   -0.75350E-07 10950   0.337E-03
   1 F= -.64627190E+03 E0= -.64627190E+03  d E =0.000000E+00
  in kB      -4.27003   -57.18047    -3.18705     0.00000    -0.00000     0.00000
  largest force 107.7 meV/Å
point 12
DAV:  16    -0.646252239405E+03   -0.60699E-06   -0.54348E-07 11000   0.476E-03
   1 F= -.64625224E+03 E0= -.64625224E+03  d E =0.000000E+00
  in kB      -1.84454   -56.89440    -3.33346     0.00000    -0.00000     0.00000
  largest force 112.7 meV/Å
point 13
DAV:  16    -0.646284867765E+03   -0.49588E-06   -0.43429E-07 10900   0.396E-03
   1 F= -.64628487E+03 E0= -.64628487E+03  d E =0.000000E+00
  in kB      -3.75140   -56.77709    -2.45781     0.00000     0.00000     0.00000
  largest force 48.1 meV/Å
point 14
DAV:  11    -0.646287407733E+03   -0.64106E-06   -0.27437E-06 13240   0.540E-03
   1 F= -.64628741E+03 E0= -.64628741E+03  d E =0.000000E+00
  in kB      -3.33969   -57.51554    -2.55663     0.00000    -0.00000     0.00000
  largest force 26.8 meV/Å
point 15
DAV:  11    -0.646287890652E+03   -0.34847E-06   -0.43317E-07 10510   0.363E-03
   1 F= -.64628789E+03 E0= -.64628789E+03  d E =0.000000E+00
  in kB      -3.37391   -57.59177    -3.14642     0.00000     0.00000     0.00000
  largest force 7.3 meV/Å
```

The last point's cell, positions and forces are:

```
  volume of cell :      694.04
      direct lattice vectors                 reciprocal lattice vectors
     0.000000000  0.000000000 -5.231206862    -0.000000000 -0.000000000 -0.191160477
     0.000000000 -6.389116200  0.000000000    -0.000000000 -0.156516170 -0.000000000
   -20.765598287  0.000000000  0.000000000    -0.048156571 -0.000000000 -0.000000000

 POSITION                                       TOTAL-FORCE (eV/Angst)
 -----------------------------------------------------------------------------------
    -11.16155     -3.78170     -1.30780         0.001220      0.003292     -0.000000
     -9.60404     -2.60742     -3.92341        -0.001220     -0.003292     -0.000000
     -6.64870     -0.74874     -1.30780         0.003325      0.002885     -0.000000
    -12.67344     -0.65957     -1.30780         0.006740     -0.002704     -0.000000
    -14.11690     -5.64038     -3.92341        -0.003325     -0.002885      0.000000
     -8.09216     -5.72955     -3.92341        -0.006740      0.002704      0.000000
    -11.16155     -5.80197     -3.92341         0.001220     -0.003292      0.000000
     -9.60404     -0.58714     -1.30780        -0.001220      0.003292      0.000000
     -6.64870     -2.44582     -3.92341         0.003325     -0.002885      0.000000
    -12.67344     -2.53499     -3.92341         0.006740      0.002704     -0.000000
    -14.11690     -3.94330     -1.30780        -0.003325      0.002885      0.000000
     -8.09216     -3.85412     -1.30780        -0.006740     -0.002704     -0.000000
     -0.96554     -5.90035     -3.92341         0.000327     -0.007125     -0.000000
     -2.95946     -2.72557     -3.92341         0.002309      0.001151     -0.000000
    -19.80006     -2.70579     -3.92341        -0.000327     -0.007125      0.000000
    -17.80614     -3.66355     -1.30780        -0.002309     -0.001151     -0.000000
     -0.96554     -3.68333     -1.30780         0.000327      0.007125      0.000000
     -2.95946     -0.46899     -1.30780         0.002309     -0.001151     -0.000000
    -19.80006     -0.48877     -1.30780        -0.000327      0.007125     -0.000000
    -17.80614     -5.92012     -3.92341        -0.002309      0.001151     -0.000000
     -4.94828     -5.91023     -3.92341         0.000988      0.003079      0.000000
    -15.81732     -2.71567     -3.92341        -0.000988      0.003079     -0.000000
     -4.94828     -3.67344     -1.30780         0.000988     -0.003079      0.000000
    -15.81732     -0.47889     -1.30780        -0.000988     -0.003079     -0.000000
 -----------------------------------------------------------------------------------
    total drift:                               -0.000000      0.000000     -0.000000
```

The table follows the longest of each kind of bond that the unstrained crystal has, which are the contacts within 1.2 times an atom's nearest distance and under 1 Å longer than the sum of the covalent radii. Together, the steps are:

| strain (%) | stress (GPa) | energy (meV/atom) | volume (Å³/atom) | space group | longest Nd–Nd (Å) | longest Nd–Tb (Å) | longest Tb–Tb (Å) | longest Tb–Zr (Å) | longest Zr–Zr (Å) |
| --- | --- | --- | --- | --- | --- | --- | --- | --- | --- |
| 0.00 | 0.019 | 0.00 | 28.775 | Pbcm | 3.817 | 3.819 | 3.566 | 3.586 | 3.247 |
| 3.00 | 1.853 | 5.22 | 28.984 | Pbcm | 3.902 | 3.863 | 3.535 | 3.622 | 3.286 |
| 6.09 | 3.013 | 17.86 | 29.041 | Pbcm | 4.054 | 3.886 | 3.436 | 3.608 | 3.348 |
| 9.27 | 4.524 | 38.81 | 29.182 | Pbcm | 4.298 | 3.855 | 3.398 | 3.655 | 3.417 |
| 12.55 | 6.037 | 66.92 | 29.358 | Pbcm | 4.535 | 3.826 | 3.395 | 3.737 | 3.498 |
| 15.93 | 5.431 | 97.92 | 28.919 | Pbcm | 4.924 | 3.771 | 3.442 | 3.859 | 3.600 |

In the relaxed steps the other five stresses stay within 0.019 GPa of the unstrained cell's. The first step's rise in stress over its strain is 61.1 GPa, where the elastic tensor, calculated separately, gives 69.1 for a very small one. The work of a step is the mean of stress times volume at its two ends, times its logarithmic strain, summed over the components. Up to step 4 that comes to 66.9 meV per atom, against a rise in energy of 66.9.

The highest stress is 6.04 GPa, at step 4, so the peak lies at a strain between 9.3 and 15.9%. The curve doesn't bend steadily downwards before it, so the steps set no upper limit, and the strength is at least that. At step 5 the bond that has stretched most in proportion, which need not be the longest, is Nd–Nd, from 3.76 Å at rest to 4.92. By the last relaxed step a new bond has formed, Nd–Nd, from 4.96 Å at rest to 3.93, so the structure is rearranging and not only stretching. A contact that was no bond at rest counts as a new one once it comes from beyond 1.25 to within 1.15 times its atom's nearest distance at rest, or from beyond 1.5 to within 1.2, if it is then under 1 Å longer than the sum of the covalent radii.

### The shear on (1 0 0) along [0 0 −1]

In Cartesian axes the plane's normal is (1.00, 0.00, 0.00), and the side that it faces slides along (0.00, 0.00, -1.00). Each step adds a strain of 4% to the last cell.

Step 1:

```
point 1
DAV:  87    -0.648546995765E+03   -0.13003E-06   -0.11481E-06 11024   0.500E-03
   1 F= -.64854700E+03 E0= -.64854700E+03  d E =0.000000E+00
  in kB      -3.53356    -3.09482    -3.83176     0.00000     0.00000    10.81823
  largest force 21.8 meV/Å
point 2
DAV:  13    -0.648550106798E+03   -0.46480E-06   -0.48332E-06 14608   0.765E-03
   1 F= -.64855011E+03 E0= -.64855011E+03  d E =0.000000E+00
  in kB      -3.22790    -3.53547    -3.26284     0.00000     0.00000    10.31441
  largest force 6.4 meV/Å
```

The last point's cell, positions and forces are:

```
  volume of cell :      690.60
      direct lattice vectors                 reciprocal lattice vectors
    -0.000000000  0.000000000 -5.188754527    -0.007696763  0.000000000 -0.192724477
    -0.000000000 -5.511718119  0.000000000    -0.000000000 -0.181431630  0.000000000
   -24.147863900  0.000000000  0.964383898    -0.041411530  0.000000000  0.000000000

 POSITION                                       TOTAL-FORCE (eV/Angst)
 -----------------------------------------------------------------------------------
    -12.88186     -3.18465     -0.79517         0.002500     -0.003999     -0.000391
    -11.26600     -2.32707     -3.42920        -0.002500      0.003999      0.000391
     -8.12094     -0.42498     -0.93121        -0.000370     -0.006130     -0.001935
    -14.51246     -0.44879     -0.74594        -0.000061     -0.001967      0.000888
    -16.02693     -5.08674     -3.29316         0.000370      0.006130      0.001935
     -9.63541     -5.06293     -3.47843         0.000061      0.001967     -0.000888
    -12.88186     -5.08292     -3.38955         0.002500      0.003999     -0.000391
    -11.26600     -0.42879     -0.83482        -0.002500     -0.003999      0.000391
     -8.12094     -2.33088     -3.52559        -0.000370      0.006130     -0.001935
    -14.51246     -2.30707     -3.34032        -0.000061      0.001967      0.000888
    -16.02693     -3.18084     -0.69878         0.000370     -0.006130      0.001935
     -9.63541     -3.20465     -0.88405         0.000061     -0.001967     -0.000888
     -1.26633     -0.01763     -3.81523         0.003519      0.000294      0.002141
     -3.69641     -2.73438     -3.70782         0.001358     -0.002024      0.004168
    -22.88153     -2.77349     -3.00352        -0.003519      0.000294     -0.002141
    -20.45146     -2.77734     -0.51656        -0.001358      0.002024     -0.004168
     -1.26633     -2.73823     -1.22085         0.003519     -0.000294      0.002141
     -3.69641     -0.02148     -1.11344         0.001358      0.002024      0.004168
    -22.88153     -5.49409     -0.40914        -0.003519     -0.000294     -0.002141
    -20.45146     -5.49024     -3.11093        -0.001358     -0.002024     -0.004168
     -6.19768     -5.35760     -3.57585         0.001242     -0.001548      0.000049
    -17.95019     -2.60174     -3.24290        -0.001242     -0.001548     -0.000049
     -6.19768     -2.90997     -0.98147         0.001242      0.001548      0.000049
    -17.95019     -0.15411     -0.64852        -0.001242      0.001548     -0.000049
 -----------------------------------------------------------------------------------
    total drift:                               -0.000000      0.000000     -0.000000
```

Step 2:

```
point 1
DAV:  32    -0.648272183887E+03    0.70226E-06   -0.63250E-06 14488   0.556E-03
   1 F= -.64827218E+03 E0= -.64827218E+03  d E =0.000000E+00
  in kB      -4.15896    -2.28159    -4.46698     0.00000     0.00000    21.47131
  largest force 31.4 meV/Å
point 2
DAV:  13    -0.648280648533E+03   -0.19574E-06   -0.38229E-06 14264   0.689E-03
   1 F= -.64828065E+03 E0= -.64828065E+03  d E =0.000000E+00
  in kB      -3.19297    -3.75592    -3.25285     0.00000     0.00000    21.14951
  largest force 19.0 meV/Å
point 3
DAV:  11    -0.648281167493E+03    0.92950E-07   -0.11965E-06 11376   0.469E-03
   1 F= -.64828117E+03 E0= -.64828117E+03  d E =0.000000E+00
  in kB      -3.26894    -3.54070    -3.23664     0.00000     0.00000    21.09708
  largest force 6.3 meV/Å
```

The last point's cell, positions and forces are:

```
  volume of cell :      691.42
      direct lattice vectors                 reciprocal lattice vectors
    -0.000000000  0.000000000 -5.176854845    -0.015345888 -0.000000000 -0.193167479
     0.000000000 -5.509425323  0.000000000    -0.000000000 -0.181507134  0.000000000
   -24.242048123  0.000000000  1.925871627    -0.041250640  0.000000000  0.000000000

 POSITION                                       TOTAL-FORCE (eV/Angst)
 -----------------------------------------------------------------------------------
    -12.92918     -3.18533     -0.29239        -0.003291      0.004497      0.001908
    -11.31287     -2.32410     -2.95860         0.003291     -0.004497     -0.001908
     -8.16142     -0.42518     -0.57627        -0.002826      0.005244      0.002146
    -14.55999     -0.44948     -0.19191         0.000174      0.001594      0.003718
    -16.08063     -5.08424     -2.67471         0.002826     -0.005244     -0.002146
     -9.68206     -5.05994     -3.05908        -0.000174     -0.001594     -0.003718
    -12.92918     -5.07881     -2.88081        -0.003291     -0.004497      0.001908
    -11.31287     -0.43062     -0.37017         0.003291      0.004497     -0.001908
     -8.16142     -2.32953     -3.16470        -0.002826     -0.005244      0.002146
    -14.55999     -2.30523     -2.78034         0.000174     -0.001594      0.003718
    -16.08063     -3.17990     -0.08629         0.002826      0.005244     -0.002146
     -9.68206     -3.20420     -0.47065        -0.000174      0.001594     -0.003718
     -1.27432     -0.01001     -3.73235        -0.001001      0.000972      0.000729
     -3.70487     -2.73893     -3.52202         0.000286      0.000133      0.000202
    -22.96773     -2.76472     -2.10706         0.001001      0.000972     -0.000729
    -20.53718     -2.77050      0.27103        -0.000286     -0.000133     -0.000202
     -1.27432     -2.74470     -1.14392        -0.001001     -0.000972      0.000729
     -3.70487     -0.01578     -0.93359         0.000286     -0.000133      0.000202
    -22.96773     -5.49942      0.48137         0.001001     -0.000972     -0.000729
    -20.53718     -5.49364     -2.31739        -0.000286      0.000133     -0.000202
     -6.23124     -5.36488     -3.26455        -0.000596     -0.000707     -0.002595
    -18.01081     -2.61017     -2.57486         0.000596     -0.000707      0.002595
     -6.23124     -2.89925     -0.67613        -0.000596      0.000707     -0.002595
    -18.01081     -0.14454      0.01357         0.000596      0.000707      0.002595
 -----------------------------------------------------------------------------------
    total drift:                               -0.000000      0.000000      0.000000
```

Step 3:

```
point 1
DAV:  26    -0.647816033945E+03   -0.67065E-05   -0.60061E-05 16392   0.287E-02
   1 F= -.64781603E+03 E0= -.64781603E+03  d E =0.000000E+00
  in kB      -4.95939    -3.01125    -4.58763     0.00000     0.00000    31.91980
  largest force 58.2 meV/Å
point 2
DAV:  75    -0.647816049137E+03    0.55538E-06   -0.10665E-06  9656   0.444E-03
   1 F= -.64781605E+03 E0= -.64781605E+03  d E =0.000000E+00
  in kB      -4.68315    -2.72005    -4.30342     0.00000     0.00000    31.94508
  largest force 53.7 meV/Å
point 3
DAV:  13    -0.647820788688E+03    0.34132E-07   -0.32433E-06 12984   0.627E-03
   1 F= -.64782079E+03 E0= -.64782079E+03  d E =0.000000E+00
  in kB      -3.01664    -3.90518    -3.29712     0.00000     0.00000    32.37577
  largest force 33.0 meV/Å
point 4
DAV:  12    -0.647821670535E+03   -0.48020E-06   -0.17640E-06 11496   0.761E-03
   1 F= -.64782167E+03 E0= -.64782167E+03  d E =0.000000E+00
  in kB      -3.22635    -3.52878    -3.25002     0.00000     0.00000    32.37936
  largest force 4.6 meV/Å
```

The last point's cell, positions and forces are:

```
  volume of cell :      693.48
      direct lattice vectors                 reciprocal lattice vectors
     0.000000000  0.000000000 -5.164455897    -0.022885719 -0.000000000 -0.193631240
     0.000000000 -5.494261251  0.000000000     0.000000000 -0.182008091  0.000000000
   -24.439990739 -0.000000000  2.888618442    -0.040916546 -0.000000000 -0.000000000

 POSITION                                       TOTAL-FORCE (eV/Angst)
 -----------------------------------------------------------------------------------
    -13.03005     -3.17796      0.21828        -0.000508      0.000515      0.001437
    -11.40994     -2.31630     -2.49412         0.000508     -0.000515     -0.001437
     -8.25297     -0.42256     -0.23627         0.000764      0.003152     -0.002822
    -14.66331     -0.44986      0.37901         0.001224      0.001246     -0.001055
    -16.18702     -5.07170     -2.03957        -0.000764     -0.003152      0.002822
     -9.77668     -5.04440     -2.65485        -0.001224     -0.001246      0.001055
    -13.03005     -5.06343     -2.36394        -0.000508     -0.000515      0.001437
    -11.40994     -0.43083      0.08811         0.000508      0.000515     -0.001437
     -8.25297     -2.32457     -2.81850         0.000764     -0.003152     -0.002822
    -14.66331     -2.29727     -2.20322         0.001224     -0.001246     -0.001055
    -16.18702     -3.16969      0.54266        -0.000764      0.003152      0.002822
     -9.77668     -3.19699     -0.07262        -0.001224      0.001246      0.001055
     -1.29492     -0.00577     -3.65532        -0.002961      0.000656      0.002903
     -3.74560     -2.73320     -3.35202         0.004372      0.000092     -0.001481
    -23.14507     -2.75290     -1.20274         0.002961      0.000656     -0.002903
    -20.69439     -2.76107      1.07619        -0.004372     -0.000092      0.001481
     -1.29492     -2.74136     -1.07310        -0.002961     -0.000656      0.002903
     -3.74560     -0.01393     -0.76980         0.004372     -0.000092     -0.001481
    -23.14507     -5.48849      1.37949         0.002961     -0.000656     -0.002903
    -20.69439     -5.48033     -1.50604        -0.004372      0.000092      0.001481
     -6.30894     -5.36068     -2.96920        -0.002608     -0.000927      0.000539
    -18.13105     -2.61355     -1.88886         0.002608     -0.000927     -0.000539
     -6.30894     -2.88071     -0.38698        -0.002608      0.000927      0.000539
    -18.13105     -0.13358      0.69337         0.002608      0.000927     -0.000539
 -----------------------------------------------------------------------------------
    total drift:                                0.000000      0.000000     -0.000000
```

Step 4:

```
point 1
DAV:  29    -0.647101425221E+03    0.41451E-06   -0.11888E-06 10640   0.332E-03
   1 F= -.64710143E+03 E0= -.64710143E+03  d E =0.000000E+00
  in kB      -2.74536    -4.06728    -3.82600     0.00000     0.00000    40.12680
  largest force 164.4 meV/Å
point 2
DAV:  13    -0.647161725284E+03   -0.67004E-06   -0.34755E-06 13304   0.750E-03
   1 F= -.64716173E+03 E0= -.64716173E+03  d E =0.000000E+00
  in kB      -3.17872    -3.32537    -3.52898     0.00000     0.00000    41.78434
  largest force 44.9 meV/Å
point 3
DAV:  15    -0.647174741668E+03   -0.34038E-06   -0.11333E-06 11640   0.449E-03
   1 F= -.64717474E+03 E0= -.64717474E+03  d E =0.000000E+00
  in kB      -3.36358    -3.52960    -3.32067     0.00000     0.00000    42.27122
  largest force 38.0 meV/Å
point 4
DAV:  11    -0.647177150955E+03   -0.77407E-06   -0.59115E-06 14328   0.840E-03
   1 F= -.64717715E+03 E0= -.64717715E+03  d E =0.000000E+00
  in kB      -3.38338    -3.58523    -3.30733     0.00000     0.00000    42.13510
  largest force 7.0 meV/Å
point 5
DAV:  10    -0.647177284892E+03    0.73629E-07   -0.84130E-06 17356   0.895E-03
   1 F= -.64717728E+03 E0= -.64717728E+03  d E =0.000000E+00
  in kB      -3.18895    -3.44092    -3.28574     0.00000     0.00000    42.13816
  largest force 5.8 meV/Å
```

The last point's cell, positions and forces are:

```
  volume of cell :      696.52
      direct lattice vectors                 reciprocal lattice vectors
     0.000000000  0.000000000 -5.149651010    -0.030241428  0.000000000 -0.194187916
    -0.000000000 -5.463832956  0.000000000     0.000000000 -0.183021701  0.000000000
   -24.754803131 -0.000000000  3.855134775    -0.040396201  0.000000000  0.000000000

 POSITION                                       TOTAL-FORCE (eV/Angst)
 -----------------------------------------------------------------------------------
    -13.18981     -3.16850      0.73561        -0.001728      0.000505      0.000191
    -11.56499     -2.29534     -2.03013         0.001728     -0.000505     -0.000191
     -8.39513     -0.41908      0.09641         0.000670      0.000799     -0.005697
    -14.82565     -0.45293      0.95981        -0.000600     -0.000083      0.002474
    -16.35968     -5.04475     -1.39092        -0.000670     -0.000799      0.005697
     -9.92915     -5.01090     -2.25433         0.000600      0.000083     -0.002474
    -13.18981     -5.02725     -1.83922        -0.001728     -0.000505      0.000191
    -11.56499     -0.43658      0.54470         0.001728      0.000505     -0.000191
     -8.39513     -2.31284     -2.47842         0.000670     -0.000799     -0.005697
    -14.82565     -2.27898     -1.61501        -0.000600      0.000083      0.002474
    -16.35968     -3.15100      1.18390        -0.000670      0.000799      0.005697
     -9.92915     -3.18485      0.32050         0.000600     -0.000083     -0.002474
     -1.33224     -0.00379     -3.56470         0.000406     -0.000142     -0.001056
     -3.81606     -2.72099     -3.17781        -0.000902      0.000134      0.001028
    -23.42257     -2.73571     -0.30464        -0.000406     -0.000142      0.001056
    -20.93875     -2.74284      1.88330         0.000902     -0.000134     -0.001028
     -1.33224     -2.72813     -0.98987         0.000406      0.000142     -0.001056
     -3.81606     -0.01092     -0.60299        -0.000902     -0.000134      0.001028
    -23.42257     -5.46004      2.27018        -0.000406      0.000142      0.001056
    -20.93875     -5.45291     -0.69153         0.000902      0.000134     -0.001028
     -6.43306     -5.34350     -2.67263         0.001918     -0.000422     -0.000576
    -18.32174     -2.61159     -1.19671        -0.001918     -0.000422      0.000576
     -6.43306     -2.85225     -0.09780         0.001918      0.000422     -0.000576
    -18.32174     -0.12033      1.37811        -0.001918      0.000422      0.000576
 -----------------------------------------------------------------------------------
    total drift:                               -0.000000      0.000000      0.000000
```

Step 5:

```
point 1
DAV:  34    -0.646317983236E+03    0.46439E-07   -0.21090E-06 12216   0.473E-03
   1 F= -.64631798E+03 E0= -.64631798E+03  d E =0.000000E+00
  in kB      -2.70417    -3.90665    -3.38507     0.00000     0.00000    46.86815
  largest force 149.7 meV/Å
point 2
DAV:  34    -0.646317983236E+03    0.46137E-07   -0.21085E-06 12216   0.473E-03
   1 F= -.64631798E+03 E0= -.64631798E+03  d E =0.000000E+00
  in kB      -2.70417    -3.90665    -3.38507     0.00000     0.00000    46.86815
  largest force 149.7 meV/Å
point 3
DAV:  14    -0.646371942605E+03    0.11030E-05   -0.15917E-06 11720   0.558E-03
   1 F= -.64637194E+03 E0= -.64637194E+03  d E =0.000000E+00
  in kB      -3.17800    -3.98297    -3.71028     0.00000     0.00000    49.41353
  largest force 29.1 meV/Å
point 4
DAV:  14    -0.646377531020E+03   -0.42760E-06   -0.29634E-06 12584   0.667E-03
   1 F= -.64637753E+03 E0= -.64637753E+03  d E =0.000000E+00
  in kB      -2.94363    -3.38726    -3.66471     0.00000     0.00000    50.33347
  largest force 46.4 meV/Å
point 5
DAV:  11    -0.646381826818E+03    0.48829E-07   -0.70444E-06 15240   0.933E-03
   1 F= -.64638183E+03 E0= -.64638183E+03  d E =0.000000E+00
  in kB      -3.36775    -3.35765    -3.28895     0.00000     0.00000    49.93228
  largest force 10.0 meV/Å
point 6
DAV:   9    -0.646381919711E+03    0.10453E-05   -0.11240E-05 17432   0.113E-02
   1 F= -.64638192E+03 E0= -.64638192E+03  d E =0.000000E+00
  in kB      -3.18102    -3.50567    -3.29982     0.00000     0.00000    50.00621
  largest force 2.6 meV/Å
```

The last point's cell, positions and forces are:

```
  volume of cell :      699.90
      direct lattice vectors                 reciprocal lattice vectors
     0.000000000  0.000000000 -5.126700180    -0.037387525  0.000000000 -0.195057242
    -0.000000000 -5.424743565  0.000000000    -0.000000000 -0.184340511 -0.000000000
   -25.166253501  0.000000000  4.823732336    -0.039735752  0.000000000 -0.000000000

 POSITION                                       TOTAL-FORCE (eV/Angst)
 -----------------------------------------------------------------------------------
    -13.40037     -3.15743      1.26082         0.000238      0.000716      0.000743
    -11.76589     -2.26731     -1.56379        -0.000238     -0.000716     -0.000743
     -8.57242     -0.41577      0.41624         0.001777      0.001118      0.001524
    -15.04334     -0.45709      1.55693         0.001712      0.001286      0.000152
    -16.59383     -5.00898     -0.71921        -0.001777     -0.001118     -0.001524
    -10.12292     -4.96765     -1.85990        -0.001712     -0.001286     -0.000152
    -13.40037     -4.97968     -1.30253         0.000238     -0.000716      0.000743
    -11.76589     -0.44506      0.99956        -0.000238      0.000716     -0.000743
     -8.57242     -2.29661     -2.14711         0.001777     -0.001118      0.001524
    -15.04334     -2.25528     -1.00642         0.001712     -0.001286      0.000152
    -16.59383     -3.12814      1.84414        -0.001777      0.001118     -0.001524
    -10.12292     -3.16946      0.70345        -0.001712      0.001286     -0.000152
     -1.38054     -0.00363     -3.46007        -0.001035     -0.000103      0.000586
     -3.91082     -2.70477     -2.99459         0.001512     -0.000332     -0.000223
    -23.78571     -2.71600      0.59376         0.001035     -0.000103     -0.000586
    -21.25544     -2.71998      2.69162        -0.001512      0.000332      0.000223
     -1.38054     -2.70874     -0.89672        -0.001035      0.000103      0.000586
     -3.91082     -0.00761     -0.43124         0.001512      0.000332     -0.000223
    -23.78571     -5.42111      3.15711         0.001035      0.000103     -0.000586
    -21.25544     -5.41714      0.12827        -0.001512     -0.000332      0.000223
     -6.58685     -5.31708     -2.37703         0.000271      0.000180     -0.000033
    -18.57941     -2.60471     -0.48929        -0.000271      0.000180      0.000033
     -6.58685     -2.82003      0.18632         0.000271     -0.000180     -0.000033
    -18.57941     -0.10766      2.07406        -0.000271     -0.000180      0.000033
 -----------------------------------------------------------------------------------
    total drift:                                0.000000     -0.000000     -0.000000
```

Step 6:

```
point 1
DAV:  39    -0.645409472810E+03   -0.18962E-06   -0.51066E-07  9784   0.341E-03
   1 F= -.64540947E+03 E0= -.64540947E+03  d E =0.000000E+00
  in kB       2.93730    -8.10461    -4.44647     0.00000     0.00000    61.07679
  largest force 72.2 meV/Å
point 2
DAV:  14    -0.645424968491E+03    0.80448E-06   -0.20505E-06 11960   0.578E-03
   1 F= -.64542497E+03 E0= -.64542497E+03  d E =0.000000E+00
  in kB      -0.65019    -2.65495    -2.33210     0.00000     0.00000    54.55190
  largest force 156.6 meV/Å
point 3
DAV:  14    -0.645437586578E+03   -0.33582E-06   -0.11493E-05 16512   0.917E-03
   1 F= -.64543759E+03 E0= -.64543759E+03  d E =0.000000E+00
  in kB      -6.33935     0.70553    -2.46726     0.00000     0.00000    54.06909
  largest force 82.7 meV/Å
point 4
DAV:  14    -0.645464987652E+03    0.87202E-06   -0.59834E-06 16320   0.863E-03
   1 F= -.64546499E+03 E0= -.64546499E+03  d E =0.000000E+00
  in kB      -2.64313    -3.67085    -4.15473     0.00000     0.00000    56.42186
  largest force 42.8 meV/Å
point 5
DAV:  14    -0.645468793664E+03    0.31037E-06   -0.33437E-07 10576   0.255E-03
   1 F= -.64546879E+03 E0= -.64546879E+03  d E =0.000000E+00
  in kB      -2.94569    -4.11507    -2.98338     0.00000     0.00000    55.52137
  largest force 20.3 meV/Å
point 6
DAV:  12    -0.645470298601E+03    0.10270E-06   -0.27002E-06 12112   0.685E-03
   1 F= -.64547030E+03 E0= -.64547030E+03  d E =0.000000E+00
  in kB      -3.13689    -3.11033    -3.10802     0.00000     0.00000    55.06003
  largest force 13.6 meV/Å
point 7
DAV:  11    -0.645470979122E+03   -0.97066E-06   -0.41328E-06 13352   0.766E-03
   1 F= -.64547098E+03 E0= -.64547098E+03  d E =0.000000E+00
  in kB      -3.29810    -3.16969    -3.26395     0.00000     0.00000    54.77428
  largest force 7.7 meV/Å
point 8
DAV:  10    -0.645471470805E+03    0.10980E-05   -0.10169E-05 16848   0.110E-02
   1 F= -.64547147E+03 E0= -.64547147E+03  d E =0.000000E+00
  in kB      -3.23268    -3.47254    -3.29809     0.00000     0.00000    54.44669
  largest force 6.1 meV/Å
point 9
DAV:  12    -0.645472322608E+03   -0.73024E-06   -0.29355E-06 12488   0.628E-03
   1 F= -.64547232E+03 E0= -.64547232E+03  d E =0.000000E+00
  in kB      -3.15742    -3.56392    -3.23910     0.00000     0.00000    53.74904
  largest force 4.4 meV/Å
point 10
DAV:  15    -0.645477401558E+03    0.16405E-06   -0.49141E-07 10448   0.354E-03
   1 F= -.64547740E+03 E0= -.64547740E+03  d E =0.000000E+00
  in kB      -2.95687    -3.41890    -3.14578     0.00000     0.00000    51.52401
  largest force 30.3 meV/Å
point 11
DAV:  14    -0.645508021818E+03   -0.46313E-06   -0.24730E-06 11840   0.767E-03
   1 F= -.64550802E+03 E0= -.64550802E+03  d E =0.000000E+00
  in kB      -2.54936    -3.27641    -2.97445     0.00000     0.00000    48.04647
  largest force 102.5 meV/Å
point 12
DAV:  14    -0.645570444166E+03   -0.86271E-06   -0.12225E-06 11136   0.556E-03
   1 F= -.64557044E+03 E0= -.64557044E+03  d E =0.000000E+00
  in kB      -2.50008    -2.97491    -3.06631     0.00000     0.00000    44.35398
  largest force 168.5 meV/Å
point 13
DAV:  15    -0.645677324135E+03    0.64939E-06   -0.42641E-07 10704   0.366E-03
   1 F= -.64567732E+03 E0= -.64567732E+03  d E =0.000000E+00
  in kB      -2.88108    -2.72357    -2.86823     0.00000     0.00000    40.25264
  largest force 231.4 meV/Å
point 14
DAV:  14    -0.645823044935E+03   -0.91250E-06   -0.11666E-06 11184   0.458E-03
   1 F= -.64582304E+03 E0= -.64582304E+03  d E =0.000000E+00
  in kB      -3.38589    -2.50015    -2.68531     0.00000     0.00000    36.22982
  largest force 282.1 meV/Å
point 15
DAV:  14    -0.645994308007E+03   -0.10858E-05   -0.14053E-06 11288   0.530E-03
   1 F= -.64599431E+03 E0= -.64599431E+03  d E =0.000000E+00
  in kB      -4.44342    -2.11726    -2.18181     0.00000     0.00000    32.31533
  largest force 312.0 meV/Å
point 16
DAV:  30    -0.645994312884E+03   -0.43356E-06   -0.63941E-07 10515   0.290E-03
   1 F= -.64599431E+03 E0= -.64599431E+03  d E =0.000000E+00
  in kB      -4.35340    -1.93032    -1.97195     0.00000     0.00000    32.31815
  largest force 312.1 meV/Å
point 17
DAV:  13    -0.646201224495E+03   -0.49785E-06   -0.30901E-06 15720   0.530E-03
   1 F= -.64620122E+03 E0= -.64620122E+03  d E =0.000000E+00
  in kB      -5.21700    -2.50699    -1.71984     0.00000     0.00000    28.42032
  largest force 281.6 meV/Å
point 18
DAV:  12    -0.646430491654E+03    0.13719E-06   -0.10784E-05 16140   0.122E-02
   1 F= -.64643049E+03 E0= -.64643049E+03  d E =0.000000E+00
  in kB      -6.27417    -2.34138    -1.45571     0.00000     0.00000    24.96347
  largest force 294.9 meV/Å
point 19
DAV:  14    -0.646675803649E+03   -0.18316E-06   -0.86193E-07 11420   0.390E-03
   1 F= -.64667580E+03 E0= -.64667580E+03  d E =0.000000E+00
  in kB      -7.20067    -2.13940    -1.04459     0.00000     0.00000    22.20648
  largest force 317.1 meV/Å
```

The last point's cell, positions and forces are:

```
  volume of cell :      709.76
      direct lattice vectors                 reciprocal lattice vectors
    -0.000000000  0.000000000 -5.102295316    -0.044289663  0.000000000 -0.195990224
    -0.000000000 -5.417360592  0.000000000     0.000000000 -0.184591737 -0.000000000
   -25.677736428 -0.000000000  5.802627705    -0.038944243  0.000000000  0.000000000

 POSITION                                       TOTAL-FORCE (eV/Angst)
 -----------------------------------------------------------------------------------
    -13.65712     -3.13444      1.74066        -0.003540     -0.009879     -0.009207
    -12.02062     -2.28292     -1.04033         0.003540      0.009879      0.009207
     -8.82050     -0.40258      1.02532         0.018145     -0.011487      0.059124
    -15.30440     -0.44100      1.99797        -0.009683     -0.014778     -0.023895
    -16.85723     -5.01478     -0.32499        -0.018145      0.011487     -0.059124
    -10.37334     -4.97636     -1.29763         0.009683      0.014778      0.023895
    -13.65712     -4.99160     -0.81049        -0.003540      0.009879     -0.009207
    -12.02062     -0.42576      1.51082         0.003540     -0.009879      0.009207
     -8.82050     -2.30610     -1.52583         0.018145      0.011487      0.059124
    -15.30440     -2.26768     -0.55318        -0.009683      0.014778     -0.023895
    -16.85723     -3.11126      2.22616        -0.018145     -0.011487     -0.059124
    -10.37334     -3.14968      1.25351         0.009683     -0.014778      0.023895
     -1.67971     -0.00114     -2.01718         0.103095      0.006726      0.299789
     -4.20549     -2.69917     -1.99028         0.068498      0.005615      0.176212
    -23.99803     -2.70982      5.26866        -0.103095      0.006726     -0.299789
    -21.47224     -2.71819      2.69062        -0.068498     -0.005615     -0.176212
     -1.67971     -2.70754     -4.56833         0.103095     -0.006726      0.299789
     -4.20549     -0.00951      0.56086         0.068498     -0.005615      0.176212
    -23.99803     -5.41622      2.71751        -0.103095     -0.006726     -0.299789
    -21.47224     -5.40785      0.13947        -0.068498      0.005615     -0.176212
     -6.82729     -5.32182     -1.68914         0.028860      0.011356      0.067392
    -18.85044     -2.61314     -0.16167        -0.028860      0.011356     -0.067392
     -6.82729     -2.80422      0.86200         0.028860     -0.011356      0.067392
    -18.85044     -0.09554      2.38948        -0.028860     -0.011356     -0.067392
 -----------------------------------------------------------------------------------
    total drift:                                0.000000     -0.000000     -0.000000
```

The table follows the longest of each kind of bond that the unstrained crystal has, which are the contacts within 1.2 times an atom's nearest distance and under 1 Å longer than the sum of the covalent radii. Together, the steps are:

| strain (%) | stress (GPa) | energy (meV/atom) | volume (Å³/atom) | space group | longest Nd–Nd (Å) | longest Nd–Tb (Å) | longest Tb–Tb (Å) | longest Tb–Zr (Å) | longest Zr–Zr (Å) |
| --- | --- | --- | --- | --- | --- | --- | --- | --- | --- |
| 0.00 | 0.000 | 0.00 | 28.775 | Pbcm | 3.817 | 3.819 | 3.566 | 3.586 | 3.247 |
| 4.00 | 1.031 | 3.66 | 28.775 | P21/c | 3.816 | 3.823 | 3.567 | 3.586 | 3.248 |
| 7.98 | 2.110 | 14.86 | 28.809 | P21/c | 3.853 | 3.842 | 3.575 | 3.598 | 3.266 |
| 11.97 | 3.238 | 34.01 | 28.895 | P21/c | 3.977 | 3.922 | 3.580 | 3.608 | 3.312 |
| 15.98 | 4.214 | 60.86 | 29.022 | P21/c | 4.141 | 4.044 | 3.583 | 3.616 | 3.362 |
| 19.99 | 5.001 | 94.00 | 29.162 | P21/c | 4.328 | 4.158 | 3.579 | 3.622 | 3.419 |
| 24.05 | 2.221 | 81.75 | 29.573 | P21/c | 7.025 | 3.876 | 3.584 | 3.619 | 3.369 |

At step 6 the atoms were still moving when the relaxation stopped, with a force of 317 meV/Å, so that row is no relaxed state. In the relaxed steps the other five stresses stay within 0.008 GPa of the unstrained cell's. The first step's rise in stress over its strain is 25.8 GPa, where the elastic tensor, calculated separately, gives 25.7 for a very small one. The work of a step is the mean of stress times volume at its two ends, times its logarithmic strain, summed over the components. Up to step 5 that comes to 93.9 meV per atom, against a rise in energy of 94.0.

The stress was at its highest in the last relaxed step, and the next step did not settle, so that stress, 5.00 GPa at a strain of 20.0%, is only a lower bound on this path's strength.

### All the loads

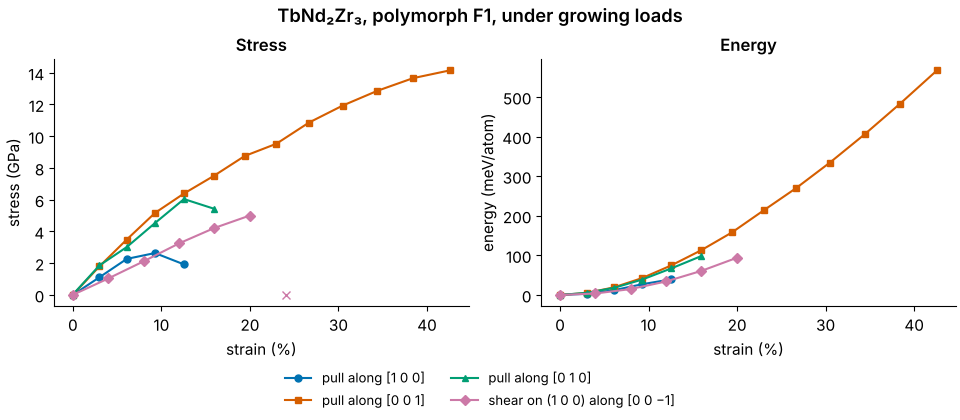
The stress (left) and the energy (right) of polymorph F1 along each load, with the other strains and the atoms relaxed at every step. A curve's peak, which lies near its highest point, is its ideal strength. A curve that ends without a peak gives only a lower bound on its strength. A cross at zero stress marks the strain of a further step, which isn't drawn since its atoms didn't settle.

In the shear on (1 0 0) along [0 0 −1], the atoms were still moving when the last step stopped, with a force of 317 meV/Å. These strengths are for a perfect crystal at 0 K, with its symmetry kept, and along these loads alone. The weakest direction may be another, and vibrations and flaws would lower them all. Their ranges come from the steps' size alone, and leave out the k-mesh and the functional's error.

## Optical properties of TbNd2Zr3 in polymorph F1

Values are weighted means over 2 orderings of this polymorph, ordering F1-1 (Pbcm) (99%) and ordering F1-204 (P1) (1%), which together stand for 100% of its weight at 300 K. Each one's share includes the orderings that it stands for, which have no DFT of their own.

### Ordering F1-1 (Pbcm)

#### Set-up

The cell has 24 atoms, and these vectors in Å, which fix the axes x, y and z and all fractional coordinates: a₁ = (0.0000, 0.0000, -5.1946); a₂ = (0.0000, -5.5035, 0.0000); a₃ = (-24.1444, 0.0000, 0.0000). The 4f electrons of Tb and Nd are kept in the core, so their levels, moments and transitions are left out. The ground state is that of r²SCAN+rVV10 in VASP, at 600 eV on a 7×6×2 mesh, with 268 valence electrons.

```
       N       E                     dE             d eps       ncg     rms          rms(c)
DAV:   1    -0.784465803011E+03   -0.78447E+03   -0.20906E+02 15960   0.285E+01    0.336E+01
DAV:   2    -0.357241445999E+04   -0.27879E+04   -0.37576E+04 18360   0.164E+02    0.115E+02
DAV:   3    -0.594755189774E+03    0.29777E+04   -0.68511E+03 18240   0.187E+02    0.371E+01
DAV:   4    -0.668855850425E+03   -0.74101E+02   -0.24265E+03 14790   0.104E+02    0.279E+01
DAV:   5    -0.630172594295E+03    0.38683E+02   -0.23622E+02 15720   0.362E+01    0.178E+01
DAV:   6    -0.641168066366E+03   -0.10995E+02   -0.10288E+02 19230   0.153E+01    0.891E+00
DAV:   7    -0.647794135182E+03   -0.66261E+01   -0.44859E+01 14910   0.946E+00    0.619E+00
DAV:   8    -0.649344035973E+03   -0.15499E+01   -0.95164E+00 14235   0.480E+00    0.525E+00
DAV:   9    -0.650879221785E+03   -0.15352E+01   -0.23230E+00 16050   0.310E+00    0.608E+00
DAV:  10    -0.650280092960E+03    0.59913E+00   -0.51475E-01 14175   0.166E+00    0.590E+00
DAV:  11    -0.650416263625E+03   -0.13617E+00   -0.30270E-01 15120   0.163E+00    0.635E+00
DAV:  12    -0.649488933654E+03    0.92733E+00   -0.47524E-01 15405   0.131E+00    0.497E+00
DAV:  13    -0.649146600411E+03    0.34233E+00   -0.26852E-01 14505   0.884E-01    0.390E+00
DAV:  14    -0.649180143052E+03   -0.33543E-01   -0.46712E-02 14865   0.425E-01    0.375E+00
DAV:  15    -0.649138378305E+03    0.41765E-01   -0.95727E-03 16530   0.205E-01    0.342E+00
DAV:  16    -0.648813749530E+03    0.32463E+00   -0.27785E-01 14880   0.753E-01    0.183E+00
DAV:  17    -0.648850256374E+03   -0.36507E-01   -0.39835E-02 13860   0.402E-01    0.175E+00
DAV:  18    -0.648853033775E+03   -0.27774E-02   -0.40497E-03 16710   0.132E-01    0.173E+00
DAV:  19    -0.648854235514E+03   -0.12017E-02   -0.24895E-04 13290   0.414E-02    0.174E+00
DAV:  20    -0.648773231254E+03    0.81004E-01   -0.27191E-01 13815   0.873E-01    0.862E-01
DAV:  21    -0.648776355641E+03   -0.31244E-02   -0.40466E-02 13515   0.447E-01    0.716E-01
DAV:  22    -0.648775418916E+03    0.93673E-03   -0.50371E-03 16635   0.172E-01    0.680E-01
DAV:  23    -0.648773169956E+03    0.22490E-02   -0.26404E-03 13920   0.153E-01    0.632E-01
DAV:  24    -0.648772381198E+03    0.78876E-03   -0.20284E-03 14580   0.120E-01    0.586E-01
DAV:  25    -0.648772211127E+03    0.17007E-03   -0.71329E-04 16245   0.726E-02    0.536E-01
DAV:  26    -0.648772120290E+03    0.90837E-04   -0.11389E-04 14820   0.290E-02    0.513E-01
DAV:  27    -0.648771533921E+03    0.58637E-03   -0.50567E-04 14430   0.644E-02    0.431E-01
DAV:  28    -0.648771384662E+03    0.14926E-03   -0.29091E-03 14250   0.147E-01    0.262E-01
DAV:  29    -0.648771433385E+03   -0.48722E-04   -0.57738E-04 16440   0.542E-02    0.242E-01
DAV:  30    -0.648771080641E+03    0.35274E-03   -0.22212E-04 13515   0.275E-02    0.241E-01
DAV:  31    -0.648770845769E+03    0.23487E-03   -0.86761E-04 14265   0.855E-02    0.149E-01
DAV:  32    -0.648770467964E+03    0.37781E-03   -0.49864E-04 15240   0.480E-02    0.114E-01
DAV:  33    -0.648770399094E+03    0.68870E-04   -0.21424E-04 16215   0.321E-02    0.827E-02
DAV:  34    -0.648770393432E+03    0.56624E-05   -0.31798E-05 11610   0.130E-02
   1 F= -.64877039E+03 E0= -.64871110E+03  d E =-.118578E+00
```

Its density was then held while many empty bands were found on other meshes. ε₂ is the sum of the squared dipoles of all the vertical transitions at each energy, broadened by Gaussians of 0.2 eV, and ε₁ follows from it by the Kramers–Kronig relation. This treats electrons and holes as independent, so it has no excitons, no local fields and no transitions that need a phonon. These are the optical run's main settings.

```
ENCUT = 600
NBANDS = 333
ISMEAR = 0
SIGMA = 0.2
METAGGA = R2SCAN
LUSE_VDW = True
BPARAM = 11.95
CPARAM = 0.0093
ICHARG = 11
LOPTICS = True
OMEGAMAX = 120
NEDOS = 12001
CSHIFT = 0.01
```

#### Convergence

Bands cross the Fermi level, so there is no gap, and the free electrons screen light with a plasma energy ωp, which their velocities at the Fermi level set. The run has no spin. Magnetic order or a larger cell, which it doesn't allow, could open a gap. A run is complete up to its top band's lowest level, measured from the Fermi level, and VASP rounds the number of bands up to suit its processors.

On the 9×9×2 mesh VASP gives this tensor of ωp², in eV²:

```
 plasma frequency squared (from intraband transitions)
       0.000       0.000       0.000
       0.000       6.619       0.000
       0.000       0.000       6.795
```

On the 10×9×2 mesh VASP gives this tensor of ωp², in eV²:

```
 plasma frequency squared (from intraband transitions)
       0.000       0.000       0.000
       0.000       6.867       0.000
       0.000       0.000       6.685
```

On the 10×10×2 mesh VASP gives this tensor of ωp², in eV²:

```
 plasma frequency squared (from intraband transitions)
       0.000       0.000       0.000
       0.000       5.779       0.000
       0.000       0.000       6.290
```

| Mesh | Distinct points | Bands | Complete to (eV) | ωp² along x (eV²) | Along y | Along z |
| --- | --- | --- | --- | --- | --- | --- |
| 9×9×2 | 50 | 360 | 19.25 | 0.00 | 6.62 | 6.79 |
| 10×9×2 | 60 | 360 | 19.12 | 0.00 | 6.87 | 6.68 |
| 10×10×2 | 72 | 360 | 19.12 | 0.00 | 5.78 | 6.29 |

A metal's sums are rough, so the meshes are averaged. The free electrons add −ωp² / (ω (ω + iγ)) to the tensor, with an assumed damping γ of 0.1 eV. VASP's mean ωp² is 4.337 eV², whose root is 2.08 eV. That is rough, and its filling is smeared by 0.2 eV. The calculation of the carriers, which interpolates the bands to a far denser mesh, gave principal plasma energies of 1.360, 2.056 and 2.295 eV. Those are used from here on, along their own axes: 1.360 eV along (1.00, 0.00, 0.00), 2.056 eV along (0.00, 0.00, 1.00) and 2.295 eV along (0.00, 1.00, 0.00).

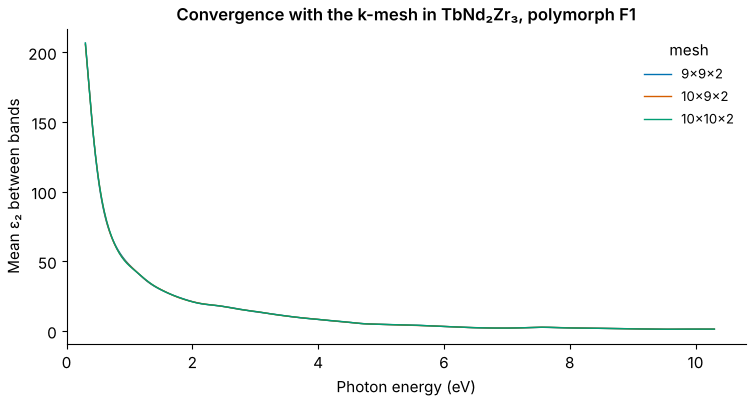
Ordering F1-1 (Pbcm). The mean ε₂ of transitions between bands on each k-mesh, as calculated, with no shift and no further smoothing.

#### The spectrum

These are rows of VASP's imaginary part, every 0.1 eV and then every 0.5, on the 10×10×2 mesh, which has only the transitions between bands.

```
  frequency dependent IMAGINARY DIELECTRIC FUNCTION (independent particle, no local field effects) density-density
     E(ev)      X         Y         Z        XY        YZ        ZX
    0.100000  216.269343  138.939438  168.951302    0.000000    0.000000    0.000000
    0.200000  285.648094  194.080250  233.888073    0.000000    0.000000    0.000000
    0.300000  237.059553  173.757552  209.529541    0.000000    0.000000    0.000000
    0.400000  166.887351  131.720055  160.414293    0.000000   -0.000000    0.000000
    0.500000  118.020178   98.372386  119.000881    0.000000    0.000000    0.000000
    0.600000   89.778289   77.080560   90.807913    0.000000    0.000000    0.000000
    0.700000   72.811166   63.457449   73.122322    0.000000   -0.000000    0.000000
    0.800000   61.226700   54.283522   61.708511    0.000000   -0.000000    0.000000
    0.900000   52.890315   48.122445   54.252340    0.000000    0.000000    0.000000
    1.000000   46.925922   43.894404   49.588178    0.000000    0.000000    0.000000
    1.100000   42.164640   40.477131   45.967944    0.000000    0.000000    0.000000
    1.200000   37.605737   37.553170   41.984079    0.000000   -0.000000    0.000000
    1.300000   33.121440   35.360008   37.736688    0.000000    0.000000    0.000000
    1.400000   29.176082   33.626906   34.041413    0.000000    0.000000    0.000000
    1.500000   26.026829   31.745213   31.326185    0.000000   -0.000000    0.000000
    1.600000   23.554312   29.505987   29.464111    0.000000   -0.000000    0.000000
    1.700000   21.662083   27.126064   28.000165    0.000000    0.000000    0.000000
    1.800000   20.375599   24.831720   26.441669    0.000000   -0.000000    0.000000
    1.900000   19.678571   22.776703   24.516080    0.000000    0.000000    0.000000
    2.000000   19.406449   21.200012   22.337563    0.000000   -0.000000    0.000000
    2.100000   19.285069   20.292858   20.285968    0.000000    0.000000    0.000000
    2.200000   19.130747   19.964416   18.673439    0.000000   -0.000000    0.000000
    2.300000   18.912651   19.832375   17.559126    0.000000    0.000000    0.000000
    2.400000   18.597302   19.411030   16.795820    0.000000   -0.000000    0.000000
    2.500000   18.069166   18.498907   16.209298    0.000000    0.000000    0.000000
    2.600000   17.271137   17.378378   15.665798    0.000000   -0.000000    0.000000
    2.700000   16.381853   16.392365   15.077709    0.000000    0.000000    0.000000
    2.800000   15.685405   15.596414   14.449866    0.000000    0.000000    0.000000
    2.900000   15.232063   14.882670   13.862050    0.000000   -0.000000    0.000000
    3.000000   14.776555   14.107184   13.384826    0.000000   -0.000000    0.000000
    3.100000   14.142508   13.150958   12.980301    0.000000   -0.000000    0.000000
    3.200000   13.414028   12.057681   12.551737    0.000000    0.000000    0.000000
    3.300000   12.714038   11.067063   12.061158    0.000000   -0.000000    0.000000
    3.400000   12.067295   10.374752   11.528498    0.000000   -0.000000    0.000000
    3.500000   11.434605    9.911269   10.976147    0.000000   -0.000000    0.000000
    3.600000   10.813842    9.450353   10.381692    0.000000    0.000000    0.000000
    3.700000   10.261629    8.931563    9.731880    0.000000    0.000000    0.000000
    3.800000    9.803581    8.515851    9.092313    0.000000    0.000000    0.000000
    3.900000    9.405524    8.262428    8.512325    0.000000    0.000000    0.000000
    4.000000    9.007177    8.011392    7.974264    0.000000   -0.000000    0.000000
    4.100000    8.609247    7.648870    7.486334    0.000000   -0.000000    0.000000
    4.200000    8.272919    7.232825    7.069848    0.000000    0.000000    0.000000
    4.300000    7.983214    6.798041    6.670860    0.000000   -0.000000    0.000000
    4.400000    7.620264    6.303973    6.199260    0.000000    0.000000    0.000000
    4.500000    7.092972    5.785980    5.675130    0.000000   -0.000000    0.000000
    4.600000    6.459140    5.339804    5.233971    0.000000    0.000000    0.000000
    4.700000    5.896550    5.034593    4.952261    0.000000    0.000000    0.000000
    4.800000    5.523210    4.886731    4.785692    0.000000   -0.000000    0.000000
    4.900000    5.303560    4.834232    4.656385    0.000000   -0.000000    0.000000
    5.000000    5.138735    4.793535    4.498200    0.000000   -0.000000    0.000000
    5.100000    4.965574    4.733022    4.288854    0.000000    0.000000    0.000000
    5.200000    4.777548    4.658377    4.101754    0.000000    0.000000    0.000000
    5.300000    4.597492    4.581666    4.030752    0.000000    0.000000    0.000000
    5.400000    4.442220    4.493417    4.061749    0.000000   -0.000000    0.000000
    5.500000    4.299923    4.347796    4.087917    0.000000    0.000000    0.000000
    5.600000    4.127051    4.127188    4.028716    0.000000    0.000000    0.000000
    5.700000    3.894904    3.885246    3.901174    0.000000   -0.000000    0.000000
    5.800000    3.635152    3.665266    3.762932    0.000000    0.000000    0.000000
    5.900000    3.404349    3.455243    3.615467    0.000000   -0.000000    0.000000
    6.000000    3.214248    3.239209    3.422357    0.000000    0.000000    0.000000
    6.100000    3.024171    3.023178    3.181335    0.000000   -0.000000    0.000000
    6.200000    2.808864    2.822629    2.933345    0.000000    0.000000    0.000000
    6.300000    2.596587    2.652689    2.737623    0.000000    0.000000    0.000000
    6.400000    2.417414    2.524322    2.617514    0.000000    0.000000    0.000000
    6.500000    2.254352    2.433851    2.535139    0.000000    0.000000    0.000000
    6.600000    2.090346    2.359340    2.452106    0.000000   -0.000000    0.000000
    6.700000    1.954190    2.287964    2.374016    0.000000    0.000000    0.000000
    6.800000    1.870798    2.235595    2.318940    0.000000    0.000000    0.000000
    6.900000    1.829141    2.222284    2.287476    0.000000    0.000000    0.000000
    7.000000    1.824753    2.249401    2.281047    0.000000   -0.000000    0.000000
    7.100000    1.876431    2.314869    2.324023    0.000000   -0.000000    0.000000
    7.200000    1.985126    2.418775    2.442121    0.000000   -0.000000    0.000000
    7.300000    2.113281    2.552779    2.617687    0.000000    0.000000    0.000000
    7.400000    2.216813    2.711701    2.795099    0.000000    0.000000    0.000000
    7.500000    2.283938    2.860928    2.918370    0.000000    0.000000    0.000000
    7.600000    2.324981    2.906398    2.928335    0.000000    0.000000    0.000000
    7.700000    2.337779    2.804244    2.783486    0.000000    0.000000    0.000000
    7.800000    2.325219    2.621074    2.522784    0.000000   -0.000000    0.000000
    7.900000    2.309394    2.437012    2.245798    0.000000   -0.000000    0.000000
    8.000000    2.302943    2.301348    2.034422    0.000000   -0.000000    0.000000
    8.100000    2.305925    2.233219    1.907300    0.000000   -0.000000    0.000000
    8.200000    2.325382    2.205192    1.822130    0.000000    0.000000    0.000000
    8.300000    2.353585    2.172288    1.725097    0.000000   -0.000000    0.000000
    8.400000    2.346224    2.118476    1.608263    0.000000   -0.000000    0.000000
    8.500000    2.256731    2.064126    1.510839    0.000000    0.000000    0.000000
    8.600000    2.091848    2.019851    1.452447    0.000000    0.000000    0.000000
    8.700000    1.930221    1.966301    1.400285    0.000000    0.000000    0.000000
    8.800000    1.845394    1.896273    1.328805    0.000000    0.000000    0.000000
    8.900000    1.819756    1.827684    1.259698    0.000000    0.000000    0.000000
    9.000000    1.779867    1.778240    1.216703    0.000000    0.000000    0.000000
    9.100000    1.695991    1.736291    1.189304    0.000000   -0.000000    0.000000
    9.200000    1.597250    1.665778    1.158478    0.000000    0.000000    0.000000
    9.300000    1.506358    1.557016    1.125404    0.000000   -0.000000    0.000000
    9.400000    1.424952    1.442912    1.104047    0.000000   -0.000000    0.000000
    9.500000    1.370512    1.360331    1.104045    0.000000   -0.000000    0.000000
    9.600000    1.366443    1.320841    1.128317    0.000000   -0.000000    0.000000
    9.700000    1.403733    1.317333    1.172661    0.000000    0.000000    0.000000
    9.800000    1.448885    1.336461    1.219115    0.000000   -0.000000    0.000000
    9.900000    1.473594    1.359486    1.253094    0.000000   -0.000000    0.000000
   10.000000    1.462504    1.365180    1.288250    0.000000   -0.000000    0.000000
   10.100000    1.419021    1.345674    1.342589    0.000000   -0.000000    0.000000
   10.200000    1.364905    1.320710    1.399874    0.000000   -0.000000    0.000000
   10.300000    1.319728    1.318655    1.424858    0.000000    0.000000    0.000000
   10.500000    1.274670    1.373595    1.389985    0.000000    0.000000    0.000000
   11.000000    1.153564    1.470694    1.356140    0.000000    0.000000    0.000000
   11.500000    1.090104    1.229120    1.328674    0.000000   -0.000000    0.000000
   12.000000    0.982508    0.999260    1.058581    0.000000    0.000000    0.000000
   12.500000    0.825952    0.826591    0.837692    0.000000    0.000000    0.000000
   13.000000    0.701710    0.684616    0.659681    0.000000    0.000000    0.000000
   13.500000    0.663483    0.577806    0.527334    0.000000   -0.000000    0.000000
   14.000000    0.528028    0.481404    0.510782    0.000000    0.000000    0.000000
   14.500000    0.436761    0.432878    0.493315    0.000000    0.000000    0.000000
   15.000000    0.407875    0.399173    0.437583    0.000000   -0.000000    0.000000
   15.500000    0.350261    0.367140    0.348116    0.000000   -0.000000    0.000000
   16.000000    0.328541    0.313823    0.277557    0.000000   -0.000000    0.000000
   16.500000    0.298898    0.274713    0.231844    0.000000   -0.000000    0.000000
   17.000000    0.236724    0.243820    0.203178    0.000000    0.000000    0.000000
   17.500000    0.202718    0.199733    0.173262    0.000000    0.000000    0.000000
   18.000000    0.178892    0.163512    0.145431    0.000000    0.000000    0.000000
   18.500000    0.161403    0.148433    0.134813    0.000000   -0.000000    0.000000
   19.000000    0.142708    0.131749    0.133343    0.000000   -0.000000    0.000000
```

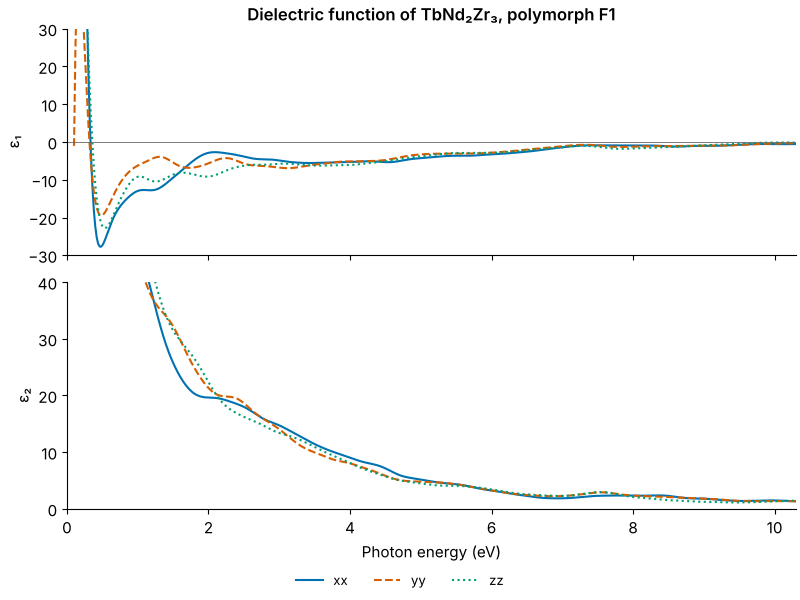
Ordering F1-1 (Pbcm). The real (top) and imaginary (bottom) diagonal parts of the dielectric tensor from independent transitions in r²SCAN+rVV10, with the free electrons' term. It is drawn from 0.1 eV, with the scales cut.

The table gives the tensor that results, in the axes above, each value as a mean over 0.02 eV. The complex index is n + ik = √ε, the absorption coefficient is α = 4πk/λ, and the reflectance face on is |(√ε − 1)/(√ε + 1)|². In the table n, k and α are those of the mean of the tensor's diagonal, and R is the mean over its three principal polarisations.

| Energy (eV) | ε₁ xx | ε₁ yy | ε₁ zz | ε₂ xx | ε₂ yy | ε₂ zz | n | k | α (1/µm) | R (%) |
| --- | --- | --- | --- | --- | --- | --- | --- | --- | --- | --- |
| 0.2 | 133.70 | 42.54 | 88.02 | 306.35 | 246.85 | 269.90 | 13.716 | 10.002 | 20.27 | 82.7 |
| 0.3 | 20.65 | 5.71 | 24.93 | 244.32 | 191.49 | 220.81 | 10.877 | 10.061 | 30.59 | 82.0 |
| 0.4 | -22.37 | -15.63 | -11.07 | 169.00 | 140.45 | 165.92 | 8.454 | 9.372 | 37.99 | 80.9 |
| 0.5 | -27.38 | -19.38 | -22.24 | 117.97 | 103.20 | 122.05 | 6.844 | 8.358 | 42.35 | 79.1 |
| 0.6 | -22.72 | -16.42 | -21.61 | 89.37 | 79.58 | 92.32 | 5.880 | 7.405 | 45.03 | 76.9 |
| 0.7 | -18.51 | -12.53 | -17.49 | 72.91 | 65.05 | 73.78 | 5.302 | 6.655 | 47.22 | 74.7 |
| 0.8 | -15.94 | -9.53 | -13.55 | 61.90 | 55.70 | 62.28 | 4.917 | 6.098 | 49.44 | 72.7 |
| 0.9 | -14.12 | -7.52 | -10.64 | 53.79 | 49.20 | 54.98 | 4.636 | 5.679 | 51.80 | 71.0 |
| 1.0 | -12.97 | -6.26 | -9.21 | 47.79 | 44.33 | 50.32 | 4.412 | 5.380 | 54.53 | 69.7 |
| 1.1 | -12.72 | -5.36 | -9.49 | 42.85 | 40.37 | 46.53 | 4.185 | 5.167 | 57.61 | 68.7 |
| 1.2 | -12.79 | -4.46 | -10.32 | 37.96 | 37.34 | 42.22 | 3.940 | 4.971 | 60.46 | 67.9 |
| 1.3 | -12.28 | -3.94 | -10.37 | 33.12 | 35.41 | 37.72 | 3.718 | 4.763 | 62.76 | 67.0 |
| 1.4 | -11.02 | -4.35 | -9.57 | 28.96 | 34.00 | 34.03 | 3.541 | 4.566 | 64.79 | 66.0 |
| 1.5 | -9.45 | -5.45 | -8.65 | 25.76 | 32.22 | 31.48 | 3.390 | 4.398 | 66.86 | 65.0 |
| 1.6 | -7.86 | -6.43 | -8.16 | 23.31 | 29.81 | 29.70 | 3.249 | 4.248 | 68.89 | 64.0 |
| 1.7 | -6.27 | -6.84 | -8.23 | 21.49 | 27.23 | 28.17 | 3.121 | 4.105 | 70.74 | 63.0 |
| 1.8 | -4.77 | -6.74 | -8.63 | 20.32 | 24.88 | 26.50 | 3.009 | 3.971 | 72.45 | 62.0 |
| 1.9 | -3.57 | -6.32 | -9.06 | 19.77 | 22.89 | 24.54 | 2.912 | 3.847 | 74.07 | 61.1 |
| 2.0 | -2.87 | -5.65 | -9.16 | 19.62 | 21.31 | 22.36 | 2.829 | 3.728 | 75.58 | 60.2 |
| 2.1 | -2.70 | -4.88 | -8.74 | 19.55 | 20.28 | 20.29 | 2.768 | 3.620 | 77.05 | 59.5 |
| 2.2 | -2.86 | -4.33 | -7.98 | 19.32 | 19.86 | 18.69 | 2.728 | 3.536 | 78.84 | 58.8 |
| 2.3 | -3.13 | -4.37 | -7.21 | 18.94 | 19.76 | 17.60 | 2.692 | 3.485 | 81.25 | 58.4 |
| 2.4 | -3.45 | -4.97 | -6.65 | 18.50 | 19.45 | 16.84 | 2.638 | 3.461 | 84.20 | 58.3 |
| 2.5 | -3.87 | -5.70 | -6.28 | 17.97 | 18.63 | 16.22 | 2.559 | 3.440 | 87.17 | 58.3 |
| 2.6 | -4.29 | -6.14 | -6.07 | 17.27 | 17.53 | 15.69 | 2.470 | 3.406 | 89.76 | 58.3 |
| 2.7 | -4.54 | -6.28 | -6.02 | 16.44 | 16.50 | 15.16 | 2.385 | 3.362 | 92.00 | 58.1 |
| 2.8 | -4.60 | -6.38 | -6.02 | 15.73 | 15.67 | 14.53 | 2.308 | 3.316 | 94.10 | 57.9 |
| 2.9 | -4.68 | -6.57 | -5.93 | 15.21 | 14.89 | 13.88 | 2.238 | 3.276 | 96.28 | 57.8 |
| 3.0 | -4.92 | -6.79 | -5.77 | 14.72 | 14.03 | 13.37 | 2.165 | 3.242 | 98.59 | 57.9 |
| 3.1 | -5.19 | -6.93 | -5.73 | 14.10 | 13.04 | 13.00 | 2.084 | 3.209 | 100.82 | 58.0 |
| 3.2 | -5.38 | -6.86 | -5.85 | 13.41 | 12.02 | 12.61 | 2.001 | 3.168 | 102.75 | 58.0 |
| 3.3 | -5.51 | -6.59 | -6.03 | 12.73 | 11.13 | 12.11 | 1.922 | 3.120 | 104.36 | 58.0 |
| 3.4 | -5.57 | -6.26 | -6.17 | 12.06 | 10.46 | 11.53 | 1.849 | 3.069 | 105.75 | 57.9 |
| 3.5 | -5.56 | -5.99 | -6.25 | 11.41 | 9.94 | 10.91 | 1.781 | 3.018 | 107.06 | 57.8 |
| 3.6 | -5.50 | -5.80 | -6.27 | 10.83 | 9.44 | 10.29 | 1.717 | 2.967 | 108.26 | 57.6 |
| 3.7 | -5.43 | -5.58 | -6.22 | 10.32 | 8.95 | 9.70 | 1.657 | 2.914 | 109.27 | 57.4 |
| 3.8 | -5.36 | -5.33 | -6.17 | 9.87 | 8.56 | 9.17 | 1.607 | 2.864 | 110.30 | 57.2 |
| 3.9 | -5.33 | -5.17 | -6.14 | 9.44 | 8.29 | 8.65 | 1.557 | 2.824 | 111.61 | 57.1 |
| 4.0 | -5.30 | -5.14 | -6.10 | 8.99 | 8.01 | 8.07 | 1.500 | 2.786 | 112.95 | 57.2 |
| 4.1 | -5.22 | -5.14 | -5.95 | 8.57 | 7.62 | 7.49 | 1.440 | 2.741 | 113.89 | 57.3 |
| 4.2 | -5.13 | -5.10 | -5.73 | 8.21 | 7.21 | 6.98 | 1.387 | 2.692 | 114.58 | 57.2 |
| 4.3 | -5.11 | -5.04 | -5.53 | 7.93 | 6.78 | 6.56 | 1.338 | 2.649 | 115.45 | 57.2 |
| 4.4 | -5.21 | -4.96 | -5.35 | 7.61 | 6.32 | 6.14 | 1.281 | 2.610 | 116.42 | 57.5 |
| 4.5 | -5.34 | -4.78 | -5.13 | 7.12 | 5.81 | 5.69 | 1.213 | 2.560 | 116.76 | 57.7 |
| 4.6 | -5.30 | -4.47 | -4.83 | 6.50 | 5.36 | 5.31 | 1.150 | 2.488 | 116.00 | 57.5 |
| 4.7 | -5.05 | -4.08 | -4.52 | 5.93 | 5.05 | 5.02 | 1.110 | 2.404 | 114.54 | 56.6 |
| 4.8 | -4.71 | -3.73 | -4.24 | 5.57 | 4.90 | 4.81 | 1.093 | 2.328 | 113.28 | 55.3 |
| 4.9 | -4.45 | -3.47 | -3.99 | 5.35 | 4.83 | 4.63 | 1.087 | 2.270 | 112.73 | 54.2 |
| 5.0 | -4.28 | -3.29 | -3.79 | 5.15 | 4.79 | 4.47 | 1.079 | 2.225 | 112.74 | 53.4 |
| 5.1 | -4.13 | -3.18 | -3.59 | 4.93 | 4.74 | 4.30 | 1.066 | 2.184 | 112.90 | 52.8 |
| 5.2 | -3.97 | -3.12 | -3.37 | 4.72 | 4.69 | 4.15 | 1.054 | 2.144 | 113.02 | 52.2 |
| 5.3 | -3.81 | -3.10 | -3.15 | 4.56 | 4.60 | 4.07 | 1.046 | 2.109 | 113.28 | 51.5 |
| 5.4 | -3.69 | -3.10 | -2.99 | 4.44 | 4.47 | 4.06 | 1.038 | 2.083 | 114.02 | 51.1 |
| 5.5 | -3.64 | -3.11 | -2.93 | 4.33 | 4.32 | 4.05 | 1.024 | 2.067 | 115.25 | 51.0 |
| 5.6 | -3.65 | -3.11 | -2.91 | 4.15 | 4.12 | 3.99 | 0.996 | 2.053 | 116.52 | 51.3 |
| 5.7 | -3.63 | -3.08 | -2.90 | 3.90 | 3.90 | 3.89 | 0.960 | 2.031 | 117.35 | 51.8 |
| 5.8 | -3.54 | -3.02 | -2.90 | 3.63 | 3.68 | 3.77 | 0.922 | 2.001 | 117.65 | 52.1 |
| 5.9 | -3.40 | -2.94 | -2.90 | 3.40 | 3.46 | 3.60 | 0.886 | 1.966 | 117.58 | 52.2 |
| 6.0 | -3.27 | -2.84 | -2.88 | 3.21 | 3.24 | 3.41 | 0.852 | 1.929 | 117.30 | 52.3 |
| 6.1 | -3.17 | -2.71 | -2.81 | 3.03 | 3.04 | 3.19 | 0.817 | 1.888 | 116.74 | 52.4 |
| 6.2 | -3.05 | -2.57 | -2.71 | 2.81 | 2.84 | 2.97 | 0.781 | 1.840 | 115.62 | 52.3 |
| 6.3 | -2.90 | -2.39 | -2.55 | 2.61 | 2.67 | 2.78 | 0.753 | 1.783 | 113.87 | 51.8 |
| 6.4 | -2.73 | -2.21 | -2.37 | 2.43 | 2.53 | 2.64 | 0.734 | 1.725 | 111.89 | 50.9 |
| 6.5 | -2.57 | -2.02 | -2.20 | 2.25 | 2.42 | 2.53 | 0.720 | 1.668 | 109.89 | 49.8 |
| 6.6 | -2.37 | -1.84 | -2.05 | 2.08 | 2.34 | 2.44 | 0.710 | 1.609 | 107.63 | 48.6 |
| 6.7 | -2.12 | -1.66 | -1.89 | 1.94 | 2.27 | 2.37 | 0.709 | 1.546 | 105.01 | 46.8 |
| 6.8 | -1.87 | -1.47 | -1.73 | 1.87 | 2.23 | 2.32 | 0.719 | 1.485 | 102.33 | 44.5 |
| 6.9 | -1.63 | -1.28 | -1.57 | 1.84 | 2.21 | 2.28 | 0.739 | 1.428 | 99.87 | 41.8 |
| 7.0 | -1.41 | -1.09 | -1.40 | 1.84 | 2.25 | 2.26 | 0.769 | 1.376 | 97.61 | 39.0 |
| 7.1 | -1.20 | -0.93 | -1.20 | 1.89 | 2.32 | 2.31 | 0.815 | 1.333 | 95.95 | 36.0 |
| 7.2 | -1.03 | -0.82 | -1.05 | 1.99 | 2.44 | 2.45 | 0.872 | 1.314 | 95.90 | 33.5 |
| 7.3 | -0.94 | -0.76 | -1.00 | 2.11 | 2.59 | 2.65 | 0.925 | 1.325 | 98.01 | 32.4 |
| 7.4 | -0.90 | -0.78 | -1.09 | 2.22 | 2.76 | 2.83 | 0.958 | 1.358 | 101.84 | 32.6 |
| 7.5 | -0.90 | -0.92 | -1.28 | 2.28 | 2.88 | 2.93 | 0.963 | 1.400 | 106.41 | 33.7 |
| 7.6 | -0.91 | -1.11 | -1.51 | 2.31 | 2.88 | 2.90 | 0.940 | 1.436 | 110.58 | 35.3 |
| 7.7 | -0.91 | -1.27 | -1.72 | 2.33 | 2.75 | 2.74 | 0.898 | 1.451 | 113.26 | 36.9 |
| 7.8 | -0.92 | -1.32 | -1.82 | 2.33 | 2.58 | 2.49 | 0.855 | 1.443 | 114.11 | 38.0 |
| 7.9 | -0.93 | -1.29 | -1.80 | 2.33 | 2.42 | 2.25 | 0.822 | 1.420 | 113.69 | 38.4 |
| 8.0 | -0.93 | -1.23 | -1.72 | 2.31 | 2.32 | 2.07 | 0.802 | 1.391 | 112.82 | 38.3 |
| 8.1 | -0.91 | -1.16 | -1.65 | 2.30 | 2.26 | 1.95 | 0.793 | 1.367 | 112.26 | 37.9 |
| 8.2 | -0.91 | -1.13 | -1.59 | 2.31 | 2.22 | 1.84 | 0.786 | 1.351 | 112.32 | 37.8 |
| 8.3 | -0.94 | -1.12 | -1.53 | 2.35 | 2.19 | 1.71 | 0.776 | 1.341 | 112.80 | 38.0 |
| 8.4 | -1.04 | -1.11 | -1.44 | 2.35 | 2.13 | 1.60 | 0.761 | 1.332 | 113.37 | 38.3 |
| 8.5 | -1.16 | -1.09 | -1.34 | 2.27 | 2.07 | 1.52 | 0.739 | 1.319 | 113.65 | 38.7 |
| 8.6 | -1.22 | -1.07 | -1.25 | 2.10 | 2.01 | 1.45 | 0.714 | 1.300 | 113.31 | 38.8 |
| 8.7 | -1.18 | -1.05 | -1.18 | 1.94 | 1.96 | 1.38 | 0.691 | 1.271 | 112.10 | 38.7 |
| 8.8 | -1.09 | -1.03 | -1.09 | 1.84 | 1.89 | 1.30 | 0.678 | 1.237 | 110.36 | 38.1 |
| 8.9 | -1.03 | -1.00 | -0.98 | 1.81 | 1.83 | 1.25 | 0.675 | 1.208 | 108.97 | 37.2 |
| 9.0 | -1.03 | -0.98 | -0.88 | 1.78 | 1.79 | 1.23 | 0.673 | 1.189 | 108.42 | 36.5 |
| 9.1 | -1.03 | -0.98 | -0.80 | 1.70 | 1.75 | 1.21 | 0.662 | 1.173 | 108.16 | 36.2 |
| 9.2 | -1.00 | -0.99 | -0.74 | 1.59 | 1.66 | 1.18 | 0.643 | 1.150 | 107.24 | 36.2 |
| 9.3 | -0.94 | -0.96 | -0.66 | 1.50 | 1.55 | 1.13 | 0.625 | 1.115 | 105.10 | 35.6 |
| 9.4 | -0.85 | -0.89 | -0.56 | 1.42 | 1.44 | 1.10 | 0.617 | 1.071 | 101.99 | 34.2 |
| 9.5 | -0.75 | -0.78 | -0.45 | 1.38 | 1.36 | 1.11 | 0.625 | 1.026 | 98.77 | 32.2 |
| 9.6 | -0.64 | -0.68 | -0.36 | 1.37 | 1.33 | 1.12 | 0.645 | 0.989 | 96.20 | 29.8 |
| 9.7 | -0.57 | -0.58 | -0.28 | 1.41 | 1.32 | 1.16 | 0.671 | 0.964 | 94.77 | 27.8 |
| 9.8 | -0.54 | -0.51 | -0.22 | 1.45 | 1.33 | 1.20 | 0.697 | 0.953 | 94.66 | 26.3 |
| 9.9 | -0.55 | -0.47 | -0.17 | 1.47 | 1.36 | 1.26 | 0.715 | 0.952 | 95.57 | 25.6 |
| 10.0 | -0.57 | -0.45 | -0.15 | 1.47 | 1.36 | 1.31 | 0.722 | 0.954 | 96.74 | 25.5 |
| 10.1 | -0.59 | -0.43 | -0.14 | 1.42 | 1.35 | 1.35 | 0.722 | 0.952 | 97.44 | 25.5 |
| 10.2 | -0.58 | -0.38 | -0.15 | 1.37 | 1.32 | 1.40 | 0.721 | 0.944 | 97.60 | 25.3 |
| 10.5 | -0.48 | -0.25 | -0.21 | 1.27 | 1.39 | 1.38 | 0.732 | 0.920 | 97.87 | 24.0 |
| 11.0 | -0.38 | -0.37 | -0.24 | 1.16 | 1.45 | 1.35 | 0.717 | 0.920 | 102.62 | 24.6 |
| 11.5 | -0.27 | -0.45 | -0.30 | 1.08 | 1.25 | 1.32 | 0.680 | 0.895 | 104.31 | 25.0 |
| 12.0 | -0.27 | -0.39 | -0.37 | 0.99 | 1.00 | 1.07 | 0.604 | 0.842 | 102.36 | 26.4 |
| 12.5 | -0.19 | -0.28 | -0.27 | 0.82 | 0.82 | 0.83 | 0.553 | 0.746 | 94.46 | 25.5 |
| 13.0 | -0.06 | -0.16 | -0.15 | 0.70 | 0.68 | 0.66 | 0.533 | 0.637 | 83.97 | 22.7 |
| 13.5 | -0.01 | -0.04 | 0.02 | 0.67 | 0.58 | 0.53 | 0.540 | 0.550 | 75.28 | 19.3 |
| 14.0 | 0.08 | 0.11 | 0.18 | 0.52 | 0.48 | 0.52 | 0.566 | 0.449 | 63.64 | 14.8 |
| 14.5 | 0.23 | 0.22 | 0.24 | 0.43 | 0.42 | 0.49 | 0.605 | 0.371 | 54.56 | 10.8 |
| 15.0 | 0.32 | 0.33 | 0.31 | 0.41 | 0.41 | 0.44 | 0.650 | 0.320 | 48.70 | 8.0 |
| 15.5 | 0.42 | 0.40 | 0.36 | 0.35 | 0.36 | 0.35 | 0.679 | 0.260 | 40.91 | 6.0 |
| 16.0 | 0.52 | 0.49 | 0.48 | 0.33 | 0.31 | 0.28 | 0.737 | 0.208 | 33.79 | 3.7 |
| 16.5 | 0.59 | 0.59 | 0.59 | 0.30 | 0.28 | 0.23 | 0.786 | 0.170 | 28.49 | 2.3 |
| 17.0 | 0.68 | 0.68 | 0.71 | 0.24 | 0.24 | 0.20 | 0.841 | 0.136 | 23.36 | 1.3 |
| 17.5 | 0.80 | 0.78 | 0.82 | 0.20 | 0.20 | 0.17 | 0.899 | 0.106 | 18.81 | 0.6 |
| 18.0 | 0.93 | 0.91 | 0.96 | 0.18 | 0.17 | 0.15 | 0.970 | 0.084 | 15.41 | 0.2 |
| 18.5 | 1.07 | 1.06 | 1.12 | 0.16 | 0.15 | 0.13 | 1.043 | 0.071 | 13.33 | 0.2 |
| 19.0 | 1.31 | 1.29 | 1.35 | 0.14 | 0.13 | 0.13 | 1.149 | 0.059 | 11.38 | 0.6 |

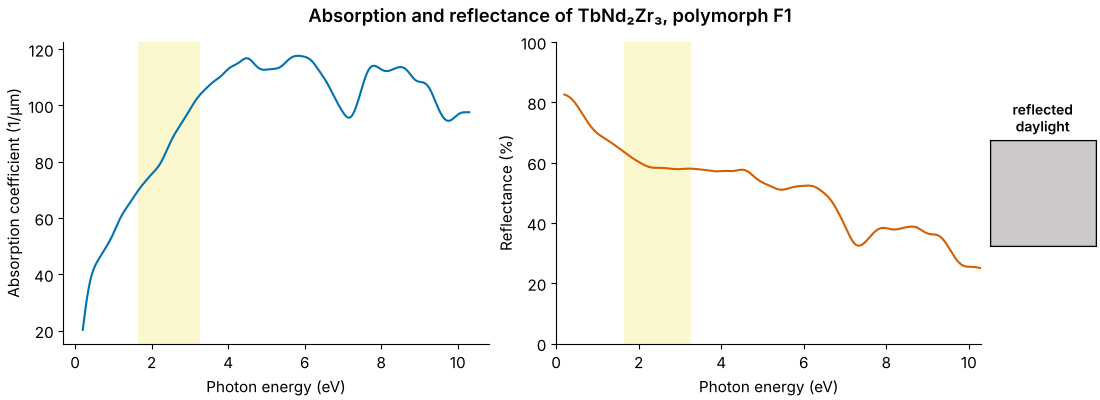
Ordering F1-1 (Pbcm). The absorption coefficient of the mean permittivity (left), and the reflectance face on as a mean over polarisations, smoothed by 0.05 eV (middle). Yellow marks the visible range. The square is the colour of reflected daylight.

Reflected daylight has the CIELAB coordinates L* 81, a* 1, b* 1, which is light grey.

These are the most prominent peaks of the mean ε₂ between bands below 10 eV, after smoothing by 0.1 eV.

| Energy (eV) | ε₂ |
| --- | --- |
| 7.56 | 2.66 |

#### Energy loss and films

A fast electron loses energy in proportion to −Im(1/ε), which peaks at a plasmon, where ε₁ passes through zero. A peak at which ε₁ stays far from zero comes from transitions between bands, and the main plasmon can lie above the range shown. Local fields, which are left out, move such peaks.

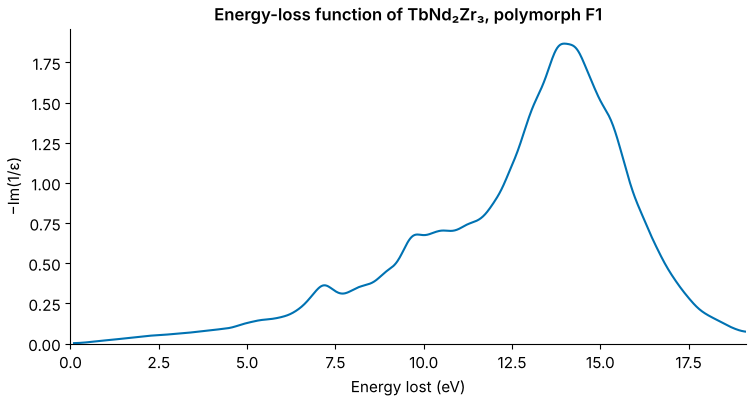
Ordering F1-1 (Pbcm). The loss function of the mean permittivity, as fast electrons would see it at small angles, smoothed by 0.1 eV.

| Peak (eV) | −Im(1/ε) | ε₁ there | ε₂ there |
| --- | --- | --- | --- |
| 13.98 | 1.87 | 0.11 | 0.51 |

A free-standing film of thickness d passes the share |(1 − r²) e^(iδ) / (1 − r² e^(2iδ))|² of the light, with r = (√ε − 1)/(√ε + 1) and δ = 2π √ε d/λ. The table gives it in %, for the mean permittivity.

| Wavelength (nm) | 5 nm | 20 nm | 50 nm |
| --- | --- | --- | --- |
| 193 | 64.9 | 15.4 | 0.6 |
| 248 | 55.1 | 10.9 | 0.4 |
| 355 | 43.4 | 7.5 | 0.3 |
| 405 | 41.2 | 7.3 | 0.4 |
| 486 | 40.3 | 7.7 | 0.6 |
| 589 | 41.9 | 8.7 | 0.9 |
| 656 | 41.5 | 8.7 | 1.0 |
| 1064 | 38.7 | 8.0 | 1.2 |
| 1550 | 38.3 | 8.0 | 1.5 |
| 2500 | 33.2 | 6.2 | 1.2 |

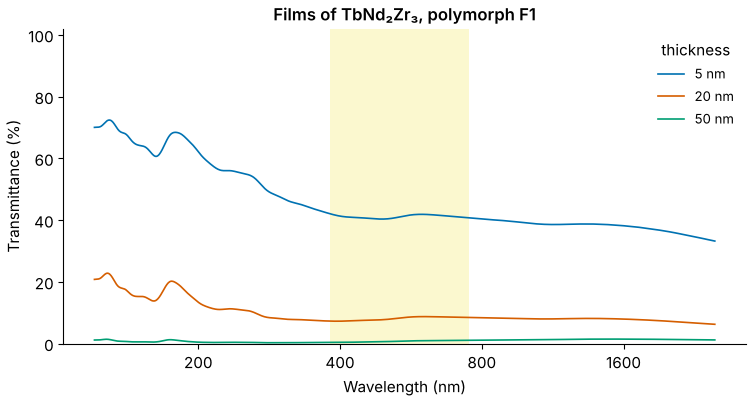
Ordering F1-1 (Pbcm). The transmittance of free-standing films of fine grains. Yellow marks the visible range.

#### Error bars

Each value was found again on each mesh alone. Its error bar is their standard deviation. The meshes are close to each other, and all have the same count along a₃, so that covers only part of the sampling's error, and not the smearing, the functional or the assumed damping. Every mesh has the carriers' plasma energies, whose own error is left out.

|  | Value | 9×9×2 | 10×9×2 | 10×10×2 | ± |
| --- | --- | --- | --- | --- | --- |
| Reflectance at 193 nm (%) | 50.7 | 51.1 | 50.4 | 50.5 | 0.4 |
| Reflectance at 450 nm (%) | 58.0 | 58.3 | 57.9 | 58.0 | 0.2 |
| Reflectance at 589 nm (%) | 59.4 | 59.5 | 59.4 | 59.4 | 0.1 |
| Reflectance at 1550 nm (%) | 72.7 | 72.6 | 72.7 | 72.8 | 0.1 |

### Ordering F1-204 (P1)

#### Set-up

The cell has 48 atoms, and these vectors in Å, which fix the axes x, y and z and all fractional coordinates: a₁ = (7.5711, 0.0000, 0.0000); a₂ = (0.4383, 7.5609, 0.0000); a₃ = (0.0306, 0.0327, 24.1339). The 4f electrons of Nd and Tb are kept in the core, so their levels, moments and transitions are left out. The ground state is that of r²SCAN+rVV10 in VASP, at 600 eV on a 5×5×2 mesh, with 536 valence electrons.

```
       N       E                     dE             d eps       ncg     rms          rms(c)
DAV:   1    -0.144102398253E+04   -0.14410E+04   -0.19201E+02 24720   0.399E+01    0.574E+01
DAV:   2    -0.450256116963E+04   -0.30615E+04   -0.38490E+04 27000   0.111E+02    0.292E+02
DAV:   3    -0.171883037563E+04    0.27837E+04   -0.56815E+03 24780   0.149E+02    0.987E+01
DAV:   4    -0.116139754104E+04    0.55743E+03   -0.14982E+03 22755   0.569E+01    0.612E+01
DAV:   5    -0.122122036133E+04   -0.59823E+02   -0.89945E+02 24510   0.322E+01    0.267E+01
DAV:   6    -0.128734362741E+04   -0.66123E+02   -0.52567E+02 24630   0.228E+01    0.234E+01
DAV:   7    -0.129483004561E+04   -0.74864E+01   -0.15352E+02 22320   0.171E+01    0.124E+01
DAV:   8    -0.129809951695E+04   -0.32695E+01   -0.34836E+01 23265   0.819E+00    0.134E+01
DAV:   9    -0.129831683750E+04   -0.21732E+00   -0.66162E+00 23955   0.336E+00    0.114E+01
DAV:  10    -0.129825823577E+04    0.58602E-01   -0.14235E+00 22665   0.196E+00    0.984E+00
DAV:  11    -0.129715314753E+04    0.11051E+01   -0.31964E+00 23580   0.296E+00    0.280E+00
DAV:  12    -0.129730097204E+04   -0.14782E+00   -0.14813E+00 24585   0.206E+00    0.252E+00
DAV:  13    -0.129732196725E+04   -0.20995E-01   -0.25828E-01 21045   0.954E-01    0.244E+00
DAV:  14    -0.129729222249E+04    0.29745E-01   -0.72753E-02 23820   0.534E-01    0.242E+00
DAV:  15    -0.129720386078E+04    0.88362E-01   -0.96001E-02 24510   0.647E-01    0.165E+00
DAV:  16    -0.129717158337E+04    0.32277E-01   -0.24677E-01 25515   0.101E+00    0.113E+00
DAV:  17    -0.129717745006E+04   -0.58667E-02   -0.78249E-02 20415   0.636E-01    0.604E-01
DAV:  18    -0.129717498812E+04    0.24619E-02   -0.16277E-02 23685   0.265E-01    0.505E-01
DAV:  19    -0.129717143209E+04    0.35560E-02   -0.32491E-03 22365   0.130E-01    0.420E-01
DAV:  20    -0.129716854692E+04    0.28852E-02   -0.64311E-03 25950   0.164E-01    0.260E-01
DAV:  21    -0.129716804833E+04    0.49859E-03   -0.22461E-03 22485   0.991E-02    0.186E-01
DAV:  22    -0.129716773632E+04    0.31202E-03   -0.11719E-03 23985   0.633E-02    0.117E-01
DAV:  23    -0.129716770160E+04    0.34714E-04   -0.37296E-04 23895   0.408E-02    0.795E-02
DAV:  24    -0.129716768582E+04    0.15781E-04   -0.15513E-04 18495   0.252E-02    0.364E-02
DAV:  25    -0.129716770794E+04   -0.22123E-04   -0.10803E-04 17310   0.200E-02    0.180E-02
DAV:  26    -0.129716770287E+04    0.50711E-05   -0.21497E-05 12180   0.143E-02
   1 F= -.12971677E+04 E0= -.12970476E+04  d E =-.240110E+00
```

Its density was then held while many empty bands were found on other meshes. ε₂ is the sum of the squared dipoles of all the vertical transitions at each energy, broadened by Gaussians of 0.2 eV, and ε₁ follows from it by the Kramers–Kronig relation. This treats electrons and holes as independent, so it has no excitons, no local fields and no transitions that need a phonon. These are the optical run's main settings.

```
ENCUT = 600
NBANDS = 647
ISMEAR = 0
SIGMA = 0.2
METAGGA = R2SCAN
LUSE_VDW = True
BPARAM = 11.95
CPARAM = 0.0093
ICHARG = 11
LOPTICS = True
OMEGAMAX = 120
NEDOS = 12001
CSHIFT = 0.01
```

#### Convergence

Bands cross the Fermi level, so there is no gap, and the free electrons screen light with a plasma energy ωp, which their velocities at the Fermi level set. The run has no spin. Magnetic order or a larger cell, which it doesn't allow, could open a gap. A run is complete up to its top band's lowest level, measured from the Fermi level, and VASP rounds the number of bands up to suit its processors.

On the 2×2×2 mesh VASP gives this tensor of ωp², in eV²:

```
 plasma frequency squared (from intraband transitions)
       0.000      -0.000       0.000
      -0.000       0.000       0.000
       0.000       0.000       0.000
```

On the 3×3×2 mesh VASP gives this tensor of ωp², in eV²:

```
 plasma frequency squared (from intraband transitions)
       2.717      -0.400       0.057
      -0.400       2.716      -0.018
       0.057      -0.018       0.419
```

On the 4×4×2 mesh VASP gives this tensor of ωp², in eV²:

```
 plasma frequency squared (from intraband transitions)
       2.234      -0.169      -0.008
      -0.169       2.308      -0.060
      -0.008      -0.060       0.343
```

| Mesh | Distinct points | Bands | Complete to (eV) | ωp² along x (eV²) | Along y | Along z |
| --- | --- | --- | --- | --- | --- | --- |
| 2×2×2 | 8 | 660 | 16.54 | 0.00 | 0.00 | 0.00 |
| 3×3×2 | 10 | 660 | 16.5 | 2.72 | 2.72 | 0.42 |
| 4×4×2 | 20 | 660 | 16.56 | 2.23 | 2.31 | 0.34 |

A metal's sums are rough, so the meshes are averaged. Symmetry cancels the velocity at every point of the 2×2×2 mesh, so its ωp² is left out of the mean, and it takes the others'. The free electrons add −ωp² / (ω (ω + iγ)) to the tensor, with an assumed damping γ of 0.1 eV. VASP's mean ωp² is 1.790 eV², whose root is 1.34 eV.

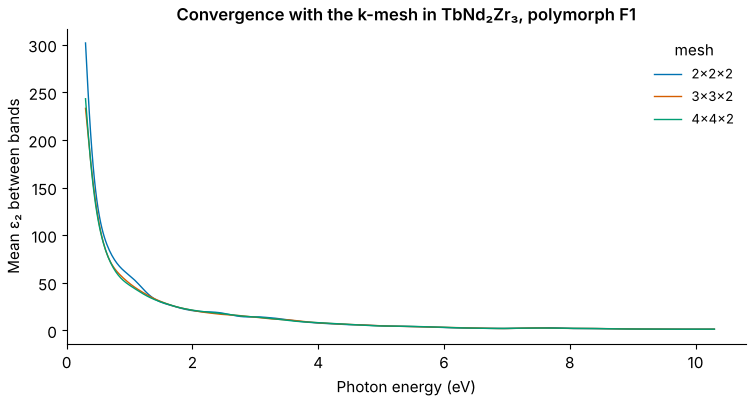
Ordering F1-204 (P1). The mean ε₂ of transitions between bands on each k-mesh, as calculated, with no shift and no further smoothing.

#### The spectrum

 These are rows of VASP's imaginary part, every 0.1 eV and then every 0.5, on the 4×4×2 mesh, which has only the transitions between bands.

```
  frequency dependent IMAGINARY DIELECTRIC FUNCTION (independent particle, no local field effects) density-density
     E(ev)      X         Y         Z
    0.100000  267.407822  271.310915  201.786833
    0.200000  330.907540  335.520037  267.657716
    0.300000  250.978336  254.294572  224.668484
    0.400000  164.859278  166.987073  162.567065
    0.500000  113.789470  115.235773  119.188777
    0.600000   85.675787   86.606355   92.507486
    0.700000   68.650755   69.252190   75.227859
    0.800000   57.927836   58.474378   63.232795
    0.900000   51.405051   51.984333   54.386960
    1.000000   47.330606   47.858955   47.362043
    1.100000   44.019510   44.353823   41.317904
    1.200000   40.604827   40.634054   36.122344
    1.300000   37.287127   37.076075   31.920371
    1.400000   34.489176   34.236281   28.503067
    1.500000   32.220141   32.068719   25.551970
    1.600000   30.117909   30.093487   23.114647
    1.700000   27.850400   27.920305   21.460425
    1.800000   25.514708   25.643595   20.682799
    1.900000   23.454233   23.589353   20.511790
    2.000000   21.795398   21.867391   20.440383
    2.100000   20.509873   20.498212   20.134201
    2.200000   19.620655   19.553331   19.647142
    2.300000   18.994428   18.887480   19.119286
    2.400000   18.332552   18.194653   18.484932
    2.500000   17.504938   17.364600   17.630761
    2.600000   16.582333   16.466617   16.681966
    2.700000   15.650745   15.567066   15.950674
    2.800000   14.784834   14.733424   15.664336
    2.900000   14.043566   14.028601   15.713703
    3.000000   13.437129   13.462981   15.565048
    3.100000   12.956599   13.013738   14.801696
    3.200000   12.536601   12.601392   13.682121
    3.300000   12.028392   12.079613   12.685437
    3.400000   11.339305   11.369049   11.884871
    3.500000   10.535827   10.553980   11.123062
    3.600000    9.773696    9.800469   10.373967
    3.700000    9.189682    9.233931    9.731574
    3.800000    8.796182    8.846878    9.271980
    3.900000    8.448011    8.486776    9.002795
    4.000000    7.989580    8.006775    8.858045
    4.100000    7.435045    7.437050    8.704430
    4.200000    6.929504    6.929480    8.434497
    4.300000    6.532599    6.537044    8.052042
    4.400000    6.184271    6.190670    7.609962
    4.500000    5.858858    5.859115    7.152771
    4.600000    5.573230    5.563688    6.694442
    4.700000    5.304911    5.292825    6.197245
    4.800000    5.035856    5.028092    5.677211
    4.900000    4.806031    4.797967    5.276299
    5.000000    4.649011    4.631072    5.077477
    5.100000    4.536121    4.505536    4.982516
    5.200000    4.431044    4.395346    4.880677
    5.300000    4.344301    4.313202    4.764416
    5.400000    4.288452    4.266302    4.648272
    5.500000    4.227763    4.216568    4.485092
    5.600000    4.106981    4.108223    4.213934
    5.700000    3.908556    3.920971    3.870774
    5.800000    3.672494    3.692139    3.567422
    5.900000    3.457130    3.477053    3.365554
    6.000000    3.271948    3.285719    3.219978
    6.100000    3.095128    3.103204    3.044319
    6.200000    2.934643    2.941216    2.808436
    6.300000    2.805908    2.811562    2.558977
    6.400000    2.691466    2.695059    2.346233
    6.500000    2.561974    2.564891    2.170330
    6.600000    2.420254    2.424548    2.024216
    6.700000    2.312956    2.319039    1.927865
    6.800000    2.277584    2.283896    1.893993
    6.900000    2.300872    2.305313    1.901301
    7.000000    2.354250    2.355214    1.925195
    7.100000    2.427757    2.424212    1.978074
    7.200000    2.521203    2.515029    2.075116
    7.300000    2.620114    2.616362    2.177167
    7.400000    2.697412    2.698664    2.228816
    7.500000    2.740614    2.743561    2.234305
    7.600000    2.734792    2.733715    2.237916
    7.700000    2.652581    2.642524    2.256523
    7.800000    2.509335    2.489158    2.285294
    7.900000    2.363433    2.338294    2.321946
    8.000000    2.242483    2.217925    2.366072
    8.100000    2.140833    2.116601    2.430149
    8.200000    2.056384    2.030522    2.508156
    8.300000    1.974069    1.947171    2.540444
    8.400000    1.877572    1.849143    2.475281
    8.500000    1.789159    1.754940    2.325566
    8.600000    1.732071    1.690508    2.133117
    8.700000    1.680305    1.638256    1.943341
    8.800000    1.610511    1.575439    1.806520
    8.900000    1.543938    1.516358    1.735836
    9.000000    1.497381    1.475226    1.692656
    9.100000    1.452725    1.434404    1.637651
    9.200000    1.389408    1.372338    1.555991
    9.300000    1.321489    1.304040    1.460886
    9.400000    1.282216    1.266607    1.396447
    9.500000    1.275725    1.265931    1.387622
    9.600000    1.274127    1.269862    1.405359
    9.700000    1.262416    1.258802    1.419593
    9.800000    1.256332    1.250634    1.432186
    9.900000    1.270486    1.263291    1.443274
   10.000000    1.294361    1.285868    1.436215
   10.100000    1.314770    1.306308    1.400969
   10.200000    1.342787    1.338276    1.350509
   10.300000    1.389344    1.389815    1.309073
   10.500000    1.465248    1.464775    1.272369
   11.000000    1.375787    1.365565    1.142427
   11.500000    1.241431    1.245852    1.089257
   12.000000    1.009737    1.013694    0.949382
   12.500000    0.803455    0.803151    0.802711
   13.000000    0.647062    0.644223    0.706577
   13.500000    0.561089    0.559022    0.662154
   14.000000    0.475388    0.476833    0.490586
   14.500000    0.484099    0.487452    0.433537
   15.000000    0.414373    0.416539    0.385065
   15.500000    0.348896    0.348395    0.360206
   16.000000    0.296321    0.294287    0.328905
   16.500000    0.241177    0.239149    0.286270
```

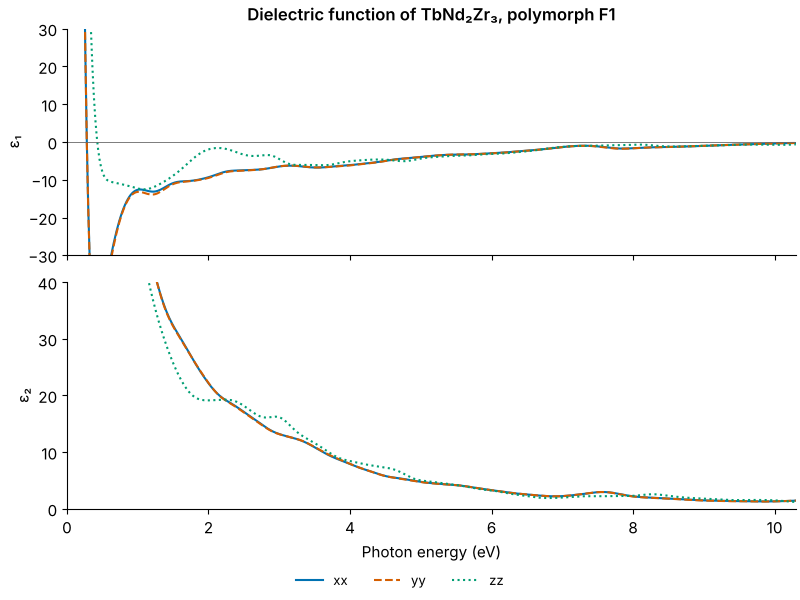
Ordering F1-204 (P1). The real (top) and imaginary (bottom) diagonal parts of the dielectric tensor from independent transitions in r²SCAN+rVV10, with the free electrons' term. It is drawn from 0.1 eV, with the scales cut.

The table gives the tensor that results, in the axes above, each value as a mean over 0.02 eV. The complex index is n + ik = √ε, the absorption coefficient is α = 4πk/λ, and the reflectance face on is |(√ε − 1)/(√ε + 1)|². In the table n, k and α are those of the mean of the tensor's diagonal, and R is the mean over its three principal polarisations.

| Energy (eV) | ε₁ xx | ε₁ yy | ε₁ zz | ε₂ xx | ε₂ yy | ε₂ zz | n | k | α (1/µm) | R (%) |
| --- | --- | --- | --- | --- | --- | --- | --- | --- | --- | --- |
| 0.2 | 121.44 | 122.50 | 161.92 | 401.24 | 405.73 | 245.96 | 15.991 | 10.974 | 22.25 | 84.2 |
| 0.3 | -16.75 | -17.26 | 54.67 | 289.81 | 293.28 | 213.20 | 11.671 | 11.372 | 34.58 | 83.7 |
| 0.4 | -50.21 | -51.35 | 6.27 | 184.17 | 186.44 | 158.83 | 8.589 | 10.273 | 41.65 | 82.5 |
| 0.5 | -43.61 | -44.81 | -7.88 | 123.69 | 125.00 | 117.70 | 6.862 | 8.899 | 45.10 | 80.5 |
| 0.6 | -32.44 | -33.37 | -10.42 | 92.05 | 92.72 | 92.35 | 5.933 | 7.785 | 47.34 | 78.2 |
| 0.7 | -23.65 | -24.16 | -10.87 | 74.27 | 74.69 | 76.53 | 5.390 | 6.972 | 49.47 | 75.9 |
| 0.8 | -17.57 | -17.85 | -11.30 | 63.72 | 64.25 | 65.41 | 5.037 | 6.399 | 51.88 | 74.0 |
| 0.9 | -14.02 | -14.35 | -11.79 | 57.14 | 57.83 | 56.83 | 4.766 | 6.008 | 54.81 | 72.5 |
| 1.0 | -12.66 | -13.22 | -12.31 | 52.44 | 53.13 | 49.67 | 4.504 | 5.745 | 58.23 | 71.5 |
| 1.1 | -12.76 | -13.53 | -12.53 | 48.10 | 48.57 | 43.28 | 4.211 | 5.539 | 61.75 | 70.9 |
| 1.2 | -13.14 | -13.93 | -12.14 | 43.40 | 43.54 | 37.65 | 3.903 | 5.320 | 64.71 | 70.1 |
| 1.3 | -12.81 | -13.41 | -11.28 | 38.75 | 38.66 | 32.93 | 3.629 | 5.067 | 66.76 | 69.1 |
| 1.4 | -11.81 | -12.21 | -10.19 | 35.00 | 34.85 | 29.02 | 3.426 | 4.810 | 68.26 | 67.9 |
| 1.5 | -10.88 | -11.16 | -8.93 | 32.34 | 32.19 | 25.73 | 3.278 | 4.590 | 69.78 | 66.6 |
| 1.6 | -10.47 | -10.64 | -7.46 | 30.22 | 30.08 | 23.03 | 3.149 | 4.410 | 71.51 | 65.5 |
| 1.7 | -10.37 | -10.45 | -5.80 | 28.09 | 28.02 | 21.00 | 3.027 | 4.247 | 73.17 | 64.3 |
| 1.8 | -10.18 | -10.24 | -4.15 | 25.94 | 25.96 | 19.76 | 2.921 | 4.089 | 74.60 | 63.2 |
| 1.9 | -9.82 | -9.94 | -2.81 | 23.94 | 24.02 | 19.22 | 2.837 | 3.946 | 76.00 | 62.2 |
| 2.0 | -9.34 | -9.52 | -1.97 | 22.15 | 22.21 | 19.12 | 2.768 | 3.822 | 77.47 | 61.3 |
| 2.1 | -8.71 | -8.91 | -1.62 | 20.64 | 20.63 | 19.18 | 2.714 | 3.712 | 79.01 | 60.6 |
| 2.2 | -8.07 | -8.24 | -1.68 | 19.53 | 19.48 | 19.25 | 2.677 | 3.628 | 80.89 | 60.0 |
| 2.3 | -7.68 | -7.82 | -2.10 | 18.74 | 18.66 | 19.21 | 2.636 | 3.579 | 83.44 | 59.7 |
| 2.4 | -7.56 | -7.66 | -2.75 | 17.96 | 17.87 | 18.86 | 2.569 | 3.548 | 86.31 | 59.6 |
| 2.5 | -7.51 | -7.58 | -3.36 | 17.09 | 17.00 | 18.16 | 2.482 | 3.508 | 88.90 | 59.5 |
| 2.6 | -7.43 | -7.47 | -3.69 | 16.20 | 16.12 | 17.27 | 2.393 | 3.453 | 90.99 | 59.3 |
| 2.7 | -7.32 | -7.34 | -3.66 | 15.32 | 15.24 | 16.47 | 2.315 | 3.386 | 92.66 | 58.9 |
| 2.8 | -7.12 | -7.12 | -3.47 | 14.44 | 14.38 | 16.10 | 2.258 | 3.317 | 94.12 | 58.5 |
| 2.9 | -6.80 | -6.78 | -3.65 | 13.70 | 13.66 | 16.21 | 2.222 | 3.268 | 96.05 | 58.1 |
| 3.0 | -6.48 | -6.46 | -4.52 | 13.18 | 13.15 | 16.14 | 2.178 | 3.250 | 98.83 | 58.1 |
| 3.1 | -6.30 | -6.28 | -5.54 | 12.81 | 12.80 | 15.33 | 2.107 | 3.238 | 101.73 | 58.3 |
| 3.2 | -6.29 | -6.27 | -6.03 | 12.48 | 12.48 | 14.11 | 2.028 | 3.211 | 104.15 | 58.4 |
| 3.3 | -6.44 | -6.42 | -6.08 | 12.08 | 12.10 | 13.08 | 1.952 | 3.182 | 106.41 | 58.6 |
| 3.4 | -6.64 | -6.62 | -6.07 | 11.53 | 11.56 | 12.30 | 1.871 | 3.154 | 108.67 | 58.9 |
| 3.5 | -6.77 | -6.74 | -6.13 | 10.84 | 10.88 | 11.59 | 1.781 | 3.117 | 110.59 | 59.2 |
| 3.6 | -6.75 | -6.73 | -6.18 | 10.11 | 10.19 | 10.80 | 1.690 | 3.067 | 111.91 | 59.4 |
| 3.7 | -6.61 | -6.62 | -6.09 | 9.45 | 9.55 | 9.97 | 1.607 | 3.004 | 112.64 | 59.4 |
| 3.8 | -6.42 | -6.49 | -5.78 | 8.89 | 8.98 | 9.22 | 1.539 | 2.933 | 112.95 | 59.1 |
| 3.9 | -6.26 | -6.36 | -5.39 | 8.39 | 8.44 | 8.72 | 1.486 | 2.866 | 113.28 | 58.7 |
| 4.0 | -6.12 | -6.21 | -5.10 | 7.89 | 7.91 | 8.41 | 1.438 | 2.806 | 113.77 | 58.4 |
| 4.1 | -5.94 | -6.00 | -4.92 | 7.40 | 7.40 | 8.14 | 1.391 | 2.749 | 114.22 | 58.2 |
| 4.2 | -5.72 | -5.78 | -4.79 | 6.96 | 6.96 | 7.88 | 1.349 | 2.693 | 114.64 | 57.9 |
| 4.3 | -5.53 | -5.58 | -4.68 | 6.55 | 6.55 | 7.65 | 1.309 | 2.641 | 115.12 | 57.6 |
| 4.4 | -5.29 | -5.35 | -4.64 | 6.13 | 6.12 | 7.45 | 1.269 | 2.589 | 115.45 | 57.4 |
| 4.5 | -4.99 | -5.04 | -4.69 | 5.77 | 5.76 | 7.27 | 1.236 | 2.536 | 115.68 | 57.0 |
| 4.6 | -4.69 | -4.74 | -4.85 | 5.54 | 5.52 | 7.01 | 1.207 | 2.494 | 116.27 | 56.6 |
| 4.7 | -4.47 | -4.52 | -5.05 | 5.36 | 5.33 | 6.55 | 1.168 | 2.459 | 117.14 | 56.6 |
| 4.8 | -4.32 | -4.35 | -5.05 | 5.17 | 5.14 | 5.89 | 1.118 | 2.414 | 117.42 | 56.6 |
| 4.9 | -4.16 | -4.18 | -4.76 | 4.94 | 4.92 | 5.32 | 1.076 | 2.350 | 116.73 | 56.2 |
| 5.0 | -3.96 | -3.98 | -4.39 | 4.73 | 4.71 | 5.00 | 1.054 | 2.285 | 115.81 | 55.3 |
| 5.1 | -3.77 | -3.79 | -4.13 | 4.58 | 4.56 | 4.84 | 1.044 | 2.233 | 115.42 | 54.4 |
| 5.2 | -3.61 | -3.62 | -3.98 | 4.47 | 4.44 | 4.69 | 1.033 | 2.192 | 115.52 | 53.7 |
| 5.3 | -3.48 | -3.48 | -3.85 | 4.36 | 4.34 | 4.51 | 1.021 | 2.156 | 115.81 | 53.2 |
| 5.4 | -3.39 | -3.38 | -3.74 | 4.27 | 4.25 | 4.35 | 1.009 | 2.126 | 116.33 | 52.8 |
| 5.5 | -3.34 | -3.33 | -3.65 | 4.17 | 4.17 | 4.19 | 0.993 | 2.104 | 117.28 | 52.7 |
| 5.6 | -3.33 | -3.32 | -3.60 | 4.02 | 4.03 | 4.00 | 0.964 | 2.084 | 118.31 | 53.0 |
| 5.7 | -3.29 | -3.29 | -3.53 | 3.82 | 3.84 | 3.77 | 0.927 | 2.056 | 118.78 | 53.3 |
| 5.8 | -3.20 | -3.21 | -3.40 | 3.62 | 3.64 | 3.54 | 0.892 | 2.017 | 118.58 | 53.4 |
| 5.9 | -3.10 | -3.12 | -3.26 | 3.44 | 3.45 | 3.36 | 0.865 | 1.976 | 118.18 | 53.2 |
| 6.0 | -3.00 | -3.02 | -3.16 | 3.27 | 3.28 | 3.22 | 0.839 | 1.940 | 117.97 | 53.0 |
| 6.1 | -2.90 | -2.91 | -3.10 | 3.09 | 3.10 | 3.04 | 0.808 | 1.903 | 117.68 | 53.1 |
| 6.2 | -2.77 | -2.79 | -3.00 | 2.91 | 2.92 | 2.80 | 0.774 | 1.857 | 116.72 | 53.1 |
| 6.3 | -2.61 | -2.63 | -2.83 | 2.76 | 2.76 | 2.58 | 0.748 | 1.803 | 115.14 | 52.6 |
| 6.4 | -2.45 | -2.47 | -2.66 | 2.63 | 2.63 | 2.40 | 0.730 | 1.750 | 113.50 | 51.8 |
| 6.5 | -2.30 | -2.32 | -2.49 | 2.52 | 2.52 | 2.22 | 0.713 | 1.697 | 111.80 | 51.0 |
| 6.6 | -2.15 | -2.17 | -2.26 | 2.41 | 2.41 | 2.04 | 0.697 | 1.638 | 109.54 | 50.0 |
| 6.7 | -1.98 | -1.99 | -1.99 | 2.30 | 2.30 | 1.92 | 0.692 | 1.571 | 106.66 | 48.2 |
| 6.8 | -1.78 | -1.79 | -1.72 | 2.22 | 2.22 | 1.89 | 0.702 | 1.502 | 103.55 | 45.6 |
| 6.9 | -1.56 | -1.57 | -1.49 | 2.19 | 2.19 | 1.91 | 0.729 | 1.439 | 100.66 | 42.4 |
| 7.0 | -1.34 | -1.36 | -1.30 | 2.22 | 2.23 | 1.97 | 0.771 | 1.388 | 98.51 | 39.2 |
| 7.1 | -1.17 | -1.19 | -1.15 | 2.32 | 2.33 | 2.05 | 0.822 | 1.358 | 97.74 | 36.4 |
| 7.2 | -1.05 | -1.07 | -1.07 | 2.46 | 2.46 | 2.14 | 0.872 | 1.350 | 98.53 | 34.6 |
| 7.3 | -1.00 | -1.02 | -1.04 | 2.62 | 2.63 | 2.20 | 0.912 | 1.361 | 100.69 | 33.9 |
| 7.4 | -1.03 | -1.07 | -1.02 | 2.79 | 2.80 | 2.21 | 0.939 | 1.386 | 103.92 | 34.0 |
| 7.5 | -1.17 | -1.21 | -0.97 | 2.92 | 2.93 | 2.20 | 0.946 | 1.419 | 107.85 | 34.8 |
| 7.6 | -1.38 | -1.43 | -0.91 | 2.95 | 2.94 | 2.21 | 0.930 | 1.452 | 111.83 | 36.1 |
| 7.7 | -1.60 | -1.65 | -0.87 | 2.84 | 2.82 | 2.24 | 0.893 | 1.473 | 114.94 | 37.6 |
| 7.8 | -1.73 | -1.77 | -0.84 | 2.62 | 2.59 | 2.25 | 0.846 | 1.470 | 116.23 | 38.9 |
| 7.9 | -1.73 | -1.77 | -0.81 | 2.38 | 2.35 | 2.25 | 0.805 | 1.444 | 115.58 | 39.5 |
| 8.0 | -1.66 | -1.68 | -0.74 | 2.19 | 2.16 | 2.28 | 0.786 | 1.406 | 114.01 | 39.2 |
| 8.1 | -1.56 | -1.58 | -0.70 | 2.07 | 2.04 | 2.39 | 0.786 | 1.376 | 113.00 | 38.6 |
| 8.2 | -1.47 | -1.48 | -0.78 | 1.99 | 1.96 | 2.52 | 0.790 | 1.366 | 113.50 | 38.4 |
| 8.3 | -1.40 | -1.42 | -0.96 | 1.94 | 1.91 | 2.55 | 0.781 | 1.367 | 114.99 | 38.7 |
| 8.4 | -1.36 | -1.38 | -1.12 | 1.88 | 1.86 | 2.45 | 0.756 | 1.363 | 116.06 | 39.3 |
| 8.5 | -1.32 | -1.34 | -1.20 | 1.81 | 1.78 | 2.29 | 0.728 | 1.347 | 116.06 | 39.7 |
| 8.6 | -1.27 | -1.29 | -1.21 | 1.74 | 1.70 | 2.14 | 0.704 | 1.323 | 115.34 | 39.8 |
| 8.7 | -1.23 | -1.23 | -1.17 | 1.67 | 1.63 | 2.01 | 0.684 | 1.295 | 114.20 | 39.6 |
| 8.8 | -1.17 | -1.17 | -1.12 | 1.60 | 1.56 | 1.91 | 0.668 | 1.265 | 112.79 | 39.2 |
| 8.9 | -1.10 | -1.09 | -1.08 | 1.53 | 1.50 | 1.84 | 0.657 | 1.234 | 111.28 | 38.6 |
| 9.0 | -1.02 | -1.01 | -1.04 | 1.47 | 1.45 | 1.77 | 0.650 | 1.203 | 109.71 | 37.8 |
| 9.1 | -0.94 | -0.94 | -1.00 | 1.44 | 1.41 | 1.71 | 0.647 | 1.174 | 108.24 | 36.8 |
| 9.2 | -0.88 | -0.87 | -0.95 | 1.41 | 1.38 | 1.64 | 0.644 | 1.147 | 106.97 | 35.9 |
| 9.3 | -0.82 | -0.81 | -0.90 | 1.37 | 1.35 | 1.58 | 0.641 | 1.118 | 105.42 | 35.0 |
| 9.4 | -0.74 | -0.73 | -0.82 | 1.35 | 1.33 | 1.53 | 0.645 | 1.087 | 103.53 | 33.6 |
| 9.5 | -0.68 | -0.66 | -0.74 | 1.34 | 1.32 | 1.53 | 0.658 | 1.062 | 102.26 | 32.2 |
| 9.6 | -0.64 | -0.62 | -0.70 | 1.33 | 1.32 | 1.54 | 0.667 | 1.047 | 101.92 | 31.2 |
| 9.7 | -0.59 | -0.57 | -0.69 | 1.31 | 1.30 | 1.55 | 0.670 | 1.033 | 101.58 | 30.5 |
| 9.8 | -0.52 | -0.51 | -0.70 | 1.28 | 1.28 | 1.55 | 0.674 | 1.015 | 100.84 | 29.6 |
| 9.9 | -0.45 | -0.43 | -0.72 | 1.28 | 1.28 | 1.53 | 0.682 | 0.999 | 100.26 | 28.6 |
| 10.0 | -0.38 | -0.37 | -0.75 | 1.30 | 1.30 | 1.48 | 0.689 | 0.988 | 100.11 | 27.9 |
| 10.1 | -0.33 | -0.31 | -0.77 | 1.33 | 1.33 | 1.39 | 0.693 | 0.976 | 99.87 | 27.4 |
| 10.2 | -0.29 | -0.28 | -0.73 | 1.38 | 1.38 | 1.28 | 0.700 | 0.961 | 99.37 | 26.9 |
| 10.5 | -0.33 | -0.34 | -0.47 | 1.49 | 1.49 | 1.22 | 0.731 | 0.957 | 101.89 | 25.5 |
| 11.0 | -0.44 | -0.42 | -0.44 | 1.40 | 1.39 | 1.10 | 0.683 | 0.949 | 105.84 | 27.0 |
| 11.5 | -0.49 | -0.49 | -0.25 | 1.27 | 1.28 | 1.07 | 0.657 | 0.916 | 106.78 | 26.6 |
| 12.0 | -0.49 | -0.49 | -0.25 | 0.98 | 0.98 | 0.96 | 0.568 | 0.856 | 104.16 | 28.8 |
| 12.5 | -0.37 | -0.37 | -0.20 | 0.79 | 0.79 | 0.81 | 0.521 | 0.765 | 96.88 | 28.1 |
| 13.0 | -0.18 | -0.18 | -0.09 | 0.65 | 0.65 | 0.74 | 0.523 | 0.651 | 85.83 | 23.9 |
| 13.5 | -0.08 | -0.08 | -0.05 | 0.57 | 0.57 | 0.65 | 0.516 | 0.581 | 79.56 | 21.8 |
| 14.0 | 0.06 | 0.06 | 0.05 | 0.47 | 0.47 | 0.48 | 0.517 | 0.459 | 65.18 | 17.7 |
| 14.5 | 0.18 | 0.18 | 0.21 | 0.45 | 0.45 | 0.44 | 0.579 | 0.384 | 56.38 | 12.3 |
| 15.0 | 0.28 | 0.27 | 0.30 | 0.41 | 0.42 | 0.40 | 0.626 | 0.328 | 49.82 | 9.0 |
| 15.5 | 0.31 | 0.31 | 0.38 | 0.35 | 0.35 | 0.37 | 0.641 | 0.278 | 43.66 | 7.5 |
| 16.0 | 0.40 | 0.40 | 0.46 | 0.29 | 0.29 | 0.32 | 0.686 | 0.219 | 35.49 | 5.1 |
| 16.5 | 0.51 | 0.51 | 0.52 | 0.24 | 0.24 | 0.28 | 0.737 | 0.171 | 28.62 | 3.2 |

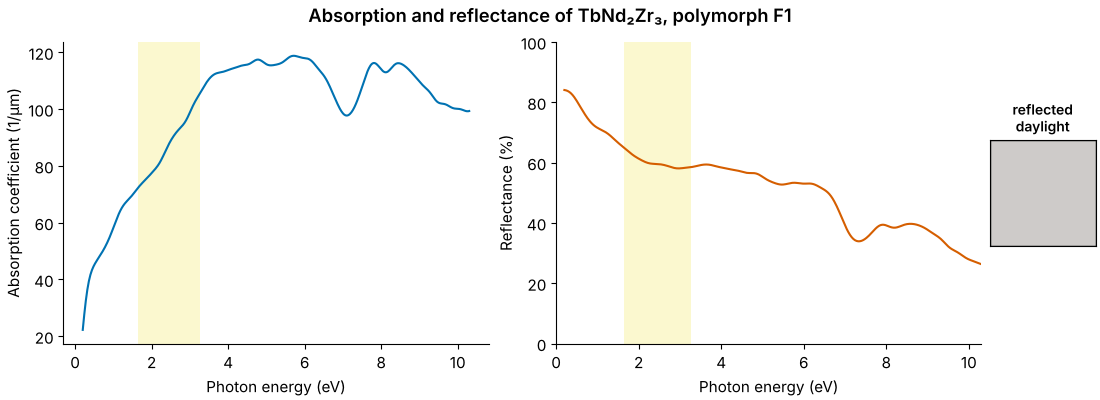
Ordering F1-204 (P1). The absorption coefficient of the mean permittivity (left), and the reflectance face on as a mean over polarisations, smoothed by 0.05 eV (middle). Yellow marks the visible range. The square is the colour of reflected daylight.

Reflected daylight has the CIELAB coordinates L* 82, a* 1, b* 1, which is light grey.

These are the most prominent peaks of the mean ε₂ between bands below 10 eV, after smoothing by 0.1 eV.

| Energy (eV) | ε₂ |
| --- | --- |
| 7.56 | 2.66 |

#### Energy loss and films

A fast electron loses energy in proportion to −Im(1/ε), which peaks at a plasmon, where ε₁ passes through zero. A peak at which ε₁ stays far from zero comes from transitions between bands, and the main plasmon can lie above the range shown. Local fields, which are left out, move such peaks.

A free-standing film of thickness d passes the share |(1 − r²) e^(iδ) / (1 − r² e^(2iδ))|² of the light, with r = (√ε − 1)/(√ε + 1) and δ = 2π √ε d/λ. The table gives it in %, for the mean permittivity.

| Wavelength (nm) | 5 nm | 20 nm | 50 nm |
| --- | --- | --- | --- |
| 193 | 64.5 | 14.9 | 0.6 |
| 248 | 54.6 | 10.3 | 0.3 |
| 355 | 42.2 | 6.8 | 0.3 |
| 405 | 40.7 | 7.1 | 0.4 |
| 486 | 40.5 | 7.6 | 0.6 |
| 589 | 41.5 | 8.4 | 0.8 |
| 656 | 41.3 | 8.4 | 0.9 |
| 1064 | 36.5 | 7.0 | 1.0 |
| 1550 | 36.2 | 7.1 | 1.2 |
| 2500 | 31.2 | 5.5 | 1.0 |

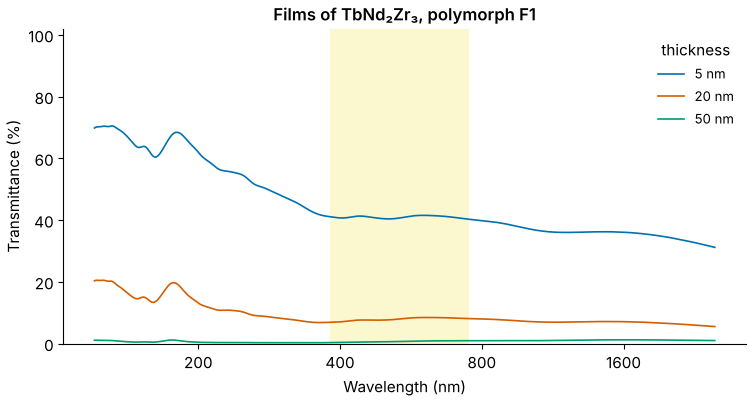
Ordering F1-204 (P1). The transmittance of free-standing films of fine grains. Yellow marks the visible range.

#### Error bars

Each value was found again on each mesh alone. Its error bar is their standard deviation. The meshes are close to each other, and all have the same count along a₃, so that covers only part of the sampling's error, and not the smearing, the functional or the assumed damping.

|  | Value | 2×2×2 | 3×3×2 | 4×4×2 | ± |
| --- | --- | --- | --- | --- | --- |
| Plasma energy of the free electrons, as a root mean square (eV) | 1.34 | left out | 1.40 | 1.28 | 0.09 |
| Least principal plasma energy (eV) | 0.62 | left out | 0.65 | 0.58 | 0.04 |
| Greatest principal plasma energy (eV) | 1.67 | left out | 1.77 | 1.56 | 0.14 |
| Reflectance at 193 nm (%) | 51.6 | 52.4 | 51.4 | 51.1 | 0.7 |
| Reflectance at 450 nm (%) | 58.7 | 60.7 | 57.7 | 58.1 | 1.6 |
| Reflectance at 589 nm (%) | 60.6 | 61.0 | 60.6 | 59.9 | 0.6 |
| Reflectance at 1550 nm (%) | 74.0 | 75.5 | 72.9 | 73.3 | 1.4 |

### Means over the orderings

The weights are scaled to add to one: 0.994 and 0.006. The spread is the weighted standard deviation, and the error bar is the weighted mean of the orderings' own.

|  | F1-1 (Pbcm) | F1-204 (P1) | Weighted mean | Spread |
| --- | --- | --- | --- | --- |
| Plasma energy of the free electrons, as a root mean square (eV) | 1.94 | 1.34 | 1.94 | 0.05 |
| Least principal plasma energy (eV) | 1.36 | 0.62 | 1.36 | 0.06 |
| Greatest principal plasma energy (eV) | 2.30 | 1.67 | 2.29 | 0.05 |
| Reflectance at 193 nm (%) | 50.7 | 51.6 | 50.7 ± 0.4 | 0.1 |
| Reflectance at 450 nm (%) | 58.0 | 58.7 | 58.0 ± 0.2 | 0.0 |
| Reflectance at 589 nm (%) | 59.4 | 60.6 | 59.4 ± 0.1 | 0.1 |
| Reflectance at 1550 nm (%) | 72.7 | 74.0 | 72.7 ± 0.1 | 0.1 |

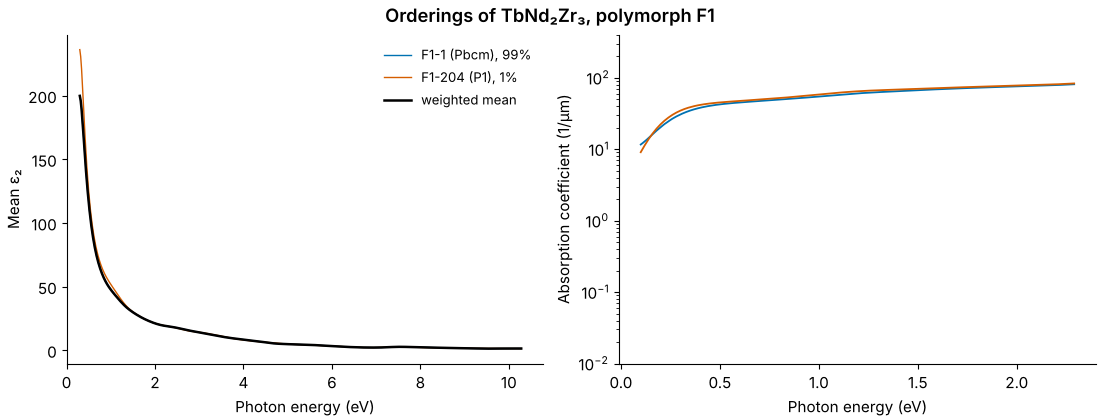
The mean ε₂ of each ordering, with the weight that it stands for at 300 K, and their weighted mean, smoothed by 0.05 eV (left), and each one's absorption near its edge (right). Any shift is each ordering's own.

### Limits

The means and the spread mix two methods: the principal plasma energies are BoltzTraP2's in F1-1 (Pbcm) (1.360, 2.056 and 2.295 eV, from a separate interpolation of the bands), and VASP's rougher ones in F1-204 (P1).

The filling is smeared by 0.2 eV, which lowers the plasma energy of a band not much wider than that. The error bars don't cover it.

Along an axis with only two k-points symmetry can cancel the velocity, so VASP's plasma energy along it is probably too low, and a value near zero isn't a result.

n, k, α, the loss function and the films use the plain mean of ε, which is rough wherever ε₁ has unlike signs along the axes.



Further known sources of error: the limited number of empty bands; the mesh of k-points or wave vectors.

## Core-level photoemission of TbNd2Zr3, polymorph F1

A core electron's binding energy is the cost of taking it out, and has two parts. The first is the depth of its level in the ground state, which follows the electrostatic potential at the atom. The second is the energy that the other electrons gain as they screen the hole. The second's change between crystals can outweigh the first's, so both are calculated. What the hole adds to the depth is E(hole) − E(ground) + the level in that supercell + the images' correction, or in a metal less the Fermi level in place of that correction. Softer PAW files move the zero of all levels, so a supercell's level differs from that in the crystal's own cell.

The depths come from the crystal's own cell, in r²SCAN at a cutoff of 500 eV, on the structure that r²SCAN+rVV10 relaxed. They are repeated in LAK, a meta-GGA of another design, for an error bar. A level includes exchange and correlation, and feels the potential over its own shell, so its shifts differ from shell to shell, and from those of the electrostatic potential at the core. The holes are made one at a time in supercells, in the same functional at 450 eV with the atoms held, and with softer PAW files for the atoms that only screen. They are made on sites that are picked to differ in depth and in neighbours, and each other site takes the screening of the one that is most like it in both.

Every energy with a hole holds a constant of that atom's PAW file, so the sums below aren't binding energies, and only their differences between crystals or sites have meaning. Each crystal's energies are counted from its own valence top, or from its Fermi level if it has no gap. A spectrometer counts from the Fermi level, whose place in a gap depends on the sample, so a measurement would shift all of one insulator's lines together, and their spacings are the safer test. Spin–orbit partners, multiplets and satellites aren't calculated.

Orderings of polymorph F1: F1-1, Pbcm, 24 atoms, standing for orderings with 99% of the polymorph's weight at 300 K; F1-204, P1, 48 atoms, standing for orderings with 1% of the polymorph's weight at 300 K. Taken as metals: TbNd2Zr3, Zr, Nd, Tb. The 4f shell of Nd and Tb is frozen in the core, without spin.

For reference, Zr, Nd and Tb are relaxed in the same way and put through the same calculation. They made up the lowest mixture of competing phases at 0 K in the learned potential of the structure search. DFT may favour another mixture, so a sample that split could hold other phases, with other spectra.

### TbNd2Zr3, polymorph F1, ordering F1-1

Within 0.02 Å its space group is Pbcm, and its cell of 24 atoms has these vectors in Å, which fix x, y and z: a₁ = (0.0000, 0.0000, -5.1946); a₂ = (0.0000, -5.5035, 0.0000); a₃ = (-24.1444, 0.0000, 0.0000). Each atom's number in VASP's tables for this cell (a supercell has its own), its site and its fractional coordinates are:

```
  1 Zr1   0.25000 0.57769 0.53337
  2 Zr1   0.75000 0.42231 0.46663
  3 Zr2   0.25000 0.07629 0.33637
  4 Zr3   0.25000 0.08091 0.60086
  5 Zr2   0.75000 0.92371 0.66363
  6 Zr3   0.75000 0.91909 0.39914
  7 Zr1   0.75000 0.92231 0.53337
  8 Zr1   0.25000 0.07769 0.46663
  9 Zr2   0.75000 0.42371 0.33637
 10 Zr3   0.75000 0.41909 0.60086
 11 Zr2   0.25000 0.57629 0.66363
 12 Zr3   0.25000 0.58091 0.39914
 13 Nd1   0.75000 0.00189 0.05241
 14 Nd2   0.75000 0.49813 0.15281
 15 Nd1   0.75000 0.50189 0.94759
 16 Nd2   0.25000 0.50187 0.84719
 17 Nd1   0.25000 0.49811 0.05241
 18 Nd2   0.25000 0.00187 0.15281
 19 Nd1   0.25000 0.99811 0.94759
 20 Nd2   0.75000 0.99813 0.84719
 21 Tb1   0.75000 0.97364 0.25644
 22 Tb1   0.75000 0.47364 0.74356
 23 Tb1   0.25000 0.52636 0.25644
 24 Tb1   0.25000 0.02636 0.74356
```

| Site | Atoms in the cell | Neighbours (within 1.2 times either atom's nearest, as they are or scaled by covalent radii, with no atom but hydrogen between; a cation among anions lists only those) |
| --- | --- | --- |
| Zr1 | 4 | 12 Zr at 3.14–3.24 Å |
| Zr2 | 4 | 7 Zr at 3.12–3.23 Å; 4 Tb at 3.14–3.59 Å |
| Zr3 | 4 | 11 Zr at 3.12–3.24 Å; 1 Tb at 3.46 Å |
| Nd1 | 4 | 12 Nd at 3.55–3.80 Å |
| Nd2 | 4 | 8 Nd at 3.55–3.80 Å; 4 Tb at 3.61–3.82 Å |
| Tb1 | 4 | 5 Zr at 3.14–3.59 Å; 2 Tb at 3.58 Å; 4 Nd at 3.61–3.82 Å |

The ground state in r²SCAN, on a 7×6×2 mesh, where the Fermi level is at 5.5752 eV. Its core levels, by atom, are:

```
       N       E                     dE             d eps       ncg     rms          rms(c)
DAV:  95    -0.653904528911E+03    0.11708E-05   -0.72541E-06  6720   0.108E-02
   1 F= -.65390453E+03 E0= -.65384528E+03  d E =-.118507E+00

the core state eigenenergies are
   1-  1s -17901.9018  2s  -2490.2312  2p  -2224.6633  3s   -407.8393  3p   -320.0364
       3d   -175.6059
   2-  1s -17901.9018  2s  -2490.2312  2p  -2224.6633  3s   -407.8393  3p   -320.0364
       3d   -175.6059
   3-  1s -17901.8715  2s  -2490.1807  2p  -2224.6143  3s   -407.7853  3p   -319.9822
       3d   -175.5505
   4-  1s -17901.8449  2s  -2490.1752  2p  -2224.6071  3s   -407.7854  3p   -319.9826
       3d   -175.5520
   5-  1s -17901.8715  2s  -2490.1807  2p  -2224.6143  3s   -407.7853  3p   -319.9822
       3d   -175.5505
   6-  1s -17901.8449  2s  -2490.1752  2p  -2224.6071  3s   -407.7854  3p   -319.9826
       3d   -175.5520
   7-  1s -17901.9018  2s  -2490.2312  2p  -2224.6633  3s   -407.8393  3p   -320.0364
       3d   -175.6059
   8-  1s -17901.9018  2s  -2490.2312  2p  -2224.6633  3s   -407.8393  3p   -320.0364
       3d   -175.6059
   9-  1s -17901.8715  2s  -2490.1807  2p  -2224.6143  3s   -407.7853  3p   -319.9822
       3d   -175.5505
  10-  1s -17901.8449  2s  -2490.1752  2p  -2224.6071  3s   -407.7854  3p   -319.9826
       3d   -175.5520
  11-  1s -17901.8715  2s  -2490.1807  2p  -2224.6143  3s   -407.7853  3p   -319.9822
       3d   -175.5505
  12-  1s -17901.8449  2s  -2490.1752  2p  -2224.6071  3s   -407.7854  3p   -319.9826
       3d   -175.5520
  13-  1s -43533.6082  2s  -7069.3641  2p  -6326.2079  3s  -1544.4887  3p  -1308.9623
       3d   -982.7624  4s   -310.5886  4p   -232.6222  4d   -121.2433  4f     -1.6198
  14-  1s -43533.6249  2s  -7069.3812  2p  -6326.2249  3s  -1544.5051  3p  -1308.9788
       3d   -982.7789  4s   -310.6038  4p   -232.6373  4d   -121.2581  4f     -1.6325
  15-  1s -43533.6082  2s  -7069.3641  2p  -6326.2079  3s  -1544.4887  3p  -1308.9623
       3d   -982.7624  4s   -310.5886  4p   -232.6222  4d   -121.2433  4f     -1.6198
  16-  1s -43533.6249  2s  -7069.3812  2p  -6326.2249  3s  -1544.5051  3p  -1308.9788
       3d   -982.7789  4s   -310.6038  4p   -232.6373  4d   -121.2581  4f     -1.6325
  17-  1s -43533.6082  2s  -7069.3641  2p  -6326.2079  3s  -1544.4887  3p  -1308.9623
       3d   -982.7624  4s   -310.5886  4p   -232.6222  4d   -121.2433  4f     -1.6198
  18-  1s -43533.6249  2s  -7069.3812  2p  -6326.2249  3s  -1544.5051  3p  -1308.9788
       3d   -982.7789  4s   -310.6038  4p   -232.6373  4d   -121.2581  4f     -1.6325
  19-  1s -43533.6082  2s  -7069.3641  2p  -6326.2079  3s  -1544.4887  3p  -1308.9623
       3d   -982.7624  4s   -310.5886  4p   -232.6222  4d   -121.2433  4f     -1.6198
  20-  1s -43533.6249  2s  -7069.3812  2p  -6326.2249  3s  -1544.5051  3p  -1308.9788
       3d   -982.7789  4s   -310.6038  4p   -232.6373  4d   -121.2581  4f     -1.6325
  21-  1s -52003.2900  2s  -8651.9448  2p  -7695.0365  3s  -1931.6567  3p  -1635.3528
       3d  -1250.1395  4s   -388.0627  4p   -289.6298  4d   -153.9992  4f     -5.4829
       5s    -44.3253
  22-  1s -52003.2900  2s  -8651.9448  2p  -7695.0365  3s  -1931.6567  3p  -1635.3528
       3d  -1250.1395  4s   -388.0627  4p   -289.6298  4d   -153.9992  4f     -5.4829
       5s    -44.3253
  23-  1s -52003.2900  2s  -8651.9448  2p  -7695.0365  3s  -1931.6567  3p  -1635.3528
       3d  -1250.1395  4s   -388.0627  4p   -289.6298  4d   -153.9992  4f     -5.4829
       5s    -44.3253
  24-  1s -52003.2900  2s  -8651.9448  2p  -7695.0365  3s  -1931.6567  3p  -1635.3528
       3d  -1250.1395  4s   -388.0627  4p   -289.6298  4d   -153.9992  4f     -5.4829
       5s    -44.3253
```

The ground state in LAK, on a 7×6×2 mesh, where the Fermi level is at 5.8182 eV. Its core levels, by atom, are:

```
       N       E                     dE             d eps       ncg     rms          rms(c)
DAV:  68     0.712381961850E+03    0.30025E-06   -0.16792E-05  9248   0.111E-02
   1 F= 0.71238196E+03 E0= 0.71243991E+03  d E =-.115900E+00

the core state eigenenergies are
   1-  1s -17919.9060  2s  -2499.8730  2p  -2235.2640  3s   -412.2076  3p   -324.2312
       3d   -179.4627
   2-  1s -17919.9060  2s  -2499.8730  2p  -2235.2640  3s   -412.2076  3p   -324.2312
       3d   -179.4627
   3-  1s -17919.8765  2s  -2499.8228  2p  -2235.2148  3s   -412.1516  3p   -324.1748
       3d   -179.4053
   4-  1s -17919.8493  2s  -2499.8169  2p  -2235.2078  3s   -412.1538  3p   -324.1775
       3d   -179.4089
   5-  1s -17919.8765  2s  -2499.8228  2p  -2235.2148  3s   -412.1516  3p   -324.1748
       3d   -179.4053
   6-  1s -17919.8493  2s  -2499.8169  2p  -2235.2078  3s   -412.1538  3p   -324.1775
       3d   -179.4089
   7-  1s -17919.9060  2s  -2499.8730  2p  -2235.2640  3s   -412.2076  3p   -324.2312
       3d   -179.4627
   8-  1s -17919.9060  2s  -2499.8730  2p  -2235.2640  3s   -412.2076  3p   -324.2312
       3d   -179.4627
   9-  1s -17919.8765  2s  -2499.8228  2p  -2235.2148  3s   -412.1516  3p   -324.1748
       3d   -179.4053
  10-  1s -17919.8493  2s  -2499.8169  2p  -2235.2078  3s   -412.1538  3p   -324.1775
       3d   -179.4089
  11-  1s -17919.8765  2s  -2499.8228  2p  -2235.2148  3s   -412.1516  3p   -324.1748
       3d   -179.4053
  12-  1s -17919.8493  2s  -2499.8169  2p  -2235.2078  3s   -412.1538  3p   -324.1775
       3d   -179.4089
  13-  1s -43561.2166  2s  -7085.1414  2p  -6343.3484  3s  -1550.6426  3p  -1315.4208
       3d   -990.2985  4s   -313.8050  4p   -235.7586  4d   -124.0070  4f     -2.9954
  14-  1s -43561.2407  2s  -7085.1660  2p  -6343.3730  3s  -1550.6662  3p  -1315.4444
       3d   -990.3222  4s   -313.8267  4p   -235.7802  4d   -124.0285  4f     -3.0141
  15-  1s -43561.2166  2s  -7085.1414  2p  -6343.3484  3s  -1550.6426  3p  -1315.4208
       3d   -990.2985  4s   -313.8050  4p   -235.7586  4d   -124.0070  4f     -2.9954
  16-  1s -43561.2407  2s  -7085.1660  2p  -6343.3730  3s  -1550.6662  3p  -1315.4444
       3d   -990.3222  4s   -313.8267  4p   -235.7802  4d   -124.0285  4f     -3.0141
  17-  1s -43561.2166  2s  -7085.1414  2p  -6343.3484  3s  -1550.6426  3p  -1315.4208
       3d   -990.2985  4s   -313.8050  4p   -235.7586  4d   -124.0070  4f     -2.9954
  18-  1s -43561.2407  2s  -7085.1660  2p  -6343.3730  3s  -1550.6662  3p  -1315.4444
       3d   -990.3222  4s   -313.8267  4p   -235.7802  4d   -124.0285  4f     -3.0141
  19-  1s -43561.2166  2s  -7085.1414  2p  -6343.3484  3s  -1550.6426  3p  -1315.4208
       3d   -990.2985  4s   -313.8050  4p   -235.7586  4d   -124.0070  4f     -2.9954
  20-  1s -43561.2407  2s  -7085.1660  2p  -6343.3730  3s  -1550.6662  3p  -1315.4444
       3d   -990.3222  4s   -313.8267  4p   -235.7802  4d   -124.0285  4f     -3.0141
  21-  1s -52032.9950  2s  -8669.2254  2p  -7713.8392  3s  -1938.6271  3p  -1642.6927
       3d  -1258.6817  4s   -391.5756  4p   -293.0989  4d   -157.2225  4f     -7.3756
       5s    -44.8075
  22-  1s -52032.9950  2s  -8669.2254  2p  -7713.8392  3s  -1938.6271  3p  -1642.6927
       3d  -1258.6817  4s   -391.5756  4p   -293.0989  4d   -157.2225  4f     -7.3757
       5s    -44.8075
  23-  1s -52032.9950  2s  -8669.2254  2p  -7713.8392  3s  -1938.6271  3p  -1642.6927
       3d  -1258.6817  4s   -391.5756  4p   -293.0989  4d   -157.2225  4f     -7.3756
       5s    -44.8075
  24-  1s -52032.9950  2s  -8669.2254  2p  -7713.8392  3s  -1938.6271  3p  -1642.6927
       3d  -1258.6817  4s   -391.5756  4p   -293.0989  4d   -157.2225  4f     -7.3757
       5s    -44.8075
```

A level's depth is the Fermi level less its own energy:

| Site | Shell | Depth in r²SCAN (eV) | Depth in LAK (eV) |
| --- | --- | --- | --- |
| Zr1 | 3d | 181.181 | 185.281 |
| Zr2 | 3d | 181.126 | 185.223 |
| Zr3 | 3d | 181.127 | 185.227 |
| Nd1 | 3d | 988.338 | 996.117 |
| Nd2 | 3d | 988.354 | 996.140 |
| Tb1 | 3d | 1255.715 | 1264.500 |

Its holes are made in a supercell of 96 atoms, in which a hole's images lie at least 11.0 Å away. It has no gap, so the electron stays in the cell, at the Fermi level.

A hole in Zr2's 3d shell, on a 3×3×2 mesh. The settings with the hole are below, and then the last cycles without it and with it.

```
ENCUT = 450
LREAL = Auto
NBANDS = 580
ISMEAR = 0
SIGMA = 0.1
METAGGA = R2SCAN
ICORELEVEL = 2
CLNT = 1
CLN = 3
CLL = 2
CLZ = 1
NELECT = 1073.0

       N       E                     dE             d eps       ncg     rms          rms(c)
DAV:  63    -0.253206908430E+04    0.73311E-04   -0.11093E-03 12784   0.413E-02    0.226E-01
DAV:  64    -0.253206904717E+04    0.37123E-04   -0.58239E-05  7008   0.165E-02
   1 F= -.25320690E+04 E0= -.25318051E+04  d E =-.527975E+00
the core state eigenenergies are
   1-  1s -17901.7092  2s  -2490.0407  2p  -2224.4711  3s   -407.6836  3p   -319.8809
       3d   -175.4484

       N       E                     dE             d eps       ncg     rms          rms(c)
DAV:  13    -0.270569607652E+04    0.17589E-04   -0.12346E-03 11600   0.307E-02    0.476E-02
DAV:  14    -0.270569613941E+04   -0.62888E-04   -0.58678E-04 10104   0.239E-02
   1 F= -.27056961E+04 E0= -.27054395E+04  d E =-.513338E+00
```

VASP's list of core levels for the supercell without the hole has it at -175.4484 eV, and that run has its Fermi level at 5.6095 eV. So the hole adds (-2705.439) − (-2531.805) + (-175.448) − (5.609) = -354.692 eV to the level's depth.

A hole in Zr3's 3d shell, on a 3×3×2 mesh. The settings with the hole are below, and then the last cycles without it and with it.

```
ENCUT = 450
LREAL = Auto
NBANDS = 580
ISMEAR = 0
SIGMA = 0.1
METAGGA = R2SCAN
ICORELEVEL = 2
CLNT = 1
CLN = 3
CLL = 2
CLZ = 1
NELECT = 1073.0

       N       E                     dE             d eps       ncg     rms          rms(c)
DAV:  30    -0.253206639715E+04   -0.22929E-04   -0.24712E-03 11744   0.571E-02    0.118E-01
DAV:  31    -0.253206643481E+04   -0.37664E-04   -0.33014E-04  9448   0.289E-02
   1 F= -.25320664E+04 E0= -.25318024E+04  d E =-.528036E+00
the core state eigenenergies are
   1-  1s -17901.7116  2s  -2490.0632  2p  -2224.4922  3s   -407.7072  3p   -319.9047
       3d   -175.4735

       N       E                     dE             d eps       ncg     rms          rms(c)
DAV:  14    -0.270561832717E+04   -0.10338E-03   -0.10677E-03  7544   0.198E-02    0.211E-02
DAV:  15    -0.270561838503E+04   -0.57859E-04   -0.59918E-04  8760   0.140E-02
   1 F= -.27056184E+04 E0= -.27053612E+04  d E =-.514408E+00
```

VASP's list of core levels for the supercell without the hole has it at -175.4735 eV, and that run has its Fermi level at 5.6098 eV. So the hole adds (-2705.361) − (-2531.802) + (-175.474) − (5.610) = -354.642 eV to the level's depth.

A hole in Nd1's 3d shell, on a 3×3×2 mesh. The settings with the hole are below, and then the last cycles without it and with it.

```
ENCUT = 450
LREAL = Auto
NBANDS = 580
ISMEAR = 0
SIGMA = 0.1
METAGGA = R2SCAN
ICORELEVEL = 2
CLNT = 2
CLN = 3
CLL = 2
CLZ = 1
NELECT = 1073.0

       N       E                     dE             d eps       ncg     rms          rms(c)
DAV:  26    -0.253030862530E+04    0.24846E-03   -0.11283E-03 11432   0.536E-02    0.199E-01
DAV:  27    -0.253030860282E+04    0.22484E-04   -0.47322E-04 10840   0.270E-02
   1 F= -.25303086E+04 E0= -.25300443E+04  d E =-.528702E+00
the core state eigenenergies are
  49-  1s -43533.5727  2s  -7069.3283  2p  -6326.1721  3s  -1544.4526  3p  -1308.9262
       3d   -982.7263  4s   -310.5523  4p   -232.5858  4d   -121.2068  4f     -1.5833

       N       E                     dE             d eps       ncg     rms          rms(c)
DAV:  12    -0.257602920617E+04   -0.12993E-03   -0.40757E-04  9784   0.221E-02    0.703E-02
DAV:  13    -0.257602926335E+04   -0.57176E-04   -0.17989E-04  8128   0.200E-02
   1 F= -.25760293E+04 E0= -.25757696E+04  d E =-.519372E+00
```

VASP's list of core levels for the supercell without the hole has it at -982.7263 eV, and that run has its Fermi level at 5.6101 eV. So the hole adds (-2575.770) − (-2530.044) + (-982.726) − (5.610) = -1034.062 eV to the level's depth.

A hole in Nd2's 3d shell, on a 3×3×2 mesh. The settings with the hole are below, and then the last cycles without it and with it.

```
ENCUT = 450
LREAL = Auto
NBANDS = 580
ISMEAR = 0
SIGMA = 0.1
METAGGA = R2SCAN
ICORELEVEL = 2
CLNT = 2
CLN = 3
CLL = 2
CLZ = 1
NELECT = 1073.0

       N       E                     dE             d eps       ncg     rms          rms(c)
DAV:  26    -0.253030862530E+04    0.24847E-03   -0.11283E-03 11432   0.536E-02    0.199E-01
DAV:  27    -0.253030860282E+04    0.22482E-04   -0.47323E-04 10840   0.270E-02
   1 F= -.25303086E+04 E0= -.25300443E+04  d E =-.528702E+00
the core state eigenenergies are
  49-  1s -43533.5869  2s  -7069.3429  2p  -6326.1867  3s  -1544.4669  3p  -1308.9405
       3d   -982.7407  4s   -310.5656  4p   -232.5991  4d   -121.2199  4f     -1.5945

       N       E                     dE             d eps       ncg     rms          rms(c)
DAV:  11    -0.257601711491E+04   -0.69369E-03   -0.27274E-03 15112   0.641E-02    0.113E-01
DAV:  12    -0.257601720105E+04   -0.86139E-04   -0.67299E-04 10672   0.331E-02
   1 F= -.25760172E+04 E0= -.25757595E+04  d E =-.515440E+00
```

VASP's list of core levels for the supercell without the hole has it at -982.7407 eV, and that run has its Fermi level at 5.6101 eV. So the hole adds (-2575.759) − (-2530.044) + (-982.741) − (5.610) = -1034.066 eV to the level's depth.

A hole in Tb1's 3d shell, on a 3×3×2 mesh. The settings with the hole are below, and then the last cycles without it and with it.

```
ENCUT = 450
LREAL = Auto
NBANDS = 580
ISMEAR = 0
SIGMA = 0.1
METAGGA = R2SCAN
ICORELEVEL = 2
CLNT = 3
CLN = 3
CLL = 2
CLZ = 1
NELECT = 1073.0

       N       E                     dE             d eps       ncg     rms          rms(c)
DAV:  26    -0.253030862530E+04    0.24847E-03   -0.11283E-03 11432   0.536E-02    0.199E-01
DAV:  27    -0.253030860282E+04    0.22485E-04   -0.47323E-04 10840   0.270E-02
   1 F= -.25303086E+04 E0= -.25300443E+04  d E =-.528702E+00
the core state eigenenergies are
  81-  1s -52003.2466  2s  -8651.9018  2p  -7694.9934  3s  -1931.6140  3p  -1635.3101
       3d  -1250.0968  4s   -388.0206  4p   -289.5877  4d   -153.9571  4f     -5.4412
       5s    -44.2844

       N       E                     dE             d eps       ncg     rms          rms(c)
DAV:  14    -0.252245741464E+04    0.11079E-03   -0.76715E-04 10520   0.462E-02    0.587E-02
DAV:  15    -0.252245742489E+04   -0.10245E-04   -0.13651E-04  7376   0.203E-02
   1 F= -.25224574E+04 E0= -.25221999E+04  d E =-.514976E+00
```

VASP's list of core levels for the supercell without the hole has it at -1250.0968 eV, and that run has its Fermi level at 5.6101 eV. So the hole adds (-2522.200) − (-2530.044) + (-1250.097) − (5.610) = -1247.863 eV to the level's depth.

| Site | Depth (eV) | Hole taken from | What it adds (eV) | Sum (eV) |
| --- | --- | --- | --- | --- |
| Zr1 | 181.181 | Zr3 | -354.642 | -173.461 |
| Zr2 | 181.126 | Zr2 | -354.692 | -173.567 |
| Zr3 | 181.127 | Zr3 | -354.642 | -173.515 |
| Nd1 | 988.338 | Nd1 | -1034.062 | -45.724 |
| Nd2 | 988.354 | Nd2 | -1034.066 | -45.712 |
| Tb1 | 1255.715 | Tb1 | -1247.863 | 7.852 |

### TbNd2Zr3, polymorph F1, ordering F1-204

Within 0.02 Å its space group is P1, and its cell of 48 atoms has these vectors in Å, which fix x, y and z: a₁ = (7.5711, 0.0000, 0.0000); a₂ = (0.4383, 7.5609, 0.0000); a₃ = (0.0306, 0.0327, 24.1339). Each atom's number in VASP's tables for this cell (a supercell has its own), its site and its fractional coordinates are:

```
  1 Zr1   0.33543 0.83558 0.85062
  2 Zr2   0.58410 0.08389 0.78735
  3 Zr3   0.66460 0.66481 0.52310
  4 Zr4   0.33559 0.83574 0.58482
  5 Zr5   0.91343 0.91349 0.72078
  6 Zr6   0.58725 0.08706 0.65292
  7 Zr7   0.91267 0.91137 0.85132
  8 Zr8   0.66435 0.66433 0.78802
  9 Zr9   0.58777 0.08884 0.52259
 10 Zr10  0.91600 0.91647 0.58652
 11 Zr11  0.33668 0.83659 0.71982
 12 Zr12  0.66343 0.66366 0.65356
 13 Zr13  0.83524 0.33506 0.84986
 14 Zr14  0.08403 0.58392 0.78750
 15 Zr15  0.16502 0.16431 0.52270
 16 Zr16  0.83610 0.33564 0.58501
 17 Zr17  0.41338 0.41332 0.72075
 18 Zr18  0.08702 0.58750 0.65272
 19 Zr19  0.41161 0.41226 0.85123
 20 Zr20  0.16461 0.16432 0.78799
 21 Zr21  0.08823 0.58848 0.52252
 22 Zr22  0.41612 0.41614 0.58674
 23 Zr23  0.83720 0.33688 0.71960
 24 Zr24  0.16402 0.16343 0.65349
 25 Nd1   0.61127 0.11081 0.93439
 26 Nd2   0.37787 0.87928 0.23930
 27 Nd3   0.36505 0.86531 0.03024
 28 Nd4   0.62182 0.62702 0.13220
 29 Nd5   0.88841 0.88806 0.43979
 30 Nd6   0.63140 0.13099 0.33575
 31 Nd7   0.87658 0.87909 0.23592
 32 Nd8   0.61989 0.12003 0.12993
 33 Nd9   0.62606 0.62442 0.33528
 34 Nd10  0.87353 0.37259 0.23376
 35 Nd11  0.88233 0.38142 0.03675
 36 Nd12  0.12654 0.12071 0.13167
 37 Nd13  0.38894 0.39039 0.43941
 38 Nd14  0.12189 0.62303 0.33461
 39 Nd15  0.37305 0.37049 0.23593
 40 Nd16  0.13352 0.63365 0.13486
 41 Tb1   0.63844 0.63493 0.93136
 42 Tb2   0.88108 0.86914 0.03343
 43 Tb3   0.36535 0.86572 0.43983
 44 Tb4   0.10751 0.60743 0.92997
 45 Tb5   0.13539 0.13867 0.93139
 46 Tb6   0.36913 0.38076 0.03341
 47 Tb7   0.86399 0.36346 0.44110
 48 Tb8   0.12387 0.12637 0.33694
```

| Site | Atoms in the cell | Neighbours (within 1.2 times either atom's nearest, as they are or scaled by covalent radii, with no atom but hydrogen between; a cation among anions lists only those) |
| --- | --- | --- |
| Zr1 | 1 | 7 Zr at 3.13–3.22 Å; 3 Tb at 3.16–3.31 Å; 1 Nd at 3.65 Å |
| Zr2 | 1 | 11 Zr at 3.13–3.24 Å; 1 Nd at 3.56 Å |
| Zr3 | 1 | 7 Zr at 3.12–3.23 Å; 1 Nd at 3.18 Å; 2 Tb at 3.32–3.33 Å; 1 Nd at 3.64 Å |
| Zr4 | 1 | 11 Zr at 3.11–3.26 Å; 1 Tb at 3.51 Å |
| Zr5 | 1 | 12 Zr at 3.15–3.24 Å |
| Zr6 | 1 | 12 Zr at 3.15–3.24 Å |
| Zr7 | 1 | 7 Zr at 3.13–3.23 Å; 3 Tb at 3.15–3.59 Å; 1 Nd at 3.33 Å |
| Zr8 | 1 | 11 Zr at 3.12–3.25 Å; 1 Tb at 3.47 Å |
| Zr9 | 1 | 7 Zr at 3.12–3.23 Å; 1 Tb at 3.17 Å; 2 Nd at 3.33 Å; 1 Tb at 3.61 Å |
| Zr10 | 1 | 11 Zr at 3.14–3.24 Å; 1 Nd at 3.56 Å |
| Zr11 | 1 | 12 Zr at 3.16–3.26 Å |
| Zr12 | 1 | 12 Zr at 3.15–3.25 Å |
| Zr13 | 1 | 7 Zr at 3.12–3.23 Å; 1 Nd at 3.20 Å; 3 Tb at 3.30–3.57 Å |
| Zr14 | 1 | 11 Zr at 3.12–3.25 Å; 1 Tb at 3.45 Å |
| Zr15 | 1 | 7 Zr at 3.12–3.23 Å; 1 Nd at 3.19 Å; 2 Tb at 3.31–3.32 Å; 1 Nd at 3.65 Å |
| Zr16 | 1 | 11 Zr at 3.12–3.25 Å; 1 Tb at 3.49 Å |
| Zr17 | 1 | 12 Zr at 3.15–3.23 Å |
| Zr18 | 1 | 12 Zr at 3.14–3.25 Å |
| Zr19 | 1 | 7 Zr at 3.13–3.23 Å; 3 Tb at 3.14–3.59 Å; 1 Nd at 3.33 Å |
| Zr20 | 1 | 11 Zr at 3.12–3.25 Å; 1 Tb at 3.47 Å |
| Zr21 | 1 | 7 Zr at 3.11–3.23 Å; 1 Tb at 3.16 Å; 2 Nd at 3.32–3.33 Å; 1 Tb at 3.64 Å |
| Zr22 | 1 | 11 Zr at 3.14–3.23 Å; 1 Nd at 3.57 Å |
| Zr23 | 1 | 12 Zr at 3.14–3.25 Å |
| Zr24 | 1 | 12 Zr at 3.16–3.25 Å |
| Nd1 | 1 | 5 Zr at 3.20–3.65 Å; 2 Nd at 3.56–3.88 Å; 4 Tb at 3.58–3.60 Å; 2 Tb at 3.99 Å |
| Nd2 | 1 | 11 Nd at 3.49–3.86 Å; 1 Tb at 3.51 Å |
| Nd3 | 1 | 7 Tb at 3.55–3.91 Å; 5 Nd at 3.55–3.70 Å |
| Nd4 | 1 | 10 Nd at 3.50–3.88 Å; 2 Tb at 3.64 Å |
| Nd5 | 1 | 5 Zr at 3.18–3.65 Å; 3 Tb at 3.59–3.61 Å; 3 Nd at 3.61–3.84 Å; 2 Tb at 3.97–3.99 Å |
| Nd6 | 1 | 8 Nd at 3.53–3.84 Å; 4 Tb at 3.61–3.85 Å |
| Nd7 | 1 | 11 Nd at 3.53–3.84 Å; 1 Tb at 3.66 Å |
| Nd8 | 1 | 2 Tb at 3.53 Å; 10 Nd at 3.64–3.84 Å |
| Nd9 | 1 | 10 Nd at 3.49–3.84 Å; 2 Tb at 3.63–3.64 Å |
| Nd10 | 1 | 11 Nd at 3.57–3.84 Å; 1 Tb at 3.59 Å |
| Nd11 | 1 | 5 Nd at 3.48–3.88 Å; 7 Tb at 3.58–3.89 Å |
| Nd12 | 1 | 10 Nd at 3.48–3.89 Å; 2 Tb at 3.62–3.64 Å |
| Nd13 | 1 | 5 Zr at 3.19–3.64 Å; 5 Tb at 3.59–3.99 Å; 3 Nd at 3.61–3.63 Å |
| Nd14 | 1 | 8 Nd at 3.53–3.82 Å; 4 Tb at 3.69–3.83 Å |
| Nd15 | 1 | 11 Nd at 3.54–3.86 Å; 1 Tb at 3.65 Å |
| Nd16 | 1 | 2 Tb at 3.53 Å; 10 Nd at 3.57–3.89 Å |
| Tb1 | 1 | 5 Zr at 3.14–3.59 Å; 3 Tb at 3.55–3.79 Å; 3 Nd at 3.55–3.63 Å; 1 Nd at 3.99 Å |
| Tb2 | 1 | 9 Nd at 3.53–3.91 Å; 3 Tb at 3.57–3.79 Å |
| Tb3 | 1 | 5 Zr at 3.17–3.64 Å; 7 Nd at 3.59–3.99 Å; 1 Tb at 3.60 Å |
| Tb4 | 1 | 5 Zr at 3.16–3.57 Å; 4 Tb at 3.54–3.57 Å; 2 Nd at 3.58–3.73 Å |
| Tb5 | 1 | 5 Zr at 3.15–3.59 Å; 3 Tb at 3.54–3.79 Å; 3 Nd at 3.55–3.62 Å; 1 Nd at 3.99 Å |
| Tb6 | 1 | 9 Nd at 3.53–3.91 Å; 3 Tb at 3.57–3.79 Å |
| Tb7 | 1 | 5 Zr at 3.16–3.61 Å; 7 Nd at 3.59–3.99 Å; 1 Tb at 3.61 Å |
| Tb8 | 1 | 10 Nd at 3.51–3.84 Å; 2 Tb at 3.60 Å |

The ground state in r²SCAN, on a 5×5×2 mesh, where the Fermi level is at 5.5790 eV. Its core levels, by atom, are:

```
       N       E                     dE             d eps       ncg     rms          rms(c)
DAV:  28    -0.130743904184E+04   -0.33826E-05   -0.19802E-05 11968   0.112E-02
   1 F= -.13074390E+04 E0= -.13073191E+04  d E =-.239860E+00

the core state eigenenergies are
   1-  1s -17901.9099  2s  -2490.2207  2p  -2224.6543  3s   -407.8236  3p   -320.0204
       3d   -175.5890
   2-  1s -17901.8708  2s  -2490.1999  2p  -2224.6320  3s   -407.8086  3p   -320.0057
       3d   -175.5752
   3-  1s -17901.9283  2s  -2490.2352  2p  -2224.6690  3s   -407.8373  3p   -320.0341
       3d   -175.6025
   4-  1s -17901.8698  2s  -2490.1985  2p  -2224.6306  3s   -407.8058  3p   -320.0029
       3d   -175.5724
   5-  1s -17901.9191  2s  -2490.2499  2p  -2224.6819  3s   -407.8570  3p   -320.0541
       3d   -175.6237
   6-  1s -17901.9129  2s  -2490.2435  2p  -2224.6756  3s   -407.8508  3p   -320.0479
       3d   -175.6175
   7-  1s -17901.8981  2s  -2490.2064  2p  -2224.6401  3s   -407.8101  3p   -320.0070
       3d   -175.5753
   8-  1s -17901.8566  2s  -2490.1864  2p  -2224.6185  3s   -407.7947  3p   -319.9919
       3d   -175.5614
   9-  1s -17901.9148  2s  -2490.2226  2p  -2224.6563  3s   -407.8255  3p   -320.0223
       3d   -175.5907
  10-  1s -17901.8638  2s  -2490.1947  2p  -2224.6266  3s   -407.8042  3p   -320.0014
       3d   -175.5708
  11-  1s -17901.9225  2s  -2490.2528  2p  -2224.6849  3s   -407.8597  3p   -320.0568
       3d   -175.6264
  12-  1s -17901.9205  2s  -2490.2511  2p  -2224.6831  3s   -407.8581  3p   -320.0553
       3d   -175.6249
  13-  1s -17901.8780  2s  -2490.1861  2p  -2224.6197  3s   -407.7906  3p   -319.9875
       3d   -175.5557
  14-  1s -17901.8574  2s  -2490.1893  2p  -2224.6212  3s   -407.7992  3p   -319.9964
       3d   -175.5659
  15-  1s -17901.9378  2s  -2490.2472  2p  -2224.6808  3s   -407.8495  3p   -320.0464
       3d   -175.6149
  16-  1s -17901.8697  2s  -2490.1985  2p  -2224.6307  3s   -407.8061  3p   -320.0032
       3d   -175.5727
  17-  1s -17901.9169  2s  -2490.2476  2p  -2224.6796  3s   -407.8547  3p   -320.0518
       3d   -175.6214
  18-  1s -17901.9138  2s  -2490.2444  2p  -2224.6764  3s   -407.8516  3p   -320.0487
       3d   -175.6183
  19-  1s -17901.8954  2s  -2490.2038  2p  -2224.6375  3s   -407.8077  3p   -320.0046
       3d   -175.5729
  20-  1s -17901.8542  2s  -2490.1841  2p  -2224.6161  3s   -407.7926  3p   -319.9898
       3d   -175.5592
  21-  1s -17901.9253  2s  -2490.2331  2p  -2224.6668  3s   -407.8358  3p   -320.0326
       3d   -175.6010
  22-  1s -17901.8650  2s  -2490.1957  2p  -2224.6277  3s   -407.8051  3p   -320.0023
       3d   -175.5717
  23-  1s -17901.9153  2s  -2490.2455  2p  -2224.6775  3s   -407.8527  3p   -320.0498
       3d   -175.6194
  24-  1s -17901.9209  2s  -2490.2514  2p  -2224.6835  3s   -407.8583  3p   -320.0554
       3d   -175.6250
  25-  1s -43533.3484  2s  -7069.1110  2p  -6325.9539  3s  -1544.2456  3p  -1308.7192
       3d   -982.5181  4s   -310.3616  4p   -232.3967  4d   -121.0205  4f     -1.4159
  26-  1s -43533.5914  2s  -7069.3464  2p  -6326.1902  3s  -1544.4712  3p  -1308.9448
       3d   -982.7448  4s   -310.5716  4p   -232.6053  4d   -121.2263  4f     -1.6045
  27-  1s -43533.5535  2s  -7069.3081  2p  -6326.1519  3s  -1544.4330  3p  -1308.9066
       3d   -982.7065  4s   -310.5336  4p   -232.5672  4d   -121.1882  4f     -1.5673
  28-  1s -43533.6016  2s  -7069.3583  2p  -6326.2020  3s  -1544.4839  3p  -1308.9575
       3d   -982.7574  4s   -310.5853  4p   -232.6191  4d   -121.2404  4f     -1.6182
  29-  1s -43533.3225  2s  -7069.0860  2p  -6325.9288  3s  -1544.2219  3p  -1308.6954
       3d   -982.4942  4s   -310.3398  4p   -232.3751  4d   -120.9992  4f     -1.3965
  30-  1s -43533.6008  2s  -7069.3554  2p  -6326.1992  3s  -1544.4795  3p  -1308.9531
       3d   -982.7532  4s   -310.5786  4p   -232.6121  4d   -121.2329  4f     -1.6095
  31-  1s -43533.5877  2s  -7069.3438  2p  -6326.1875  3s  -1544.4694  3p  -1308.9430
       3d   -982.7429  4s   -310.5709  4p   -232.6047  4d   -121.2259  4f     -1.6045
  32-  1s -43533.6341  2s  -7069.3920  2p  -6326.2356  3s  -1544.5170  3p  -1308.9906
       3d   -982.7907  4s   -310.6175  4p   -232.6512  4d   -121.2725  4f     -1.6478
  33-  1s -43533.6526  2s  -7069.4076  2p  -6326.2515  3s  -1544.5314  3p  -1309.0051
       3d   -982.8052  4s   -310.6301  4p   -232.6635  4d   -121.2843  4f     -1.6594
  34-  1s -43533.6268  2s  -7069.3837  2p  -6326.2274  3s  -1544.5086  3p  -1308.9822
       3d   -982.7822  4s   -310.6088  4p   -232.6425  4d   -121.2637  4f     -1.6398
  35-  1s -43533.5866  2s  -7069.3420  2p  -6326.1858  3s  -1544.4663  3p  -1308.9399
       3d   -982.7400  4s   -310.5654  4p   -232.5989  4d   -121.2197  4f     -1.5957
  36-  1s -43533.5706  2s  -7069.3257  2p  -6326.1695  3s  -1544.4509  3p  -1308.9245
       3d   -982.7244  4s   -310.5518  4p   -232.5855  4d   -121.2066  4f     -1.5855
  37-  1s -43533.3345  2s  -7069.0974  2p  -6325.9403  3s  -1544.2326  3p  -1308.7061
       3d   -982.5050  4s   -310.3494  4p   -232.3846  4d   -121.0085  4f     -1.4047
  38-  1s -43533.6537  2s  -7069.4103  2p  -6326.2541  3s  -1544.5343  3p  -1309.0079
       3d   -982.8081  4s   -310.6330  4p   -232.6665  4d   -121.2874  4f     -1.6613
  39-  1s -43533.5971  2s  -7069.3536  2p  -6326.1974  3s  -1544.4792  3p  -1308.9528
       3d   -982.7527  4s   -310.5806  4p   -232.6143  4d   -121.2356  4f     -1.6137
  40-  1s -43533.5407  2s  -7069.2946  2p  -6326.1385  3s  -1544.4195  3p  -1308.8931
       3d   -982.6930  4s   -310.5203  4p   -232.5539  4d   -121.1747  4f     -1.5548
  41-  1s -52003.2874  2s  -8651.9422  2p  -7695.0339  3s  -1931.6541  3p  -1635.3502
       3d  -1250.1369  4s   -388.0600  4p   -289.6271  4d   -153.9964  4f     -5.4801
       5s    -44.3224
  42-  1s -52003.6899  2s  -8652.3398  2p  -7695.4322  3s  -1932.0413  3p  -1635.7375
       3d  -1250.5255  4s   -388.4307  4p   -289.9963  4d   -154.3633  4f     -5.8307
       5s    -44.6486
  43-  1s -52003.4148  2s  -8652.0693  2p  -7695.1611  3s  -1931.7778  3p  -1635.4740
       3d  -1250.2612  4s   -388.1783  4p   -289.7449  4d   -154.1136  4f     -5.5917
       5s    -44.4256
  44-  1s -52003.1934  2s  -8651.8486  2p  -7694.9401  3s  -1931.5625  3p  -1635.2586
       3d  -1250.0450  4s   -387.9718  4p   -289.5392  4d   -153.9089  4f     -5.3960
       5s    -44.2434
  45-  1s -52003.2826  2s  -8651.9373  2p  -7695.0290  3s  -1931.6493  3p  -1635.3454
       3d  -1250.1321  4s   -388.0555  4p   -289.6225  4d   -153.9919  4f     -5.4757
       5s    -44.3184
  46-  1s -52003.6938  2s  -8652.3437  2p  -7695.4361  3s  -1932.0452  3p  -1635.7414
       3d  -1250.5294  4s   -388.4345  4p   -290.0000  4d   -154.3670  4f     -5.8342
       5s    -44.6519
  47-  1s -52003.3374  2s  -8651.9921  2p  -7695.0838  3s  -1931.7026  3p  -1635.3988
       3d  -1250.1857  4s   -388.1065  4p   -289.6734  4d   -154.0425  4f     -5.5240
       5s    -44.3630
  48-  1s -52003.7446  2s  -8652.3949  2p  -7695.4874  3s  -1932.0953  3p  -1635.7915
       3d  -1250.5797  4s   -388.4827  4p   -290.0481  4d   -154.4149  4f     -5.8800
       5s    -44.6946
```

The ground state in LAK, on a 5×5×2 mesh, where the Fermi level is at 5.8227 eV. Its core levels, by atom, are:

```
       N       E                     dE             d eps       ncg     rms          rms(c)
DAV:  32     0.142508485944E+04   -0.35034E-05   -0.43278E-05 14976   0.991E-03
   1 F= 0.14250849E+04 E0= 0.14251990E+04  d E =-.228340E+00

the core state eigenenergies are
   1-  1s -17919.9116  2s  -2499.8589  2p  -2235.2510  3s   -412.1859  3p   -324.2092
       3d   -179.4399
   2-  1s -17919.8612  2s  -2499.8261  2p  -2235.2172  3s   -412.1593  3p   -324.1829
       3d   -179.4143
   3-  1s -17919.9279  2s  -2499.8706  2p  -2235.2629  3s   -412.1958  3p   -324.2190
       3d   -179.4495
   4-  1s -17919.8692  2s  -2499.8346  2p  -2235.2258  3s   -412.1681  3p   -324.1917
       3d   -179.4231
   5-  1s -17919.9210  2s  -2499.8886  2p  -2235.2797  3s   -412.2219  3p   -324.2455
       3d   -179.4772
   6-  1s -17919.9193  2s  -2499.8875  2p  -2235.2785  3s   -412.2224  3p   -324.2461
       3d   -179.4777
   7-  1s -17919.9007  2s  -2499.8457  2p  -2235.2378  3s   -412.1733  3p   -324.1965
       3d   -179.4270
   8-  1s -17919.8577  2s  -2499.8251  2p  -2235.2161  3s   -412.1609  3p   -324.1845
       3d   -179.4160
   9-  1s -17919.9159  2s  -2499.8602  2p  -2235.2524  3s   -412.1870  3p   -324.2102
       3d   -179.4407
  10-  1s -17919.8574  2s  -2499.8248  2p  -2235.2157  3s   -412.1601  3p   -324.1838
       3d   -179.4153
  11-  1s -17919.9235  2s  -2499.8904  2p  -2235.2815  3s   -412.2231  3p   -324.2467
       3d   -179.4783
  12-  1s -17919.9245  2s  -2499.8921  2p  -2235.2831  3s   -412.2256  3p   -324.2492
       3d   -179.4809
  13-  1s -17919.8771  2s  -2499.8218  2p  -2235.2139  3s   -412.1501  3p   -324.1732
       3d   -179.4037
  14-  1s -17919.8519  2s  -2499.8198  2p  -2235.2108  3s   -412.1547  3p   -324.1784
       3d   -179.4100
  15-  1s -17919.9380  2s  -2499.8832  2p  -2235.2754  3s   -412.2087  3p   -324.2319
       3d   -179.4625
  16-  1s -17919.8678  2s  -2499.8333  2p  -2235.2244  3s   -412.1668  3p   -324.1904
       3d   -179.4219
  17-  1s -17919.9189  2s  -2499.8864  2p  -2235.2775  3s   -412.2199  3p   -324.2435
       3d   -179.4751
  18-  1s -17919.9210  2s  -2499.8892  2p  -2235.2802  3s   -412.2241  3p   -324.2478
       3d   -179.4793
  19-  1s -17919.8985  2s  -2499.8436  2p  -2235.2357  3s   -412.1716  3p   -324.1948
       3d   -179.4253
  20-  1s -17919.8554  2s  -2499.8229  2p  -2235.2138  3s   -412.1589  3p   -324.1826
       3d   -179.4140
  21-  1s -17919.9277  2s  -2499.8719  2p  -2235.2641  3s   -412.1985  3p   -324.2217
       3d   -179.4522
  22-  1s -17919.8592  2s  -2499.8265  2p  -2235.2174  3s   -412.1619  3p   -324.1855
       3d   -179.4170
  23-  1s -17919.9154  2s  -2499.8823  2p  -2235.2734  3s   -412.2153  3p   -324.2390
       3d   -179.4706
  24-  1s -17919.9257  2s  -2499.8933  2p  -2235.2844  3s   -412.2269  3p   -324.2505
       3d   -179.4822
  25-  1s -43560.9789  2s  -7084.9121  2p  -6343.1181  3s  -1550.4235  3p  -1315.2017
       3d   -990.0783  4s   -313.6026  4p   -235.5578  4d   -123.8094  4f     -2.8164
  26-  1s -43561.2061  2s  -7085.1303  2p  -6343.3373  3s  -1550.6318  3p  -1315.4100
       3d   -990.2876  4s   -313.7947  4p   -235.7483  4d   -123.9966  4f     -2.9867
  27-  1s -43561.1772  2s  -7085.1015  2p  -6343.3084  3s  -1550.6031  3p  -1315.3813
       3d   -990.2589  4s   -313.7662  4p   -235.7198  4d   -123.9681  4f     -2.9583
  28-  1s -43561.2212  2s  -7085.1470  2p  -6343.3539  3s  -1550.6488  3p  -1315.4270
       3d   -990.3046  4s   -313.8122  4p   -235.7660  4d   -124.0147  4f     -3.0040
  29-  1s -43560.9424  2s  -7084.8766  2p  -6343.0825  3s  -1550.3898  3p  -1315.1679
       3d   -990.0443  4s   -313.5716  4p   -235.5271  4d   -123.7791  4f     -2.7891
  30-  1s -43561.2209  2s  -7085.1447  2p  -6343.3517  3s  -1550.6452  3p  -1315.4234
       3d   -990.3011  4s   -313.8063  4p   -235.7597  4d   -124.0077  4f     -2.9954
  31-  1s -43561.2014  2s  -7085.1266  2p  -6343.3335  3s  -1550.6288  3p  -1315.4070
       3d   -990.2845  4s   -313.7928  4p   -235.7465  4d   -123.9952  4f     -2.9858
  32-  1s -43561.2531  2s  -7085.1799  2p  -6343.3868  3s  -1550.6810  3p  -1315.4592
       3d   -990.3370  4s   -313.8433  4p   -235.7970  4d   -124.0458  4f     -3.0322
  33-  1s -43561.2748  2s  -7085.1988  2p  -6343.4059  3s  -1550.6989  3p  -1315.4771
       3d   -990.3549  4s   -313.8593  4p   -235.8127  4d   -124.0608  4f     -3.0471
  34-  1s -43561.2471  2s  -7085.1727  2p  -6343.3797  3s  -1550.6737  3p  -1315.4519
       3d   -990.3297  4s   -313.8358  4p   -235.7894  4d   -124.0380  4f     -3.0253
  35-  1s -43561.2159  2s  -7085.1408  2p  -6343.3478  3s  -1550.6410  3p  -1315.4193
       3d   -990.2971  4s   -313.8017  4p   -235.7551  4d   -124.0034  4f     -2.9895
  36-  1s -43561.1896  2s  -7085.1140  2p  -6343.3210  3s  -1550.6158  3p  -1315.3940
       3d   -990.2715  4s   -313.7792  4p   -235.7328  4d   -123.9813  4f     -2.9722
  37-  1s -43560.9548  2s  -7084.8882  2p  -6343.0942  3s  -1550.4005  3p  -1315.1787
       3d   -990.0551  4s   -313.5809  4p   -235.5363  4d   -123.7880  4f     -2.7967
  38-  1s -43561.2779  2s  -7085.2035  2p  -6343.4105  3s  -1550.7034  3p  -1315.4817
       3d   -990.3595  4s   -313.8636  4p   -235.8170  4d   -124.0654  4f     -3.0498
  39-  1s -43561.2097  2s  -7085.1352  2p  -6343.3421  3s  -1550.6372  3p  -1315.4154
       3d   -990.2930  4s   -313.8009  4p   -235.7546  4d   -124.0033  4f     -2.9933
  40-  1s -43561.1575  2s  -7085.0806  2p  -6343.2877  3s  -1550.5823  3p  -1315.3606
       3d   -990.2380  4s   -313.7455  4p   -235.6990  4d   -123.9472  4f     -2.9395
  41-  1s -52032.9911  2s  -8669.2215  2p  -7713.8353  3s  -1938.6232  3p  -1642.6887
       3d  -1258.6778  4s   -391.5717  4p   -293.0950  4d   -157.2185  4f     -7.3716
       5s    -44.8035
  42-  1s -52033.4099  2s  -8669.6327  2p  -7714.2475  3s  -1939.0213  3p  -1643.0869
       3d  -1259.0775  4s   -391.9488  4p   -293.4702  4d   -157.5905  4f     -7.7233
       5s    -45.1194
  43-  1s -52033.1205  2s  -8669.3498  2p  -7713.9638  3s  -1938.7473  3p  -1642.8128
       3d  -1258.8024  4s   -391.6889  4p   -293.2116  4d   -157.3343  4f     -7.4807
       5s    -44.9004
  44-  1s -52032.8944  2s  -8669.1258  2p  -7713.7394  3s  -1938.5302  3p  -1642.5957
       3d  -1258.5844  4s   -391.4830  4p   -293.0067  4d   -157.1308  4f     -7.2881
       5s    -44.7277
  45-  1s -52032.9869  2s  -8669.2174  2p  -7713.8311  3s  -1938.6192  3p  -1642.6847
       3d  -1258.6737  4s   -391.5679  4p   -293.0912  4d   -157.2147  4f     -7.3680
       5s    -44.8004
  46-  1s -52033.4146  2s  -8669.6374  2p  -7714.2522  3s  -1939.0259  3p  -1643.0914
       3d  -1259.0821  4s   -391.9532  4p   -293.4745  4d   -157.5948  4f     -7.7274
       5s    -45.1231
  47-  1s -52033.0324  2s  -8669.2625  2p  -7713.8763  3s  -1938.6629  3p  -1642.7285
       3d  -1258.7177  4s   -391.6093  4p   -293.1325  4d   -157.2557  4f     -7.4068
       5s    -44.8349
  48-  1s -52033.4617  2s  -8669.6845  2p  -7714.2994  3s  -1939.0715  3p  -1643.1371
       3d  -1259.1280  4s   -391.9965  4p   -293.5177  4d   -157.6377  4f     -7.7679
       5s    -45.1590
```

A level's depth is the Fermi level less its own energy:

| Site | Shell | Depth in r²SCAN (eV) | Depth in LAK (eV) |
| --- | --- | --- | --- |
| Zr1 | 3d | 181.168 | 185.263 |
| Zr2 | 3d | 181.154 | 185.237 |
| Zr3 | 3d | 181.181 | 185.272 |
| Zr4 | 3d | 181.151 | 185.246 |
| Zr5 | 3d | 181.203 | 185.300 |
| Zr6 | 3d | 181.196 | 185.300 |
| Zr7 | 3d | 181.154 | 185.250 |
| Zr8 | 3d | 181.140 | 185.239 |
| Zr9 | 3d | 181.170 | 185.263 |
| Zr10 | 3d | 181.150 | 185.238 |
| Zr11 | 3d | 181.205 | 185.301 |
| Zr12 | 3d | 181.204 | 185.304 |
| Zr13 | 3d | 181.135 | 185.226 |
| Zr14 | 3d | 181.145 | 185.233 |
| Zr15 | 3d | 181.194 | 185.285 |
| Zr16 | 3d | 181.152 | 185.245 |
| Zr17 | 3d | 181.200 | 185.298 |
| Zr18 | 3d | 181.197 | 185.302 |
| Zr19 | 3d | 181.152 | 185.248 |
| Zr20 | 3d | 181.138 | 185.237 |
| Zr21 | 3d | 181.180 | 185.275 |
| Zr22 | 3d | 181.151 | 185.240 |
| Zr23 | 3d | 181.198 | 185.293 |
| Zr24 | 3d | 181.204 | 185.305 |
| Nd1 | 3d | 988.097 | 995.901 |
| Nd2 | 3d | 988.324 | 996.110 |
| Nd3 | 3d | 988.285 | 996.082 |
| Nd4 | 3d | 988.336 | 996.127 |
| Nd5 | 3d | 988.073 | 995.867 |
| Nd6 | 3d | 988.332 | 996.124 |
| Nd7 | 3d | 988.322 | 996.107 |
| Nd8 | 3d | 988.370 | 996.160 |
| Nd9 | 3d | 988.384 | 996.178 |
| Nd10 | 3d | 988.361 | 996.152 |
| Nd11 | 3d | 988.319 | 996.120 |
| Nd12 | 3d | 988.303 | 996.094 |
| Nd13 | 3d | 988.084 | 995.878 |
| Nd14 | 3d | 988.387 | 996.182 |
| Nd15 | 3d | 988.332 | 996.116 |
| Nd16 | 3d | 988.272 | 996.061 |
| Tb1 | 3d | 1255.716 | 1264.500 |
| Tb2 | 3d | 1256.104 | 1264.900 |
| Tb3 | 3d | 1255.840 | 1264.625 |
| Tb4 | 3d | 1255.624 | 1264.407 |
| Tb5 | 3d | 1255.711 | 1264.496 |
| Tb6 | 3d | 1256.108 | 1264.905 |
| Tb7 | 3d | 1255.765 | 1264.540 |
| Tb8 | 3d | 1256.159 | 1264.951 |

Its holes are made in a supercell of 96 atoms, in which a hole's images lie at least 10.4 Å away. It has no gap, so the electron stays in the cell, at the Fermi level.

A hole in Zr9's 3d shell, on a 3×3×2 mesh. The settings with the hole are below, and then the last cycles without it and with it.

```
ENCUT = 450
LREAL = Auto
NBANDS = 580
ISMEAR = 0
SIGMA = 0.1
METAGGA = R2SCAN
ICORELEVEL = 2
CLNT = 1
CLN = 3
CLL = 2
CLZ = 1
NELECT = 1073.0

       N       E                     dE             d eps       ncg     rms          rms(c)
DAV:  26    -0.253133666174E+04   -0.58379E-03   -0.31046E-03 15656   0.728E-02    0.153E-01
DAV:  27    -0.253133666681E+04   -0.50740E-05   -0.43060E-04 10440   0.296E-02
   1 F= -.25313367E+04 E0= -.25310738E+04  d E =-.525718E+00
the core state eigenenergies are
   1-  1s -17901.8071  2s  -2490.1341  2p  -2224.5651  3s   -407.7685  3p   -319.9656
       3d   -175.5334

       N       E                     dE             d eps       ncg     rms          rms(c)
DAV:  13    -0.270492028622E+04    0.20752E-03   -0.12087E-03 11768   0.391E-02    0.656E-02
DAV:  14    -0.270492033138E+04   -0.45160E-04   -0.91367E-04 11632   0.255E-02
   1 F= -.27049203E+04 E0= -.27046616E+04  d E =-.517463E+00
```

VASP's list of core levels for the supercell without the hole has it at -175.5334 eV, and that run has its Fermi level at 5.6166 eV. So the hole adds (-2704.662) − (-2531.074) + (-175.533) − (5.617) = -354.738 eV to the level's depth.

A hole in Zr11's 3d shell, on a 3×3×2 mesh. The settings with the hole are below, and then the last cycles without it and with it.

```
ENCUT = 450
LREAL = Auto
NBANDS = 580
ISMEAR = 0
SIGMA = 0.1
METAGGA = R2SCAN
ICORELEVEL = 2
CLNT = 1
CLN = 3
CLL = 2
CLZ = 1
NELECT = 1073.0

       N       E                     dE             d eps       ncg     rms          rms(c)
DAV:  29    -0.253133452516E+04    0.13400E-02   -0.29669E-03 13696   0.754E-02    0.316E-01
DAV:  30    -0.253133458864E+04   -0.63478E-04   -0.76965E-04 12304   0.348E-02
   1 F= -.25313346E+04 E0= -.25310717E+04  d E =-.525844E+00
the core state eigenenergies are
   1-  1s -17901.7753  2s  -2490.1294  2p  -2224.5582  3s   -407.7764  3p   -319.9739
       3d   -175.5427

       N       E                     dE             d eps       ncg     rms          rms(c)
DAV:  13    -0.270479252228E+04   -0.15065E-03   -0.13465E-03 10504   0.311E-02    0.745E-02
DAV:  14    -0.270479257434E+04   -0.52064E-04   -0.59967E-04  8256   0.242E-02
   1 F= -.27047926E+04 E0= -.27045300E+04  d E =-.525181E+00
```

VASP's list of core levels for the supercell without the hole has it at -175.5427 eV, and that run has its Fermi level at 5.6168 eV. So the hole adds (-2704.530) − (-2531.072) + (-175.543) − (5.617) = -354.618 eV to the level's depth.

A hole in Nd1's 3d shell, on a 3×3×2 mesh. The settings with the hole are below, and then the last cycles without it and with it.

```
ENCUT = 450
LREAL = Auto
NBANDS = 580
ISMEAR = 0
SIGMA = 0.1
METAGGA = R2SCAN
ICORELEVEL = 2
CLNT = 2
CLN = 3
CLL = 2
CLZ = 1
NELECT = 1073.0

       N       E                     dE             d eps       ncg     rms          rms(c)
DAV:  22    -0.252957566464E+04   -0.60164E-03   -0.34038E-03 15696   0.706E-02    0.159E-01
DAV:  23    -0.252957574553E+04   -0.80888E-04   -0.66433E-04 11032   0.415E-02
   1 F= -.25295757E+04 E0= -.25293131E+04  d E =-.525272E+00
the core state eigenenergies are
  49-  1s -43533.3120  2s  -7069.0743  2p  -6325.9172  3s  -1544.2086  3p  -1308.6821
       3d   -982.4811  4s   -310.3239  4p   -232.3590  4d   -120.9826  4f     -1.3776

       N       E                     dE             d eps       ncg     rms          rms(c)
DAV:  12    -0.257544599355E+04   -0.10168E-03   -0.57827E-04  7600   0.215E-02    0.446E-02
DAV:  13    -0.257544604705E+04   -0.53508E-04   -0.25428E-04  7592   0.165E-02
   1 F= -.25754460E+04 E0= -.25751860E+04  d E =-.520004E+00
```

VASP's list of core levels for the supercell without the hole has it at -982.4811 eV, and that run has its Fermi level at 5.6172 eV. So the hole adds (-2575.186) − (-2529.313) + (-982.481) − (5.617) = -1033.971 eV to the level's depth.

A hole in Nd3's 3d shell, on a 3×3×2 mesh. The settings with the hole are below, and then the last cycles without it and with it.

```
ENCUT = 450
LREAL = Auto
NBANDS = 580
ISMEAR = 0
SIGMA = 0.1
METAGGA = R2SCAN
ICORELEVEL = 2
CLNT = 2
CLN = 3
CLL = 2
CLZ = 1
NELECT = 1073.0

       N       E                     dE             d eps       ncg     rms          rms(c)
DAV:  22    -0.252957566464E+04   -0.60163E-03   -0.34038E-03 15696   0.706E-02    0.159E-01
DAV:  23    -0.252957574554E+04   -0.80897E-04   -0.66437E-04 11032   0.415E-02
   1 F= -.25295757E+04 E0= -.25293131E+04  d E =-.525272E+00
the core state eigenenergies are
  49-  1s -43533.5088  2s  -7069.2629  2p  -6326.1068  3s  -1544.3875  3p  -1308.8611
       3d   -982.6611  4s   -310.4875  4p   -232.5210  4d   -121.1418  4f     -1.5206

       N       E                     dE             d eps       ncg     rms          rms(c)
DAV:  12    -0.257535660867E+04   -0.15112E-03   -0.70140E-04  9752   0.280E-02    0.751E-02
DAV:  13    -0.257535661080E+04   -0.21311E-05   -0.33062E-04  8584   0.211E-02
   1 F= -.25753566E+04 E0= -.25750988E+04  d E =-.515549E+00
```

VASP's list of core levels for the supercell without the hole has it at -982.6611 eV, and that run has its Fermi level at 5.6172 eV. So the hole adds (-2575.099) − (-2529.313) + (-982.661) − (5.617) = -1034.064 eV to the level's depth.

A hole in Nd7's 3d shell, on a 3×3×2 mesh. The settings with the hole are below, and then the last cycles without it and with it.

```
ENCUT = 450
LREAL = Auto
NBANDS = 580
ISMEAR = 0
SIGMA = 0.1
METAGGA = R2SCAN
ICORELEVEL = 2
CLNT = 2
CLN = 3
CLL = 2
CLZ = 1
NELECT = 1073.0

       N       E                     dE             d eps       ncg     rms          rms(c)
DAV:  22    -0.252957566464E+04   -0.60164E-03   -0.34038E-03 15696   0.706E-02    0.159E-01
DAV:  23    -0.252957574553E+04   -0.80888E-04   -0.66433E-04 11032   0.415E-02
   1 F= -.25295757E+04 E0= -.25293131E+04  d E =-.525272E+00
the core state eigenenergies are
  49-  1s -43533.5407  2s  -7069.2974  2p  -6326.1411  3s  -1544.4234  3p  -1308.8970
       3d   -982.6969  4s   -310.5256  4p   -232.5594  4d   -121.1808  4f     -1.5598

       N       E                     dE             d eps       ncg     rms          rms(c)
DAV:  12    -0.257531388918E+04   -0.16100E-03   -0.59821E-04 10640   0.295E-02    0.680E-02
DAV:  13    -0.257531396539E+04   -0.76218E-04   -0.20655E-04  8136   0.214E-02
   1 F= -.25753140E+04 E0= -.25750549E+04  d E =-.518163E+00
```

VASP's list of core levels for the supercell without the hole has it at -982.6969 eV, and that run has its Fermi level at 5.6172 eV. So the hole adds (-2575.055) − (-2529.313) + (-982.697) − (5.617) = -1034.056 eV to the level's depth.

A hole in Tb4's 3d shell, on a 3×3×2 mesh. The settings with the hole are below, and then the last cycles without it and with it.

```
ENCUT = 450
LREAL = Auto
NBANDS = 580
ISMEAR = 0
SIGMA = 0.1
METAGGA = R2SCAN
ICORELEVEL = 2
CLNT = 3
CLN = 3
CLL = 2
CLZ = 1
NELECT = 1073.0

       N       E                     dE             d eps       ncg     rms          rms(c)
DAV:  22    -0.252957566464E+04   -0.60165E-03   -0.34038E-03 15696   0.706E-02    0.159E-01
DAV:  23    -0.252957574553E+04   -0.80886E-04   -0.66432E-04 11032   0.415E-02
   1 F= -.25295757E+04 E0= -.25293131E+04  d E =-.525272E+00
the core state eigenenergies are
  81-  1s -52003.1557  2s  -8651.8110  2p  -7694.9025  3s  -1931.5250  3p  -1635.2212
       3d  -1250.0076  4s   -387.9346  4p   -289.5019  4d   -153.8717  4f     -5.3589
       5s    -44.2066

       N       E                     dE             d eps       ncg     rms          rms(c)
DAV:  13    -0.252180216899E+04   -0.25752E-03   -0.31483E-03 15552   0.636E-02    0.960E-02
DAV:  14    -0.252180215368E+04    0.15307E-04   -0.52748E-04 10040   0.268E-02
   1 F= -.25218022E+04 E0= -.25215430E+04  d E =-.518290E+00
```

VASP's list of core levels for the supercell without the hole has it at -1250.0076 eV, and that run has its Fermi level at 5.6172 eV. So the hole adds (-2521.543) − (-2529.313) + (-1250.008) − (5.617) = -1247.855 eV to the level's depth.

A hole in Tb7's 3d shell, on a 3×3×2 mesh. The settings with the hole are below, and then the last cycles without it and with it.

```
ENCUT = 450
LREAL = Auto
NBANDS = 580
ISMEAR = 0
SIGMA = 0.1
METAGGA = R2SCAN
ICORELEVEL = 2
CLNT = 3
CLN = 3
CLL = 2
CLZ = 1
NELECT = 1073.0

       N       E                     dE             d eps       ncg     rms          rms(c)
DAV:  22    -0.252957566465E+04   -0.60165E-03   -0.34038E-03 15696   0.706E-02    0.159E-01
DAV:  23    -0.252957574553E+04   -0.80882E-04   -0.66431E-04 11032   0.415E-02
   1 F= -.25295757E+04 E0= -.25293131E+04  d E =-.525272E+00
the core state eigenenergies are
  81-  1s -52003.2919  2s  -8651.9467  2p  -7695.0384  3s  -1931.6577  3p  -1635.3538
       3d  -1250.1407  4s   -388.0621  4p   -289.6291  4d   -153.9982  4f     -5.4801
       5s    -44.3200

       N       E                     dE             d eps       ncg     rms          rms(c)
DAV:  13    -0.252167055133E+04   -0.47834E-03   -0.44734E-03 15336   0.761E-02    0.166E-01
DAV:  14    -0.252167057228E+04   -0.20955E-04   -0.77580E-04 10624   0.320E-02
   1 F= -.25216706E+04 E0= -.25214108E+04  d E =-.519570E+00
```

VASP's list of core levels for the supercell without the hole has it at -1250.1407 eV, and that run has its Fermi level at 5.6172 eV. So the hole adds (-2521.411) − (-2529.313) + (-1250.141) − (5.617) = -1247.856 eV to the level's depth.

A hole in Tb8's 3d shell, on a 3×3×2 mesh. The settings with the hole are below, and then the last cycles without it and with it.

```
ENCUT = 450
LREAL = Auto
NBANDS = 580
ISMEAR = 0
SIGMA = 0.1
METAGGA = R2SCAN
ICORELEVEL = 2
CLNT = 3
CLN = 3
CLL = 2
CLZ = 1
NELECT = 1073.0

       N       E                     dE             d eps       ncg     rms          rms(c)
DAV:  22    -0.252957566464E+04   -0.60164E-03   -0.34038E-03 15696   0.706E-02    0.159E-01
DAV:  23    -0.252957574553E+04   -0.80889E-04   -0.66434E-04 11032   0.415E-02
   1 F= -.25295757E+04 E0= -.25293131E+04  d E =-.525272E+00
the core state eigenenergies are
  81-  1s -52003.6893  2s  -8652.3399  2p  -7695.4323  3s  -1932.0407  3p  -1635.7369
       3d  -1250.5251  4s   -388.4289  4p   -289.9944  4d   -154.3613  4f     -5.8269
       5s    -44.6426

       N       E                     dE             d eps       ncg     rms          rms(c)
DAV:  13    -0.252141568912E+04    0.14033E-03   -0.24747E-03 12440   0.596E-02    0.268E-01
DAV:  14    -0.252141566772E+04    0.21401E-04   -0.37482E-04  9208   0.308E-02
   1 F= -.25214157E+04 E0= -.25211574E+04  d E =-.516589E+00
```

VASP's list of core levels for the supercell without the hole has it at -1250.5251 eV, and that run has its Fermi level at 5.6172 eV. So the hole adds (-2521.157) − (-2529.313) + (-1250.525) − (5.617) = -1247.987 eV to the level's depth.

| Site | Depth (eV) | Hole taken from | What it adds (eV) | Sum (eV) |
| --- | --- | --- | --- | --- |
| Zr1 | 181.168 | Zr9 | -354.738 | -173.570 |
| Zr2 | 181.154 | Zr11 | -354.618 | -173.464 |
| Zr3 | 181.181 | Zr9 | -354.738 | -173.556 |
| Zr4 | 181.151 | Zr11 | -354.618 | -173.466 |
| Zr5 | 181.203 | Zr11 | -354.618 | -173.415 |
| Zr6 | 181.196 | Zr11 | -354.618 | -173.421 |
| Zr7 | 181.154 | Zr9 | -354.738 | -173.583 |
| Zr8 | 181.140 | Zr11 | -354.618 | -173.477 |
| Zr9 | 181.170 | Zr9 | -354.738 | -173.568 |
| Zr10 | 181.150 | Zr11 | -354.618 | -173.468 |
| Zr11 | 181.205 | Zr11 | -354.618 | -173.412 |
| Zr12 | 181.204 | Zr11 | -354.618 | -173.414 |
| Zr13 | 181.135 | Zr9 | -354.738 | -173.603 |
| Zr14 | 181.145 | Zr11 | -354.618 | -173.473 |
| Zr15 | 181.194 | Zr9 | -354.738 | -173.544 |
| Zr16 | 181.152 | Zr11 | -354.618 | -173.466 |
| Zr17 | 181.200 | Zr11 | -354.618 | -173.417 |
| Zr18 | 181.197 | Zr11 | -354.618 | -173.421 |
| Zr19 | 181.152 | Zr9 | -354.738 | -173.586 |
| Zr20 | 181.138 | Zr11 | -354.618 | -173.480 |
| Zr21 | 181.180 | Zr9 | -354.738 | -173.558 |
| Zr22 | 181.151 | Zr11 | -354.618 | -173.467 |
| Zr23 | 181.198 | Zr11 | -354.618 | -173.419 |
| Zr24 | 181.204 | Zr11 | -354.618 | -173.414 |
| Nd1 | 988.097 | Nd1 | -1033.971 | -45.874 |
| Nd2 | 988.324 | Nd7 | -1034.056 | -45.732 |
| Nd3 | 988.285 | Nd3 | -1034.064 | -45.779 |
| Nd4 | 988.336 | Nd7 | -1034.056 | -45.720 |
| Nd5 | 988.073 | Nd1 | -1033.971 | -45.898 |
| Nd6 | 988.332 | Nd7 | -1034.056 | -45.724 |
| Nd7 | 988.322 | Nd7 | -1034.056 | -45.734 |
| Nd8 | 988.370 | Nd7 | -1034.056 | -45.686 |
| Nd9 | 988.384 | Nd7 | -1034.056 | -45.672 |
| Nd10 | 988.361 | Nd7 | -1034.056 | -45.695 |
| Nd11 | 988.319 | Nd3 | -1034.064 | -45.745 |
| Nd12 | 988.303 | Nd7 | -1034.056 | -45.753 |
| Nd13 | 988.084 | Nd1 | -1033.971 | -45.887 |
| Nd14 | 988.387 | Nd7 | -1034.056 | -45.669 |
| Nd15 | 988.332 | Nd7 | -1034.056 | -45.724 |
| Nd16 | 988.272 | Nd7 | -1034.056 | -45.784 |
| Tb1 | 1255.716 | Tb4 | -1247.855 | 7.861 |
| Tb2 | 1256.104 | Tb8 | -1247.987 | 8.118 |
| Tb3 | 1255.840 | Tb7 | -1247.856 | 7.985 |
| Tb4 | 1255.624 | Tb4 | -1247.855 | 7.769 |
| Tb5 | 1255.711 | Tb4 | -1247.855 | 7.856 |
| Tb6 | 1256.108 | Tb8 | -1247.987 | 8.122 |
| Tb7 | 1255.765 | Tb7 | -1247.856 | 7.909 |
| Tb8 | 1256.159 | Tb8 | -1247.987 | 8.172 |

### Zr, a competing phase

Within 0.02 Å its space group is P63/mmc, and its cell of 2 atoms has these vectors in Å, which fix x, y and z: a₁ = (3.2416, 0.0000, 0.0000); a₂ = (-1.6208, 2.8073, 0.0000); a₃ = (0.0000, 0.0000, 5.1327). Each atom's number in VASP's tables for this cell (a supercell has its own), its site and its fractional coordinates are:

```
  1 Zr1   0.33333 0.66667 0.25000
  2 Zr1   0.66667 0.33333 0.75000
```

| Site | Atoms in the cell | Neighbours (within 1.2 times either atom's nearest, as they are or scaled by covalent radii, with no atom but hydrogen between; a cation among anions lists only those) |
| --- | --- | --- |
| Zr1 | 2 | 12 Zr at 3.18–3.24 Å |

The ground state in r²SCAN, on a 12×12×7 mesh, where the Fermi level is at 8.9225 eV. Its core levels, by atom, are:

```
       N       E                     dE             d eps       ncg     rms          rms(c)
DAV:   9    -0.490581071523E+02    0.16769E-06   -0.12824E-08  2037   0.159E-03
   1 F= -.49058107E+02 E0= -.49052808E+02  d E =-.105981E-01

the core state eigenenergies are
   1-  1s -17898.6777  2s  -2487.0106  2p  -2221.4425  3s   -404.6171  3p   -316.8142
       3d   -172.3840
   2-  1s -17898.6778  2s  -2487.0107  2p  -2221.4426  3s   -404.6172  3p   -316.8143
       3d   -172.3841
```

The ground state in LAK, on a 12×12×7 mesh, where the Fermi level is at 9.1739 eV. Its core levels, by atom, are:

```
       N       E                     dE             d eps       ncg     rms          rms(c)
DAV:   9     0.278605202434E+02   -0.39586E-06   -0.16133E-07  2021   0.364E-03
   1 F= 0.27860520E+02 E0= 0.27864699E+02  d E =-.835725E-02

the core state eigenenergies are
   1-  1s -17916.6785  2s  -2496.6486  2p  -2232.0396  3s   -408.9817  3p   -321.0054
       3d   -176.2372
   2-  1s -17916.6786  2s  -2496.6487  2p  -2232.0397  3s   -408.9818  3p   -321.0055
       3d   -176.2373
```

A level's depth is the Fermi level less its own energy:

| Site | Shell | Depth in r²SCAN (eV) | Depth in LAK (eV) |
| --- | --- | --- | --- |
| Zr1 | 3d | 181.307 | 185.411 |

Its holes are made in a supercell of 32 atoms, in which a hole's images lie at least 10.0 Å away. It has no gap, so the electron stays in the cell, at the Fermi level.

A hole in Zr1's 3d shell, on a 4×4×4 mesh. The settings with the hole are below, and then the last cycles without it and with it.

```
ENCUT = 450
LREAL = Auto
NBANDS = 207
ISMEAR = 0
SIGMA = 0.1
METAGGA = R2SCAN
ICORELEVEL = 2
CLNT = 1
CLN = 3
CLL = 2
CLZ = 1
NELECT = 385.0

       N       E                     dE             d eps       ncg     rms          rms(c)
DAV:   9    -0.729873394075E+03    0.52441E-04   -0.61416E-04  8592   0.746E-02    0.250E-02
DAV:  10    -0.729873401688E+03   -0.76127E-05   -0.14553E-04  6720   0.275E-02
   1 F= -.72987340E+03 E0= -.72981343E+03  d E =-.119939E+00
the core state eigenenergies are
   1-  1s -17898.4970  2s  -2486.8507  2p  -2221.2798  3s   -404.4907  3p   -316.6882
       3d   -172.2574

       N       E                     dE             d eps       ncg     rms          rms(c)
DAV:  11    -0.903259458749E+03   -0.63417E-04   -0.99135E-04  8520   0.689E-02    0.392E-02
DAV:  12    -0.903259482260E+03   -0.23511E-04   -0.20811E-04  5448   0.216E-02
   1 F= -.90325948E+03 E0= -.90318573E+03  d E =-.147499E+00
```

VASP's list of core levels for the supercell without the hole has it at -172.2574 eV, and that run has its Fermi level at 9.0180 eV. So the hole adds (-903.186) − (-729.813) + (-172.257) − (9.018) = -354.648 eV to the level's depth.

| Site | Depth (eV) | Hole taken from | What it adds (eV) | Sum (eV) |
| --- | --- | --- | --- | --- |
| Zr1 | 181.307 | Zr1 | -354.648 | -173.341 |

### Nd, a competing phase

Within 0.02 Å its space group is P63/mmc, and its cell of 4 atoms has these vectors in Å, which fix x, y and z: a₁ = (3.6757, 0.0000, 0.0000); a₂ = (-1.8379, 3.1833, 0.0000); a₃ = (0.0000, 0.0000, 11.8826). Each atom's number in VASP's tables for this cell (a supercell has its own), its site and its fractional coordinates are:

```
  1 Nd1   0.00000 0.00000 0.00000
  2 Nd1   0.00000 0.00000 0.50000
  3 Nd2   0.33333 0.66667 0.25000
  4 Nd2   0.66667 0.33333 0.75000
```

| Site | Atoms in the cell | Neighbours (within 1.2 times either atom's nearest, as they are or scaled by covalent radii, with no atom but hydrogen between; a cation among anions lists only those) |
| --- | --- | --- |
| Nd1 | 2 | 12 Nd at 3.65–3.68 Å |
| Nd2 | 2 | 12 Nd at 3.65–3.68 Å |

The ground state in r²SCAN, on a 10×10×3 mesh, where the Fermi level is at 3.5272 eV. Its core levels, by atom, are:

```
       N       E                     dE             d eps       ncg     rms          rms(c)
DAV:   8    -0.117668576686E+03   -0.72025E-06   -0.58407E-07  1440   0.466E-03
   1 F= -.11766858E+03 E0= -.11765983E+03  d E =-.174925E-01

the core state eigenenergies are
   1-  1s -43535.6539  2s  -7071.4086  2p  -6328.2524  3s  -1546.5335  3p  -1311.0071
       3d   -984.8070  4s   -312.6342  4p   -234.6678  4d   -123.2888  4f     -3.6680
   2-  1s -43535.6539  2s  -7071.4086  2p  -6328.2524  3s  -1546.5335  3p  -1311.0071
       3d   -984.8070  4s   -312.6342  4p   -234.6678  4d   -123.2888  4f     -3.6680
   3-  1s -43535.5985  2s  -7071.3570  2p  -6328.2005  3s  -1546.4854  3p  -1310.9589
       3d   -984.7586  4s   -312.5915  4p   -234.6257  4d   -123.2479  4f     -3.6311
   4-  1s -43535.5985  2s  -7071.3570  2p  -6328.2005  3s  -1546.4854  3p  -1310.9589
       3d   -984.7586  4s   -312.5915  4p   -234.6257  4d   -123.2479  4f     -3.6311
```

The ground state in LAK, on a 10×10×3 mesh, where the Fermi level is at 3.7868 eV. Its core levels, by atom, are:

```
       N       E                     dE             d eps       ncg     rms          rms(c)
DAV:  13     0.170535324394E+03    0.31910E-07   -0.22794E-07  1168   0.239E-03
   1 F= 0.17053532E+03 E0= 0.17054409E+03  d E =-.175281E-01

the core state eigenenergies are
   1-  1s -43563.2500  2s  -7087.1735  2p  -6345.3805  3s  -1552.6750  3p  -1317.4532
       3d   -992.3307  4s   -315.8379  4p   -237.7915  4d   -126.0397  4f     -5.0312
   2-  1s -43563.2500  2s  -7087.1735  2p  -6345.3805  3s  -1552.6750  3p  -1317.4532
       3d   -992.3307  4s   -315.8379  4p   -237.7915  4d   -126.0397  4f     -5.0312
   3-  1s -43563.1922  2s  -7087.1197  2p  -6345.3264  3s  -1552.6248  3p  -1317.4030
       3d   -992.2802  4s   -315.7937  4p   -237.7479  4d   -125.9976  4f     -4.9936
   4-  1s -43563.1922  2s  -7087.1197  2p  -6345.3264  3s  -1552.6248  3p  -1317.4030
       3d   -992.2802  4s   -315.7937  4p   -237.7479  4d   -125.9976  4f     -4.9936
```

A level's depth is the Fermi level less its own energy:

| Site | Shell | Depth in r²SCAN (eV) | Depth in LAK (eV) |
| --- | --- | --- | --- |
| Nd1 | 3d | 988.334 | 996.118 |
| Nd2 | 3d | 988.286 | 996.067 |

Its holes are made in a supercell of 36 atoms, in which a hole's images lie at least 11.0 Å away. It has no gap, so the electron stays in the cell, at the Fermi level.

A hole in Nd1's 3d shell, on a 4×4×3 mesh. The settings with the hole are below, and then the last cycles without it and with it.

```
ENCUT = 450
LREAL = Auto
NBANDS = 215
ISMEAR = 0
SIGMA = 0.1
METAGGA = R2SCAN
ICORELEVEL = 2
CLNT = 1
CLN = 3
CLL = 2
CLZ = 1
NELECT = 397.0

       N       E                     dE             d eps       ncg     rms          rms(c)
DAV:  10    -0.105885880660E+04    0.15859E-03   -0.40682E-04 12176   0.540E-02    0.124E-01
DAV:  11    -0.105885877788E+04    0.28719E-04   -0.24869E-04 11576   0.306E-02
   1 F= -.10588588E+04 E0= -.10587535E+04  d E =-.210630E+00
the core state eigenenergies are
   1-  1s -43535.6538  2s  -7071.4075  2p  -6328.2514  3s  -1546.5315  3p  -1311.0051
       3d   -984.8051  4s   -312.6309  4p   -234.6644  4d   -123.2851  4f     -3.6637

       N       E                     dE             d eps       ncg     rms          rms(c)
DAV:  12    -0.110458916245E+04   -0.51711E-04   -0.10791E-03 14336   0.617E-02    0.322E-02
DAV:  13    -0.110458917866E+04   -0.16218E-04   -0.97461E-05  8904   0.230E-02
   1 F= -.11045892E+04 E0= -.11044839E+04  d E =-.210505E+00
```

VASP's list of core levels for the supercell without the hole has it at -984.8051 eV, and that run has its Fermi level at 3.5141 eV. So the hole adds (-1104.484) − (-1058.753) + (-984.805) − (3.514) = -1034.050 eV to the level's depth.

| Site | Depth (eV) | Hole taken from | What it adds (eV) | Sum (eV) |
| --- | --- | --- | --- | --- |
| Nd1 | 988.334 | Nd1 | -1034.050 | -45.716 |
| Nd2 | 988.286 | Nd1 | -1034.050 | -45.764 |

### Tb, a competing phase

Within 0.02 Å its space group is P63/mmc, and its cell of 2 atoms has these vectors in Å, which fix x, y and z: a₁ = (3.6567, 0.0000, 0.0000); a₂ = (-1.8283, 3.1668, 0.0000); a₃ = (0.0000, 0.0000, 5.6073). Each atom's number in VASP's tables for this cell (a supercell has its own), its site and its fractional coordinates are:

```
  1 Tb1   0.33333 0.66667 0.75000
  2 Tb1   0.66667 0.33333 0.25000
```

| Site | Atoms in the cell | Neighbours (within 1.2 times either atom's nearest, as they are or scaled by covalent radii, with no atom but hydrogen between; a cation among anions lists only those) |
| --- | --- | --- |
| Tb1 | 2 | 12 Tb at 3.51–3.66 Å |

The ground state in r²SCAN, on a 11×11×6 mesh, where the Fermi level is at 3.1470 eV. Its core levels, by atom, are:

```
       N       E                     dE             d eps       ncg     rms          rms(c)
DAV:   7    -0.624495012689E+02    0.13405E-07   -0.23528E-06  2864   0.109E-02
   1 F= -.62449501E+02 E0= -.62444046E+02  d E =-.109107E-01

the core state eigenenergies are
   1-  1s -52005.8356  2s  -8654.4892  2p  -7697.5812  3s  -1934.1960  3p  -1637.8922
       3d  -1252.6796  4s   -390.5940  4p   -292.1604  4d   -156.5288  4f     -8.0041
       5s    -46.8335
   2-  1s -52005.8357  2s  -8654.4892  2p  -7697.5812  3s  -1934.1961  3p  -1637.8922
       3d  -1252.6796  4s   -390.5941  4p   -292.1605  4d   -156.5288  4f     -8.0041
       5s    -46.8335
```

The ground state in LAK, on a 11×11×6 mesh, where the Fermi level is at 3.3321 eV. Its core levels, by atom, are:

```
       N       E                     dE             d eps       ncg     rms          rms(c)
DAV:  10     0.101657278557E+03   -0.23917E-06   -0.11390E-08  1408   0.866E-04
   1 F= 0.10165728E+03 E0= 0.10166279E+03  d E =-.110312E-01

the core state eigenenergies are
   1-  1s -52035.5985  2s  -8671.8262  2p  -7716.4405  3s  -1941.2212  3p  -1645.2867
       3d  -1261.2766  4s   -394.1589  4p   -295.6813  4d   -159.8033  4f     -9.9453
       5s    -47.3575
   2-  1s -52035.5985  2s  -8671.8263  2p  -7716.4405  3s  -1941.2212  3p  -1645.2868
       3d  -1261.2767  4s   -394.1589  4p   -295.6813  4d   -159.8033  4f     -9.9454
       5s    -47.3575
```

A level's depth is the Fermi level less its own energy:

| Site | Shell | Depth in r²SCAN (eV) | Depth in LAK (eV) |
| --- | --- | --- | --- |
| Tb1 | 3d | 1255.827 | 1264.609 |

Its holes are made in a supercell of 32 atoms, in which a hole's images lie at least 11.2 Å away. It has no gap, so the electron stays in the cell, at the Fermi level.

A hole in Tb1's 3d shell, on a 4×4×4 mesh. The settings with the hole are below, and then the last cycles without it and with it.

```
ENCUT = 450
LREAL = Auto
NBANDS = 159
ISMEAR = 0
SIGMA = 0.1
METAGGA = R2SCAN
ICORELEVEL = 2
CLNT = 1
CLN = 3
CLL = 2
CLZ = 1
NELECT = 289.0

       N       E                     dE             d eps       ncg     rms          rms(c)
DAV:   8    -0.999119785798E+03    0.64140E-04   -0.17392E-04  4960   0.343E-02    0.378E-02
DAV:   9    -0.999119786160E+03   -0.36174E-06   -0.26483E-05  3528   0.184E-02
   1 F= -.99911979E+03 E0= -.99900561E+03  d E =-.228362E+00
the core state eigenenergies are
   1-  1s -52005.8365  2s  -8654.4898  2p  -7697.5818  3s  -1934.1964  3p  -1637.8926
       3d  -1252.6800  4s   -390.5941  4p   -292.1604  4d   -156.5287  4f     -8.0037
       5s    -46.8325

       N       E                     dE             d eps       ncg     rms          rms(c)
DAV:  13    -0.991224729227E+03    0.16728E-03   -0.76658E-04  7032   0.665E-02    0.136E-01
DAV:  14    -0.991224728401E+03    0.82647E-06   -0.14930E-04  4768   0.386E-02
   1 F= -.99122473E+03 E0= -.99110560E+03  d E =-.238250E+00
```

VASP's list of core levels for the supercell without the hole has it at -1252.6800 eV, and that run has its Fermi level at 3.1273 eV. So the hole adds (-991.106) − (-999.006) + (-1252.680) − (3.127) = -1247.907 eV to the level's depth.

| Site | Depth (eV) | Hole taken from | What it adds (eV) | Sum (eV) |
| --- | --- | --- | --- | --- |
| Tb1 | 1255.827 | Tb1 | -1247.907 | 7.919 |

### Shifts

The mean of Zr's sums in Zr, weighted by atoms, is -173.341 eV. So Zr1's line lies at -173.461 − (-173.341) = -0.12 eV from it. The column without the hole is the same difference of the depths alone, and the error bar is how much that changes in LAK.

| Element | Reference | Mean of its sums (eV) |
| --- | --- | --- |
| Zr | Zr | -173.341 |
| Nd | Nd | -45.740 |
| Tb | Tb | 7.919 |

| Line | Phase | Site | Atoms | Reference | Shift (eV) | That shell's level, without the hole (eV) | Own hole |
| --- | --- | --- | --- | --- | --- | --- | --- |
| Zr 3d | F1-1 | Zr1 | 4 | Zr | -0.12 ± <0.01 | -0.13 | no |
| Zr 3d | F1-1 | Zr2 | 4 | Zr | -0.23 ± 0.01 | -0.18 | yes |
| Zr 3d | F1-1 | Zr3 | 4 | Zr | -0.17 ± <0.01 | -0.18 | yes |
| Zr 3d | F1-204 | Zr1 | 1 | Zr | -0.23 ± 0.01 | -0.14 | no |
| Zr 3d | F1-204 | Zr2 | 1 | Zr | -0.12 ± 0.02 | -0.15 | no |
| Zr 3d | F1-204 | Zr3 | 1 | Zr | -0.22 ± 0.01 | -0.13 | no |
| Zr 3d | F1-204 | Zr4 | 1 | Zr | -0.13 ± 0.01 | -0.16 | no |
| Zr 3d | F1-204 | Zr5 | 1 | Zr | -0.07 ± 0.01 | -0.10 | no |
| Zr 3d | F1-204 | Zr6 | 1 | Zr | -0.08 ± <0.01 | -0.11 | no |
| Zr 3d | F1-204 | Zr7 | 1 | Zr | -0.24 ± 0.01 | -0.15 | no |
| Zr 3d | F1-204 | Zr8 | 1 | Zr | -0.14 ± 0.01 | -0.17 | no |
| Zr 3d | F1-204 | Zr9 | 1 | Zr | -0.23 ± 0.01 | -0.14 | yes |
| Zr 3d | F1-204 | Zr10 | 1 | Zr | -0.13 ± 0.02 | -0.16 | no |
| Zr 3d | F1-204 | Zr11 | 1 | Zr | -0.07 ± 0.01 | -0.10 | yes |
| Zr 3d | F1-204 | Zr12 | 1 | Zr | -0.07 ± <0.01 | -0.10 | no |
| Zr 3d | F1-204 | Zr13 | 1 | Zr | -0.26 ± 0.01 | -0.17 | no |
| Zr 3d | F1-204 | Zr14 | 1 | Zr | -0.13 ± 0.02 | -0.16 | no |
| Zr 3d | F1-204 | Zr15 | 1 | Zr | -0.20 ± 0.01 | -0.11 | no |
| Zr 3d | F1-204 | Zr16 | 1 | Zr | -0.13 ± 0.01 | -0.15 | no |
| Zr 3d | F1-204 | Zr17 | 1 | Zr | -0.08 ± 0.01 | -0.11 | no |
| Zr 3d | F1-204 | Zr18 | 1 | Zr | -0.08 ± <0.01 | -0.11 | no |
| Zr 3d | F1-204 | Zr19 | 1 | Zr | -0.24 ± 0.01 | -0.15 | no |
| Zr 3d | F1-204 | Zr20 | 1 | Zr | -0.14 ± 0.01 | -0.17 | no |
| Zr 3d | F1-204 | Zr21 | 1 | Zr | -0.22 ± 0.01 | -0.13 | no |
| Zr 3d | F1-204 | Zr22 | 1 | Zr | -0.13 ± 0.02 | -0.16 | no |
| Zr 3d | F1-204 | Zr23 | 1 | Zr | -0.08 ± 0.01 | -0.11 | no |
| Zr 3d | F1-204 | Zr24 | 1 | Zr | -0.07 ± <0.01 | -0.10 | no |
| Nd 3d | F1-1 | Nd1 | 4 | Nd | +0.02 ± <0.01 | +0.03 | yes |
| Nd 3d | F1-1 | Nd2 | 4 | Nd | +0.03 ± <0.01 | +0.04 | yes |
| Nd 3d | F1-204 | Nd1 | 1 | Nd | -0.13 ± 0.02 | -0.21 | yes |
| Nd 3d | F1-204 | Nd2 | 1 | Nd | +0.01 ± <0.01 | +0.01 | no |
| Nd 3d | F1-204 | Nd3 | 1 | Nd | -0.04 ± 0.01 | -0.02 | yes |
| Nd 3d | F1-204 | Nd4 | 1 | Nd | +0.02 ± 0.01 | +0.03 | no |
| Nd 3d | F1-204 | Nd5 | 1 | Nd | -0.16 ± 0.01 | -0.24 | no |
| Nd 3d | F1-204 | Nd6 | 1 | Nd | +0.02 ± 0.01 | +0.02 | no |
| Nd 3d | F1-204 | Nd7 | 1 | Nd | +0.01 ± <0.01 | +0.01 | yes |
| Nd 3d | F1-204 | Nd8 | 1 | Nd | +0.05 ± 0.01 | +0.06 | no |
| Nd 3d | F1-204 | Nd9 | 1 | Nd | +0.07 ± 0.01 | +0.07 | no |
| Nd 3d | F1-204 | Nd10 | 1 | Nd | +0.04 ± 0.01 | +0.05 | no |
| Nd 3d | F1-204 | Nd11 | 1 | Nd | -0.01 ± 0.02 | +0.01 | no |
| Nd 3d | F1-204 | Nd12 | 1 | Nd | -0.01 ± 0.01 | -0.01 | no |
| Nd 3d | F1-204 | Nd13 | 1 | Nd | -0.15 ± 0.01 | -0.23 | no |
| Nd 3d | F1-204 | Nd14 | 1 | Nd | +0.07 ± 0.01 | +0.08 | no |
| Nd 3d | F1-204 | Nd15 | 1 | Nd | +0.02 ± <0.01 | +0.02 | no |
| Nd 3d | F1-204 | Nd16 | 1 | Nd | -0.04 ± 0.01 | -0.04 | no |
| Nd 3d | Nd | Nd1 | 2 | Nd | +0.02 ± <0.01 | +0.02 | yes |
| Nd 3d | Nd | Nd2 | 2 | Nd | -0.02 ± <0.01 | -0.02 | no |
| Tb 3d | F1-1 | Tb1 | 4 | Tb | -0.07 ± <0.01 | -0.11 | yes |
| Tb 3d | F1-204 | Tb1 | 1 | Tb | -0.06 ± <0.01 | -0.11 | no |
| Tb 3d | F1-204 | Tb2 | 1 | Tb | +0.20 ± 0.01 | +0.28 | no |
| Tb 3d | F1-204 | Tb3 | 1 | Tb | +0.07 ± <0.01 | +0.01 | no |
| Tb 3d | F1-204 | Tb4 | 1 | Tb | -0.15 ± <0.01 | -0.20 | yes |
| Tb 3d | F1-204 | Tb5 | 1 | Tb | -0.06 ± <0.01 | -0.12 | no |
| Tb 3d | F1-204 | Tb6 | 1 | Tb | +0.20 ± 0.01 | +0.28 | no |
| Tb 3d | F1-204 | Tb7 | 1 | Tb | -0.01 ± 0.01 | -0.06 | yes |
| Tb 3d | F1-204 | Tb8 | 1 | Tb | +0.25 ± 0.01 | +0.33 | yes |

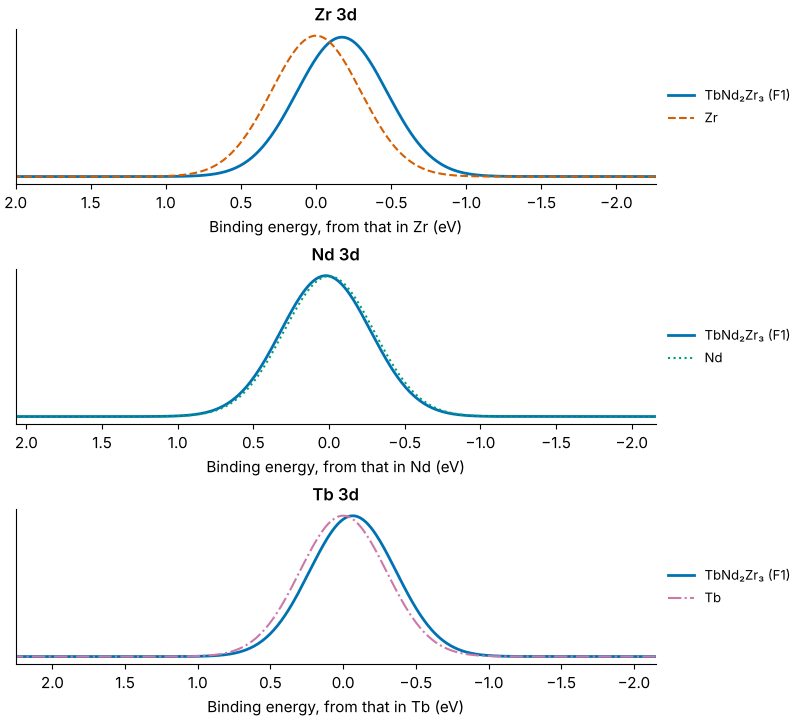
The core-level photoemission lines of TbNd2Zr3 (F1) and of its competing phases, with a core hole, in r²SCAN. Each crystal's energies are counted from its own valence top, or Fermi level if it has no gap, so unless both are metals, an offset between two crystals' lines includes the difference between those zeros. Each panel's zero is the mean line of the phase that its axis names. Lines are drawn 0.7 eV wide, without spin–orbit partners or satellites.

### Wall times

Each is the whole time from the start to the converged result. Like runs can differ several times over from one machine to another.

```
VASP, r²SCAN, core levels, TbNd2Zr3 (F1-1), 24 atoms, 500 eV, 7×6×2 k-points: 78.2 min on 16 virtual CPU cores (AMD EPYC)
VASP, LAK, core levels, TbNd2Zr3 (F1-1), 24 atoms, 500 eV, 7×6×2 k-points: 49.3 min on 16 virtual CPU cores (AMD EPYC)
VASP, r²SCAN, ground state and a hole in Zr2's 3d, TbNd2Zr3 (F1-1), 96 atoms, 450 eV, 3×3×2 k-points: 381.1 min on 16 virtual CPU cores (AMD EPYC)
VASP, r²SCAN, ground state and a hole in Zr3's 3d, TbNd2Zr3 (F1-1), 96 atoms, 450 eV, 3×3×2 k-points: 241.8 min on 16 virtual CPU cores (AMD EPYC)
VASP, r²SCAN, ground state and a hole in Nd1's 3d, TbNd2Zr3 (F1-1), 96 atoms, 450 eV, 3×3×2 k-points: 103.6 min on 16 virtual CPU cores (AMD EPYC)
VASP, r²SCAN, ground state and a hole in Nd2's 3d, TbNd2Zr3 (F1-1), 96 atoms, 450 eV, 3×3×2 k-points: 221.9 min on 16 virtual CPU cores (AMD EPYC)
VASP, r²SCAN, ground state and a hole in Tb1's 3d, TbNd2Zr3 (F1-1), 96 atoms, 450 eV, 3×3×2 k-points: 200.4 min on 16 virtual CPU cores (AMD EPYC)
VASP, r²SCAN, core levels, TbNd2Zr3 (F1-204), 48 atoms, 500 eV, 5×5×2 k-points: 131.1 min on 16 virtual CPU cores (AMD EPYC)
VASP, LAK, core levels, TbNd2Zr3 (F1-204), 48 atoms, 500 eV, 5×5×2 k-points: 174.7 min on 16 virtual CPU cores (AMD EPYC)
VASP, r²SCAN, ground state and a hole in Zr9's 3d, TbNd2Zr3 (F1-204), 96 atoms, 450 eV, 3×3×2 k-points: 194.5 min on 16 virtual CPU cores (AMD EPYC)
VASP, r²SCAN, ground state and a hole in Zr11's 3d, TbNd2Zr3 (F1-204), 96 atoms, 450 eV, 3×3×2 k-points: 272.5 min on 16 virtual CPU cores (AMD EPYC)
VASP, r²SCAN, ground state and a hole in Nd1's 3d, TbNd2Zr3 (F1-204), 96 atoms, 450 eV, 3×3×2 k-points: 104.6 min on 16 virtual CPU cores (AMD EPYC)
VASP, r²SCAN, ground state and a hole in Nd3's 3d, TbNd2Zr3 (F1-204), 96 atoms, 450 eV, 3×3×2 k-points: 183.5 min on 16 virtual CPU cores (AMD EPYC)
VASP, r²SCAN, ground state and a hole in Nd7's 3d, TbNd2Zr3 (F1-204), 96 atoms, 450 eV, 3×3×2 k-points: 214.6 min on 16 virtual CPU cores (AMD EPYC)
VASP, r²SCAN, ground state and a hole in Tb4's 3d, TbNd2Zr3 (F1-204), 96 atoms, 450 eV, 3×3×2 k-points: 189.0 min on 16 virtual CPU cores (AMD EPYC)
VASP, r²SCAN, ground state and a hole in Tb7's 3d, TbNd2Zr3 (F1-204), 96 atoms, 450 eV, 3×3×2 k-points: 189.1 min on 16 virtual CPU cores (AMD EPYC)
VASP, r²SCAN, ground state and a hole in Tb8's 3d, TbNd2Zr3 (F1-204), 96 atoms, 450 eV, 3×3×2 k-points: 171.2 min on 16 virtual CPU cores (AMD EPYC)
VASP, r²SCAN, core levels, Zr, 2 atoms, 500 eV, 12×12×7 k-points: 0.35 min on 16 virtual CPU cores (AMD EPYC)
VASP, LAK, core levels, Zr, 2 atoms, 500 eV, 12×12×7 k-points: 0.45 min on 16 virtual CPU cores (AMD EPYC)
VASP, r²SCAN, ground state and a hole in Zr1's 3d, Zr, 32 atoms, 450 eV, 4×4×4 k-points: 10.0 min on 16 virtual CPU cores (AMD EPYC)
VASP, r²SCAN, core levels, Nd, 4 atoms, 500 eV, 10×10×3 k-points: 0.83 min on 16 virtual CPU cores (AMD EPYC)
VASP, LAK, core levels, Nd, 4 atoms, 500 eV, 10×10×3 k-points: 0.70 min on 16 virtual CPU cores (AMD EPYC)
VASP, r²SCAN, ground state and a hole in Nd1's 3d, Nd, 36 atoms, 450 eV, 4×4×3 k-points: 24.2 min on 16 virtual CPU cores (AMD EPYC)
VASP, r²SCAN, core levels, Tb, 2 atoms, 500 eV, 11×11×6 k-points: 0.35 min on 16 virtual CPU cores (AMD EPYC)
VASP, LAK, core levels, Tb, 2 atoms, 500 eV, 11×11×6 k-points: 0.67 min on 16 virtual CPU cores (AMD EPYC)
VASP, r²SCAN, ground state and a hole in Tb1's 3d, Tb, 32 atoms, 450 eV, 4×4×4 k-points: 33.3 min on 16 virtual CPU cores (Intel(R) Xeon(R) Processor @ 2.80GHz)
```

## Surface energies, cleavage and equilibrium shape of TbNd₂Zr₃, polymorph F1

### Set-up

The slabs are cut from F1-1, the ordering of polymorph F1 that stands for the most weight at 300 K, 99%. Miller indices refer to the conventional Pbcm cell with a = 24.144, b = 5.503 and c = 5.195 Å, α = 90.0°, β = 90.0° and γ = 90.0°.

A face's energy γ is what it costs to make a unit of its area, found from a slab with two faces: γ = (E_slab − N e_crystal)/2A, where the slab has N atoms and A is the area of one side. It sets which faces a crystal shows, where it cleaves, and how much small particles or thin films pay for their surface.

The many faces and cuts are ranked first in PET-OMat, an open machine-learned potential trained on PBE and PBE+U, with the D3 dispersion correction added. The faces tried are the lattice's densest planes and those whose planes of atoms lie furthest apart. Each is cut between every two planes of atoms, through a plane whose atoms can be shared between the two sides, and along the path that breaks the weakest bonds, which needn't be flat. Every slab has the crystal's own composition. The lowest cuts are relaxed with their middle held, first in their own symmetry and then after a random shake of 0.1 Å.

### The ranking in PET-OMat

| Face | Spacing of lattice planes (Å) | Widest empty space between planes of atoms (Å) | Faces of its kind, with their opposites |
| --- | --- | --- | --- |
| (100) | 24.14 | 2.53 | 2 |
| (010) | 5.50 | 1.86 | 2 |
| (110) | 5.37 | 0.48 | 4 |
| (001) | 5.20 | 2.60 | 2 |
| (101) | 5.08 | 0.41 | 4 |
| (210) | 5.01 | 0.45 | 4 |
| (201) | 4.77 | 0.46 | 4 |
| (310) | 4.54 | 0.40 | 4 |
| (301) | 4.36 | 0.26 | 4 |
| (410) | 4.07 | 0.39 | 4 |
| (011) | 3.78 | 1.28 | 4 |
| (021) | 2.43 | 1.20 | 4 |

For the cuts that were relaxed the program returned the following, with energies in J/m². Each relaxation has at most 90 steps, and a shake is kept only if it gains over 0.02 J/m² and 4%. A result is rejected if an atom moves over 3 Å, atoms come too close, the slab swells by 2.4 Å or its surface energy falls below −0.03 J/m², which may also drop a real reconstruction. Broken bonds are counted for one surface cell, whose area is given. A bond's cutoff is put in the widest gap among that pair's distances in the crystal, between 1.15 and 1.4 times the shortest, which gives 4.52 Å for Nd–Nd, 4.54 Å for Nd–Tb, 4.56 Å for Tb–Tb, 4.00 Å for Tb–Zr and 3.98 Å for Zr–Zr.

| Face | Atoms | Area (Å²) | Like sides | Broken bonds | Largest move (Å) | As cut | Relaxed | Shaken |
| --- | --- | --- | --- | --- | --- | --- | --- | --- |
| (100) | 24 | 28.6 | no | 8 Nd–Tb | 0.25 | 0.863 | 0.840 | 0.840 |
| (100) | 24 | 28.6 | yes | 8 Nd–Nd | 0.24 | 0.900 | 0.881 | 0.881 |
| (100) | 24 | 28.6 | no | 8 Nd–Nd | 0.32 | 0.937 | 0.914 | 0.913 |
| (100) | 48 | 57.2 | no | 8 Nd–Tb, 12 Nd–Nd | 0.81 | 1.232 | 1.115 | 1.115 |
| (010) | 72 | 125.4 | yes | 16 Zr–Zr, 4 Tb–Zr, 4 Tb–Tb, 4 Nd–Tb, 14 Nd–Nd | 0.37 | 1.437 | 1.367 | 1.367 |
| (001) | 72 | 132.9 | yes | 16 Zr–Zr, 4 Tb–Zr, 14 Nd–Nd, 4 Nd–Tb, 4 Tb–Tb | 0.32 | 1.450 | 1.402 | 1.401 |
| (110) | 72 | 128.6 | no | 14 Nd–Nd, 6 Nd–Tb, 18 Zr–Zr, 4 Tb–Zr, 4 Tb–Tb | 0.45 | 1.512 | 1.428 | 1.428 |
| (110) | 72 | 128.6 | no | 14 Nd–Nd, 6 Nd–Tb, 17 Zr–Zr, 5 Tb–Zr, 4 Tb–Tb | 0.76 | 1.523 | 1.428 | 1.428 |
| (110) | 144 | 257.3 | no | 30 Nd–Nd, 10 Nd–Tb, 34 Zr–Zr, 10 Tb–Zr, 8 Tb–Tb | 0.77 | 1.527 | 1.434 | 1.434 |
| (110) | 72 | 128.6 | yes | 18 Zr–Zr, 4 Tb–Zr, 16 Nd–Nd, 4 Nd–Tb, 4 Tb–Tb | 0.44 | 1.518 | 1.437 | 1.436 |
| (011) | 72 | 182.7 | yes | 26 Zr–Zr, 8 Tb–Zr, 8 Nd–Tb, 4 Tb–Tb, 20 Nd–Nd | 0.35 | 1.512 | 1.455 | 1.455 |
| (021) | 96 | 283.9 | no | 34 Nd–Nd, 12 Nd–Tb, 12 Tb–Zr, 8 Tb–Tb, 36 Zr–Zr | 0.57 | 1.517 | 1.461 | 1.461 |
| (310) | 72 | 151.9 | yes | 16 Nd–Nd, 8 Nd–Tb, 18 Zr–Zr, 10 Tb–Zr, 4 Tb–Tb | 0.76 | 1.559 | 1.461 | 1.461 |
| (310) | 72 | 151.9 | yes | 8 Nd–Tb, 4 Tb–Tb, 4 Tb–Zr, 20 Nd–Nd, 18 Zr–Zr | 0.33 | 1.521 | 1.462 | 1.462 |
| (010) | 72 | 125.4 | no | 18 Zr–Zr, 4 Tb–Zr, 4 Tb–Tb, 6 Nd–Tb, 14 Nd–Nd | 0.47 | 1.552 | 1.464 | 1.464 |
| (410) | 72 | 169.7 | no | 8 Nd–Tb, 4 Tb–Tb, 6 Tb–Zr, 20 Nd–Nd, 22 Zr–Zr | 0.70 | 1.539 | 1.465 | 1.465 |
| (310) | 72 | 151.9 | no | 6 Nd–Tb, 18 Nd–Nd, 18 Zr–Zr, 10 Tb–Zr, 4 Tb–Tb | 0.75 | 1.559 | 1.465 | 1.465 |
| (021) | 96 | 283.9 | no | 34 Nd–Nd, 12 Nd–Tb, 12 Tb–Zr, 8 Tb–Tb, 36 Zr–Zr | 0.58 | 1.526 | 1.470 | 1.470 |
| (310) | 72 | 151.9 | no | 8 Nd–Tb, 4 Tb–Tb, 5 Tb–Zr, 17 Zr–Zr, 20 Nd–Nd | 0.37 | 1.532 | 1.472 | 1.472 |
| (410) | 144 | 339.5 | yes | 16 Nd–Tb, 8 Tb–Tb, 12 Tb–Zr, 48 Zr–Zr, 40 Nd–Nd | 0.73 | 1.576 | 1.474 | 1.468 |
| (410) | 72 | 169.7 | yes | 8 Nd–Tb, 4 Tb–Tb, 6 Tb–Zr, 24 Zr–Zr, 20 Nd–Nd | 0.73 | 1.576 | 1.474 | 1.474 |
| (110) | 72 | 128.6 | no | 16 Zr–Zr, 4 Tb–Zr, 6 Nd–Tb, 4 Tb–Tb, 16 Nd–Nd | 0.51 | 1.553 | 1.475 | 1.475 |
| (021) | 96 | 283.9 | no | 34 Nd–Nd, 12 Nd–Tb, 12 Tb–Zr, 8 Tb–Tb, 36 Zr–Zr | 0.49 | 1.532 | 1.475 | 1.475 |
| (101) | 72 | 135.9 | yes | 10 Tb–Zr, 4 Tb–Tb, 4 Nd–Tb, 16 Zr–Zr, 14 Nd–Nd | 1.10 | 1.593 | 1.477 | 1.477 |
| (310) | 72 | 151.9 | no | 8 Nd–Tb, 4 Tb–Tb, 5 Tb–Zr, 21 Zr–Zr, 18 Nd–Nd | 0.73 | 1.569 | 1.482 | 1.482 |
| (210) | 72 | 137.8 | no | 16 Nd–Nd, 6 Nd–Tb, 4 Tb–Tb, 7 Tb–Zr, 18 Zr–Zr | 0.83 | 1.574 | 1.483 | 1.483 |
| (210) | 72 | 137.8 | yes | 8 Nd–Tb, 4 Tb–Tb, 4 Tb–Zr, 16 Nd–Nd, 18 Zr–Zr | 0.42 | 1.566 | 1.484 | 1.484 |
| (021) | 96 | 283.9 | yes | 34 Nd–Nd, 12 Nd–Tb, 12 Tb–Zr, 8 Tb–Tb, 36 Zr–Zr | 0.28 | 1.525 | 1.484 | 1.484 |
| (210) | 72 | 137.8 | no | 6 Nd–Tb, 4 Tb–Tb, 7 Tb–Zr, 16 Nd–Nd, 18 Zr–Zr | 0.78 | 1.574 | 1.485 | 1.485 |
| (210) | 72 | 137.8 | no | 17 Zr–Zr, 8 Tb–Zr, 16 Nd–Nd, 6 Nd–Tb, 4 Tb–Tb | 0.77 | 1.577 | 1.486 | 1.484 |
| (210) | 72 | 137.8 | yes | 4 Nd–Tb, 10 Tb–Zr, 4 Tb–Tb, 16 Nd–Nd, 18 Zr–Zr | 0.73 | 1.586 | 1.489 | 1.489 |
| (101) | 72 | 135.9 | yes | 8 Nd–Tb, 4 Tb–Zr, 4 Tb–Tb, 16 Zr–Zr, 14 Nd–Nd | 0.91 | 1.567 | 1.491 | 1.491 |
| (110) | 72 | 128.6 | no | 16 Nd–Nd, 6 Nd–Tb, 16 Zr–Zr, 4 Tb–Zr, 4 Tb–Tb | 0.51 | 1.565 | 1.492 | 1.492 |
| (010) | 72 | 125.4 | no | 7 Tb–Zr, 4 Tb–Tb, 4 Nd–Tb, 14 Nd–Nd, 20 Zr–Zr | 1.03 | 1.625 | 1.493 | 1.493 |
| (410) | 72 | 169.7 | no | 8 Nd–Tb, 4 Tb–Tb, 5 Tb–Zr, 28 Nd–Nd, 17 Zr–Zr | 0.35 | 1.525 | 1.494 | 1.494 |
| (101) | 72 | 135.9 | yes | 20 Zr–Zr, 16 Nd–Nd, 4 Tb–Zr, 4 Nd–Tb, 4 Tb–Tb | 0.40 | 1.562 | 1.500 | 1.499 |
| (101) | 72 | 135.9 | no | 4 Nd–Tb, 18 Nd–Nd, 4 Tb–Zr, 4 Tb–Tb, 16 Zr–Zr | 0.98 | 1.564 | 1.503 | 1.503 |
| (301) | 72 | 158.2 | no | 16 Zr–Zr, 7 Tb–Zr, 8 Nd–Tb, 4 Tb–Tb, 20 Nd–Nd | 1.12 | 1.573 | 1.503 | 1.503 |
| (101) | 72 | 135.9 | no | 16 Nd–Nd, 20 Zr–Zr, 4 Tb–Zr, 4 Nd–Tb, 4 Tb–Tb | 0.86 | 1.577 | 1.505 | 1.505 |
| (301) | 72 | 158.2 | yes | 8 Nd–Tb, 4 Tb–Tb, 4 Tb–Zr, 20 Nd–Nd, 20 Zr–Zr | 0.46 | 1.564 | 1.507 | 1.507 |
| (410) | 72 | 169.7 | no | 18 Nd–Nd, 8 Nd–Tb, 22 Zr–Zr, 4 Tb–Tb, 9 Tb–Zr | 0.67 | 1.587 | 1.507 | 1.507 |
| (101) | 72 | 135.9 | no | 6 Nd–Tb, 4 Tb–Zr, 4 Tb–Tb, 16 Zr–Zr, 16 Nd–Nd | 1.04 | 1.574 | 1.507 | 1.507 |
| (101) | 72 | 135.9 | no | 20 Zr–Zr, 16 Nd–Nd, 4 Tb–Zr, 4 Nd–Tb, 4 Tb–Tb | 0.44 | 1.576 | 1.509 | 1.509 |
| (210) | 72 | 137.8 | no | 8 Nd–Tb, 4 Tb–Zr, 4 Tb–Tb, 16 Zr–Zr, 18 Nd–Nd | 0.49 | 1.578 | 1.509 | 1.509 |
| (021) | 96 | 283.9 | no | 36 Zr–Zr, 14 Tb–Zr, 12 Nd–Tb, 8 Tb–Tb, 34 Nd–Nd | 0.66 | 1.583 | 1.513 | 1.513 |
| (011) | 72 | 182.7 | no | 8 Nd–Tb, 4 Tb–Tb, 9 Tb–Zr, 20 Nd–Nd, 26 Zr–Zr | 0.77 | 1.584 | 1.513 | 1.513 |
| (110) | 72 | 128.6 | yes | 22 Zr–Zr, 16 Nd–Nd, 4 Tb–Zr, 4 Nd–Tb, 4 Tb–Tb | 1.24 | 1.657 | 1.515 | 1.514 |
| (310) | 72 | 151.9 | yes | 16 Nd–Tb, 4 Tb–Tb, 4 Tb–Zr, 16 Nd–Nd, 18 Zr–Zr | 0.34 | 1.602 | 1.519 | 1.517 |
| (410) | 144 | 339.5 | yes | 12 Nd–Tb, 8 Tb–Tb, 18 Tb–Zr, 48 Zr–Zr, 40 Nd–Nd | 0.73 | 1.627 | 1.524 | 1.523 |
| (301) | 72 | 158.2 | yes | 20 Zr–Zr, 10 Tb–Zr, 16 Nd–Nd, 8 Nd–Tb, 4 Tb–Tb | 0.49 | 1.612 | 1.527 | 1.526 |
| (201) | 72 | 144.7 | no | 8 Nd–Tb, 4 Tb–Zr, 4 Tb–Tb, 18 Nd–Nd, 16 Zr–Zr | 1.15 | 1.597 | 1.528 | 1.528 |
| (011) | 72 | 182.7 | no | 20 Nd–Nd, 8 Nd–Tb, 8 Tb–Zr, 6 Tb–Tb, 26 Zr–Zr | 0.57 | 1.603 | 1.530 | 1.530 |
| (310) | 72 | 151.9 | no | 8 Nd–Tb, 4 Tb–Zr, 4 Tb–Tb, 16 Zr–Zr, 24 Nd–Nd | 0.53 | 1.580 | 1.530 | 1.530 |
| (201) | 144 | 289.3 | no | 14 Nd–Tb, 11 Tb–Zr, 8 Tb–Tb, 40 Zr–Zr, 32 Nd–Nd | 1.29 | 1.618 | 1.533 | 1.533 |
| (011) | 72 | 182.7 | no | 20 Nd–Nd, 8 Nd–Tb, 8 Tb–Zr, 6 Tb–Tb, 26 Zr–Zr | 0.61 | 1.602 | 1.533 | 1.533 |
| (201) | 72 | 144.7 | no | 6 Nd–Tb, 4 Tb–Zr, 4 Tb–Tb, 16 Zr–Zr, 20 Nd–Nd | 1.13 | 1.591 | 1.533 | 1.533 |
| (201) | 72 | 144.7 | yes | 8 Nd–Tb, 4 Tb–Zr, 4 Tb–Tb, 20 Zr–Zr, 16 Nd–Nd | 0.45 | 1.609 | 1.534 | 1.534 |
| (201) | 144 | 289.3 | no | 14 Nd–Tb, 11 Tb–Zr, 8 Tb–Tb, 40 Zr–Zr, 32 Nd–Nd | 0.55 | 1.618 | 1.538 | 1.538 |
| (301) | 72 | 158.2 | yes | 8 Nd–Tb, 4 Tb–Zr, 4 Tb–Tb, 24 Nd–Nd, 16 Zr–Zr | 0.88 | 1.599 | 1.544 | 1.544 |
| (301) | 72 | 158.2 | yes | 8 Nd–Tb, 4 Tb–Tb, 4 Tb–Zr, 24 Zr–Zr, 18 Nd–Nd | 0.40 | 1.623 | 1.549 | 1.549 |
| (201) | 72 | 144.7 | yes | 22 Zr–Zr, 6 Tb–Zr, 4 Nd–Tb, 18 Nd–Nd, 4 Tb–Tb | 1.04 | 1.685 | 1.571 | 1.571 |
| (010) | 72 | 125.4 | no | 14 Nd–Nd, 6 Nd–Tb, 8 Tb–Zr, 4 Tb–Tb, 20 Zr–Zr | 0.81 | 1.717 | 1.581 | 1.580 |
| (301) | 72 | 158.2 | yes | 26 Zr–Zr, 6 Tb–Zr, 16 Nd–Nd, 8 Nd–Tb, 4 Tb–Tb | 1.03 | 1.702 | 1.591 | 1.590 |
| (011) | 72 | 182.7 | yes | 24 Nd–Nd, 8 Nd–Tb, 8 Tb–Zr, 6 Tb–Tb, 26 Zr–Zr | 0.61 | 1.682 | 1.608 | 1.608 |
| (010) | 72 | 125.4 | yes | 16 Nd–Nd, 4 Nd–Tb, 8 Tb–Zr, 4 Tb–Tb, 20 Zr–Zr | 0.57 | 1.749 | 1.625 | 1.625 |
| (021) | 96 | 283.9 | yes | 48 Zr–Zr, 12 Tb–Zr, 12 Nd–Tb, 8 Tb–Tb, 34 Nd–Nd | 0.99 | 1.779 | 1.641 | 1.641 |
| (100) | 24 | 28.6 | yes | 12 Zr–Zr | 0.44 | 2.193 | 2.042 | 2.042 |

A face's best cut is its lowest, though a tie within 5% goes to one with like sides, and then to the one with fewest atoms. The whole ranking took 4 minutes on a machine with 16 CPU cores.

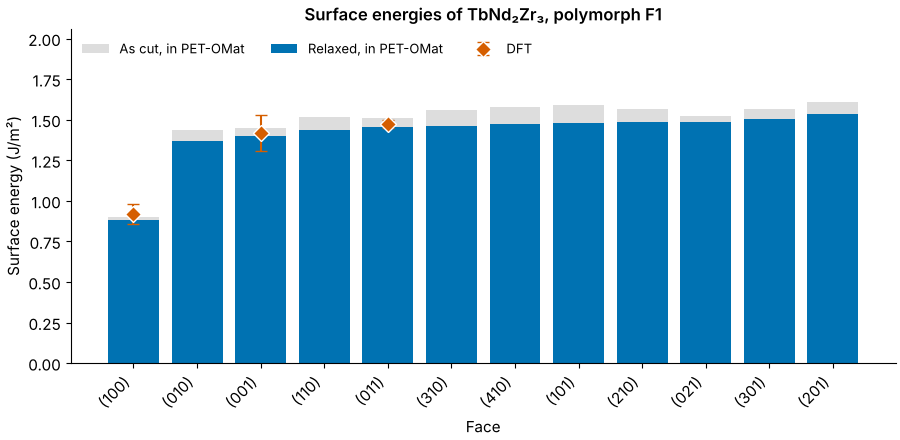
The energy of each face's best cut, before and after relaxing in PET-OMat, and in DFT for the faces that were run there, with their numerical errors where those are larger than the markers.

### The equilibrium shape

By Wulff's construction, the shape of least surface energy for its volume has each face at a distance from the centre in proportion to its γ. A face whose plane lies outside the others' doesn't appear. Where a slab's sides differ, both get their mean energy.

| Face | γ (J/m²) | Share of the area |
| --- | --- | --- |
| (100) | 0.881 | 39% |
| (010) | 1.367 | 8% |
| (001) | 1.402 | 9% |
| (110) | 1.437 | 3% |
| (011) | 1.455 | 20% |
| (310) | 1.461 | 6% |
| (410) | 1.474 | none |
| (101) | 1.477 | 3% |
| (210) | 1.484 | none |
| (021) | 1.484 | 5% |
| (301) | 1.507 | 6% |
| (201) | 1.534 | none |

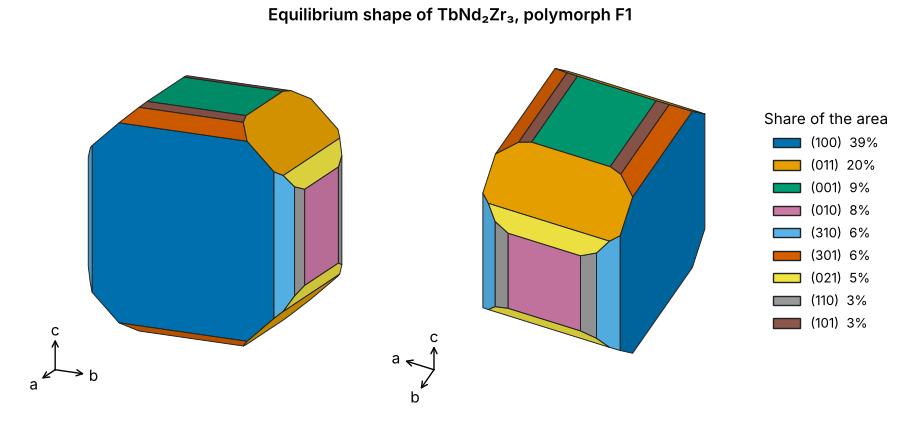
The equilibrium shape by Wulff's construction from PET-OMat's surface energies, seen from two directions. Faces that symmetry makes equal share a colour with their opposites, and the arrows are the cell's edges.

The mean over the area is Σ share × γ = 1.222 J/m², and the faces' spread about it is 23% of that. With the distances in units of γ, the shape has an area of 27.87 and a volume of 11.35, so its shape factor A/V^(2/3) is 5.52, against (36π)^(1/3) = 4.84 for a sphere. The crystal has 28.76 Å³ an atom, so a particle whose volume is that of a cube of side L has a surface energy per atom of 76.25 meV/Å² × 5.52 × 28.76 Å³/L, which is 242 meV for 5 nm, 61 meV for 20 nm and 12 meV for 100 nm.

### Slabs in DFT

The faces (100), (001) and (011) are calculated in r²SCAN+rVV10, in VASP with a 600 eV cutoff. As it is calculated here, without spin or U, the crystal is a metal, so its levels are smeared by a Gaussian of 0.1 eV, and the energies used are energy(sigma->0). Each run starts from PET-OMat's slab. After each DFT point, the next geometry is the least of PET-OMat's energy with its slope corrected to DFT's forces, within 0.2 Å.

#### The (100) face

The slab has 24 atoms in 1 repeat of the crystal, and as cut is 21.6 Å thick between its outermost atoms, with 15.5 Å of vacuum. Its surface cell is 5.195 by 5.503 Å at 90.0°, with an area of 28.59 Å², and its k-mesh is 10×9×1. The cut breaks 8 Nd–Nd bonds in each surface cell. A symmetry turns one side into the other, so the slab has no dipole. The 12 atoms nearest the middle are held.

The crystal itself is calculated first, in a cell with the same surface vectors and a 10×9×2 mesh, so that errors of the mesh cancel. VASP printed:

```
  FREE ENERGIE OF THE ION-ELECTRON SYSTEM (eV)
  ---------------------------------------------------
  free  energy   TOTEN  =      -648.75823257 eV

  energy  without entropy=     -648.63035948  energy(sigma->0) =     -648.69429603

 POSITION                                       TOTAL-FORCE (eV/Angst)
 -----------------------------------------------------------------------------------
      1.29866      3.17933     12.87798         0.000000     -0.013864      0.003400
      3.89598      2.32415     11.26639        -0.000000      0.013864     -0.003400
      1.29866      0.41984      8.12142         0.000000      0.003723     -0.009567
      1.29866      0.44531     14.50741        -0.000000      0.003162      0.006651
      3.89598      5.08364     16.02296         0.000000     -0.003723      0.009567
      3.89598      5.05817      9.63696        -0.000000     -0.003162     -0.006651
      3.89598      5.07589     12.87798         0.000000      0.013864      0.003400
      1.29866      0.42759     11.26639        -0.000000     -0.013864     -0.003400
      3.89598      2.33190      8.12142         0.000000     -0.003723     -0.009567
      3.89598      2.30643     14.50741        -0.000000     -0.003162      0.006651
      1.29866      3.17158     16.02296        -0.000000      0.003723      0.009567
      1.29866      3.19705      9.63696        -0.000000      0.003162     -0.006651
      3.89598      0.01039      1.26531         0.000000      0.015794     -0.010799
      3.89598      2.74147      3.68943         0.000000     -0.023347      0.007646
      3.89598      2.76212     22.87906        -0.000000      0.015794      0.010799
      1.29866      2.76201     20.45495        -0.000000      0.023347     -0.007646
      1.29866      2.74135      1.26531        -0.000000     -0.015794     -0.010799
      1.29866      0.01027      3.68943         0.000000      0.023347      0.007646
      1.29866      5.49309     22.87906        -0.000000     -0.015794      0.010799
      3.89598      5.49321     20.45495        -0.000000     -0.023347     -0.007646
      3.89598      5.35843      6.19149         0.000000     -0.000297     -0.004624
      3.89598      2.60670     17.95289         0.000000     -0.000297      0.004624
      1.29866      2.89678      6.19149         0.000000      0.000297     -0.004624
      1.29866      0.14504     17.95289         0.000000      0.000297      0.004624
 -----------------------------------------------------------------------------------
    total drift:                               -0.001732      0.001022     -0.000000
```

Its 24 atoms have −648.6943 eV, or −27.02893 eV each, and its largest force is 0.025 eV/Å. Those leftover forces are taken off the slab's, and the work that they do is added back to its energy, so that only the face moves the atoms.

The slab's point 1:

```
       N       E                     dE             d eps       ncg     rms          rms(c)
DAV:   1    -0.651235209956E+03   -0.65124E+03   -0.27327E+01 12450   0.132E+01    0.857E+00
DAV:   2    -0.687652917830E+03   -0.36418E+02   -0.10611E+02 14370   0.178E+01    0.219E+01
DAV:   3    -0.642340707010E+03    0.45312E+02   -0.70758E+01 12485   0.111E+01    0.831E+00
DAV:   4    -0.645694317953E+03   -0.33536E+01   -0.71736E+00 13550   0.583E+00    0.642E+00
DAV:   5    -0.645445358235E+03    0.24896E+00   -0.11350E+00 14530   0.231E+00    0.471E+00
DAV:   6    -0.645597361994E+03   -0.15200E+00   -0.15137E+00 13380   0.229E+00    0.176E+00
DAV:   7    -0.645421550364E+03    0.17581E+00   -0.76723E-01 13415   0.125E+00    0.108E+00
DAV:   8    -0.645438271576E+03   -0.16721E-01   -0.78727E-02 13390   0.568E-01    0.749E-01
DAV:   9    -0.645435017555E+03    0.32540E-02   -0.19362E-02 13830   0.300E-01    0.618E-01
DAV:  10    -0.645432675546E+03    0.23420E-02   -0.72710E-03 14940   0.241E-01    0.314E-01
DAV:  11    -0.645432391513E+03    0.28403E-03   -0.36889E-03 12850   0.162E-01    0.131E-01
DAV:  12    -0.645432655358E+03   -0.26385E-03   -0.82825E-04 13880   0.762E-02    0.637E-02
DAV:  13    -0.645433171151E+03   -0.51579E-03   -0.39653E-04 11765   0.520E-02    0.511E-02
DAV:  14    -0.645433421905E+03   -0.25075E-03   -0.19048E-04 10530   0.319E-02    0.259E-02
DAV:  15    -0.645433774579E+03   -0.35267E-03   -0.14420E-04  9470   0.322E-02    0.153E-02
DAV:  16    -0.645433952583E+03   -0.17800E-03   -0.11866E-04  9800   0.249E-02    0.137E-02
DAV:  17    -0.645434138854E+03   -0.18627E-03   -0.77461E-05  9215   0.190E-02    0.127E-02
DAV:  18    -0.645434473561E+03   -0.33471E-03   -0.32622E-04  9280   0.217E-02    0.894E-03
DAV:  19    -0.645434552185E+03   -0.78624E-04   -0.93229E-05  9925   0.160E-02    0.772E-03
DAV:  20    -0.645434574906E+03   -0.22721E-04   -0.95045E-05  9310   0.122E-02    0.501E-03
DAV:  21    -0.645434615277E+03   -0.40371E-04   -0.89994E-06  8430   0.704E-03    0.405E-03
DAV:  22    -0.645434652033E+03   -0.36756E-04   -0.13554E-05  7980   0.612E-03    0.264E-03
DAV:  23    -0.645434673144E+03   -0.21111E-04   -0.36646E-06  7780   0.473E-03    0.228E-03
DAV:  24    -0.645434719704E+03   -0.46560E-04   -0.12803E-05  8690   0.499E-03    0.171E-03
DAV:  25    -0.645434731344E+03   -0.11640E-04   -0.17342E-06  7420   0.412E-03    0.868E-04
DAV:  26    -0.645434737866E+03   -0.65218E-05   -0.15026E-06  7060   0.347E-03
   1 F= -.64543474E+03 E0= -.64537446E+03  d E =-.120549E+00

  FREE ENERGIE OF THE ION-ELECTRON SYSTEM (eV)
  ---------------------------------------------------
  free  energy   TOTEN  =      -645.43473787 eV

  energy  without entropy=     -645.31418936  energy(sigma->0) =     -645.37446361

 POSITION                                       TOTAL-FORCE (eV/Angst)
 -----------------------------------------------------------------------------------
      1.29866      0.41984     14.61611        -0.000000      0.067143      0.038108
      3.89598      2.33190     14.61611         0.000000     -0.067143      0.038108
      3.89598      5.05817     16.13165         0.000000      0.026814      0.070834
      1.29866      3.19705     16.13165        -0.000000     -0.026814      0.070834
      3.89598      2.32415     17.76108         0.000000      0.024674     -0.021893
      1.29866      0.42759     17.76108         0.000000     -0.024674     -0.021893
      1.29866      3.17933     19.37267         0.000000     -0.024674      0.021893
      3.89598      5.07589     19.37267         0.000000      0.024674      0.021893
      1.29866      0.44531     21.00210         0.000000     -0.026814     -0.070834
      3.89598      2.30643     21.00210        -0.000000      0.026814     -0.070834
      3.89598      5.08364     22.51765        -0.000000     -0.067143     -0.038108
      1.29866      3.17158     22.51765        -0.000000      0.067143     -0.038108
      3.89598      5.49753      7.99819        -0.000000      0.050564      0.033208
      1.29866      2.75768      7.99819        -0.000000     -0.050564      0.033208
      3.89598      2.69369     10.36004         0.000000      0.029238     -0.176235
      1.29866      0.05805     10.36004        -0.000000     -0.029238     -0.176235
      1.29866      2.80979     26.77372         0.000000     -0.029238      0.176235
      3.89598      5.44543     26.77372         0.000000      0.029238      0.176235
      3.89598      2.74579     29.13557        -0.000000      0.050564     -0.033208
      1.29866      0.00594     29.13557        -0.000000     -0.050564     -0.033208
      3.89598      5.33649     12.74686         0.000000     -0.005672      0.016169
      1.29866      2.91873     12.74686        -0.000000      0.005672      0.016169
      3.89598      2.58475     24.38689         0.000000     -0.005672     -0.016169
      1.29866      0.16699     24.38689        -0.000000      0.005672     -0.016169
 -----------------------------------------------------------------------------------
    total drift:                                0.000000      0.000000      0.000362
```

The slab's point 2, which is its lowest:

```
       N       E                     dE             d eps       ncg     rms          rms(c)
DAV:   1    -0.643314633660E+03   -0.64331E+03   -0.31449E+02 10780   0.330E+01    0.606E+00
DAV:   2    -0.645482328095E+03   -0.21677E+01   -0.14310E+01 11225   0.717E+00    0.298E+00
DAV:   3    -0.645695556269E+03   -0.21323E+00   -0.20366E+00 15570   0.214E+00    0.265E+00
DAV:   4    -0.645461921789E+03    0.23363E+00   -0.10751E+00 12050   0.144E+00    0.155E+00
DAV:   5    -0.645469419182E+03   -0.74974E-02   -0.11864E-01 12560   0.805E-01    0.693E-01
DAV:   6    -0.645475085300E+03   -0.56661E-02   -0.48966E-02 14460   0.432E-01    0.326E-01
DAV:   7    -0.645476012206E+03   -0.92691E-03   -0.14718E-02 14150   0.162E-01    0.260E-01
DAV:   8    -0.645476196321E+03   -0.18412E-03   -0.29515E-03 13140   0.121E-01    0.136E-01
DAV:   9    -0.645476169846E+03    0.26475E-04   -0.11427E-03 11500   0.752E-02    0.519E-02
DAV:  10    -0.645476180155E+03   -0.10309E-04   -0.21554E-04 11880   0.343E-02    0.332E-02
DAV:  11    -0.645476168008E+03    0.12147E-04   -0.58871E-05 10750   0.179E-02    0.177E-02
DAV:  12    -0.645476186521E+03   -0.18513E-04   -0.23160E-05 10150   0.132E-02    0.101E-02
DAV:  13    -0.645476256606E+03   -0.70085E-04   -0.21265E-05  9720   0.100E-02    0.775E-03
DAV:  14    -0.645476383770E+03   -0.12716E-03   -0.19242E-05  9560   0.911E-03    0.714E-03
DAV:  15    -0.645476618468E+03   -0.23470E-03   -0.31910E-05  9560   0.122E-02    0.443E-03
DAV:  16    -0.645476821589E+03   -0.20312E-03   -0.21481E-05  9510   0.856E-03    0.389E-03
DAV:  17    -0.645477096414E+03   -0.27482E-03   -0.40200E-05  9410   0.872E-03    0.279E-03
DAV:  18    -0.645477315832E+03   -0.21942E-03   -0.29830E-05  9410   0.940E-03    0.205E-03
DAV:  19    -0.645477471118E+03   -0.15529E-03   -0.24623E-05  9320   0.821E-03    0.163E-03
DAV:  20    -0.645477547680E+03   -0.76561E-04   -0.75905E-06  8600   0.573E-03    0.115E-03
DAV:  21    -0.645477580322E+03   -0.32642E-04   -0.25602E-06  7530   0.424E-03    0.690E-04
DAV:  22    -0.645477594474E+03   -0.14153E-04   -0.14260E-06  7090   0.366E-03    0.510E-04
DAV:  23    -0.645477599372E+03   -0.48982E-05   -0.11992E-06  6910   0.308E-03
   1 F= -.64547760E+03 E0= -.64541690E+03  d E =-.121397E+00

  FREE ENERGIE OF THE ION-ELECTRON SYSTEM (eV)
  ---------------------------------------------------
  free  energy   TOTEN  =      -645.47759937 eV

  energy  without entropy=     -645.35620215  energy(sigma->0) =     -645.41690076

 POSITION                                       TOTAL-FORCE (eV/Angst)
 -----------------------------------------------------------------------------------
      1.29866      0.41984     14.61611         0.000000      0.019539     -0.029093
      3.89598      2.33190     14.61611        -0.000000     -0.019539     -0.029093
      3.89598      5.05817     16.13165        -0.000000      0.002474      0.037879
      1.29866      3.19705     16.13165         0.000000     -0.002474      0.037879
      3.89598      2.32415     17.76108         0.000000      0.024076     -0.012547
      1.29866      0.42759     17.76108        -0.000000     -0.024076     -0.012547
      1.29866      3.17933     19.37267        -0.000000     -0.024076      0.012547
      3.89598      5.07589     19.37267        -0.000000      0.024076      0.012547
      1.29866      0.44531     21.00210        -0.000000     -0.002474     -0.037879
      3.89598      2.30643     21.00210         0.000000      0.002474     -0.037879
      3.89598      5.08364     22.51765         0.000000     -0.019539      0.029093
      1.29866      3.17158     22.51765        -0.000000      0.019539      0.029093
      3.89598      0.00837      7.87388        -0.000000      0.004741     -0.009917
      1.29866      2.74336      7.87388         0.000000     -0.004741     -0.009917
      3.89598      2.73989     10.22242        -0.000000     -0.058182     -0.005009
      1.29866      0.01185     10.22242         0.000000      0.058182     -0.005009
      1.29866      2.76359     26.91133         0.000000      0.058182      0.005009
      3.89598      5.49163     26.91133         0.000000     -0.058182      0.005009
      3.89598      2.76011     29.25987        -0.000000      0.004741      0.009917
      1.29866      5.49510     29.25987         0.000000     -0.004741      0.009917
      3.89598      5.35938     12.70505         0.000000      0.016527     -0.005340
      1.29866      2.89584     12.70505         0.000000     -0.016527     -0.005340
      3.89598      2.60764     24.42870         0.000000      0.016527      0.005340
      1.29866      0.14410     24.42870         0.000000     -0.016527      0.005340
 -----------------------------------------------------------------------------------
    total drift:                               -0.000000      0.000000      0.000359
```

The whole job in r²SCAN+rVV10, with the crystal's run, took 53 minutes on a machine with 60 CPU cores. For each point the relaxation's driver returned the following. Its force is the largest on a free atom, after the crystal's are taken off.

| Point | Energy (eV) | Work added back (eV) | Largest force (eV/Å) | Surface energy (J/m²) | Expected further fall (J/m²) | Electronic cycles |
| --- | --- | --- | --- | --- | --- | --- |
| 1 | −645.3745 | −0.0020 | 0.189 | 0.9297 | 0.0116 | 26 |
| 2 | −645.4169 | −0.0040 | 0.037 | 0.9173 | 0.0004 | 23 |

At the lowest point, γ = (E_slab + W − N e_crystal)/2A = (−645.4169 + (−0.0040) − 24 × (−27.02893))/(2 × 28.59) = 0.05725 eV/Å², or 0.917 J/m². PET-OMat gave 0.881. The largest force on a held atom is 0.04 eV/Å. The relaxation ends here, since the forces on free atoms are under 0.04 eV/Å.

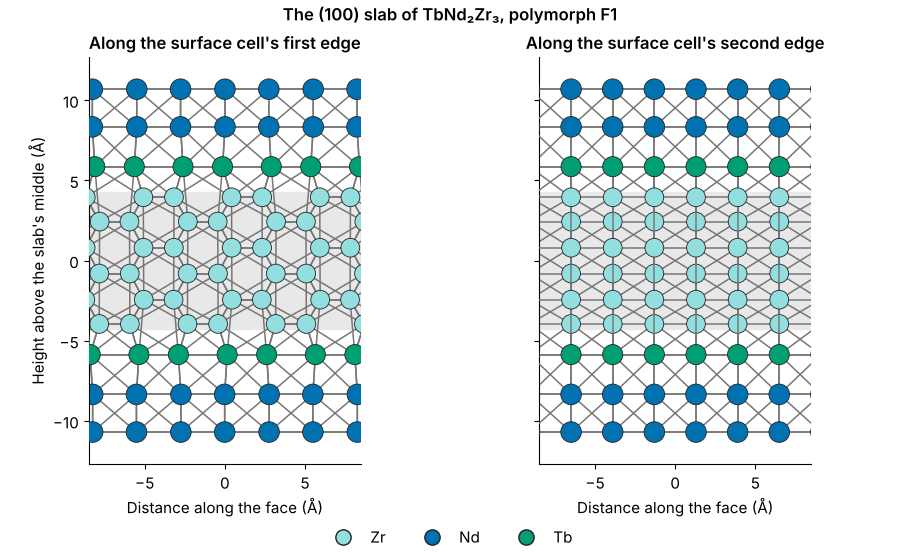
The (100) slab at its lowest point in DFT, seen edge on from two directions, with vacuum above and below. The grey band spans the atoms that were held where the crystal has them.

To test the thickness, the same cut is relaxed in PET-OMat with more repeats and a deeper skin of free atoms, in the cut's own symmetry. It returned:

| Atoms | Thickness (Å) | Energy (eV) | Crystal's energy per atom (eV) | γ (J/m²) |
| --- | --- | --- | --- | --- |
| 24 | 21.61 | −164.6454 | −6.991256 | 0.8812 |
| 48 | 45.76 | −332.4573 | −6.991256 | 0.8751 |
| 72 | 69.90 | −500.4484 | −6.991256 | 0.8188 |

The last repeat changes γ about as much as the one before, or more, so this test hasn't settled. The freed atoms may be relaxing as they would in the crystal, and not because of the face.

To test the mesh, the first point is run again on 13×12×1, with the crystal on 13×12×3. The crystal's energy and then the slab's:

```
  FREE ENERGIE OF THE ION-ELECTRON SYSTEM (eV)
  ---------------------------------------------------
  free  energy   TOTEN  =      -648.75934606 eV

  energy  without entropy=     -648.63275564  energy(sigma->0) =     -648.69605085

  FREE ENERGIE OF THE ION-ELECTRON SYSTEM (eV)
  ---------------------------------------------------
  free  energy   TOTEN  =      -645.43360142 eV

  energy  without entropy=     -645.31105556  energy(sigma->0) =     -645.37232849
```

With 0.0017 eV of work added back, they give 0.9318 J/m² against 0.9297, a change of +0.0021.

Once relaxed it has Nd outermost. The atom that moved most is Nd 19, by 0.11 Å. The atoms are numbered in the order of VASP's output. In the table x and y lie in the face and z is the height above the slab's middle, all in Å. The move is from the atom's place in the crystal, and a positive outward move is away from the middle. Neighbours are counted out to the bonds' cutoffs.

| Atom | x | y | z | Move | Outward | Neighbours in the crystal, as cut and relaxed |
| --- | --- | --- | --- | --- | --- | --- |
| Zr 1 | 1.299 | 0.420 | −3.951 | held |  | 11, 11, 11 |
| Zr 2 | 3.896 | 2.332 | −3.951 | held |  | 11, 11, 11 |
| Zr 3 | 3.896 | 5.058 | −2.435 | held |  | 12, 12, 12 |
| Zr 4 | 1.299 | 3.197 | −2.435 | held |  | 12, 12, 12 |
| Zr 5 | 3.896 | 2.324 | −0.806 | held |  | 12, 12, 12 |
| Zr 6 | 1.299 | 0.428 | −0.806 | held |  | 12, 12, 12 |
| Zr 7 | 1.299 | 3.179 | 0.806 | held |  | 12, 12, 12 |
| Zr 8 | 3.896 | 5.076 | 0.806 | held |  | 12, 12, 12 |
| Zr 9 | 1.299 | 0.445 | 2.435 | held |  | 12, 12, 12 |
| Zr 10 | 3.896 | 2.306 | 2.435 | held |  | 12, 12, 12 |
| Zr 11 | 3.896 | 5.084 | 3.951 | held |  | 11, 11, 11 |
| Zr 12 | 1.299 | 3.172 | 3.951 | held |  | 11, 11, 11 |
| Nd 13 | 3.896 | 0.008 | −10.693 | 0.114 | −0.114 | 12, 8, 8 |
| Nd 14 | 1.299 | 2.743 | −10.693 | 0.114 | −0.114 | 12, 8, 8 |
| Nd 15 | 3.896 | 2.740 | −8.344 | 0.038 | −0.038 | 12, 12, 12 |
| Nd 16 | 1.299 | 0.012 | −8.344 | 0.038 | −0.038 | 12, 12, 12 |
| Nd 17 | 1.299 | 2.764 | 8.344 | 0.038 | −0.038 | 12, 12, 12 |
| Nd 18 | 3.896 | 5.492 | 8.344 | 0.038 | −0.038 | 12, 12, 12 |
| Nd 19 | 3.896 | 2.760 | 10.693 | 0.114 | −0.114 | 12, 8, 8 |
| Nd 20 | 1.299 | 5.495 | 10.693 | 0.114 | −0.114 | 12, 8, 8 |
| Tb 21 | 3.896 | 5.359 | −5.862 | 0.019 | −0.019 | 13, 13, 13 |
| Tb 22 | 1.299 | 2.896 | −5.862 | 0.019 | −0.019 | 13, 13, 13 |
| Tb 23 | 3.896 | 2.608 | 5.862 | 0.019 | −0.019 | 13, 13, 13 |
| Tb 24 | 1.299 | 0.144 | 5.862 | 0.019 | −0.019 | 13, 13, 13 |

These are the cut slab's bonds that have an atom within 2 Å of the outermost ones, with the same pairs of atoms after relaxing.

| Bond | Count | Mean and range as cut (Å) | Relaxed (Å) |
| --- | --- | --- | --- |
| Nd–Nd | 24 | 3.668 (3.55 to 3.80) | 3.634 (3.50 to 3.80) |

The surface stress f is the face's pull on the crystal along it. VASP printed these stresses for the slab's lowest point and then for the crystal, where a negative one is tension. x and y are those of the coordinates above, in which the surface cell's edges are (5.195, 0.000) and (0.000, 5.503) Å.

```
  Direction    XX          YY          ZZ          XY          YZ          ZX
  in kB      -4.98064    -4.89261    -0.96062    -0.00000     0.00000     0.00000

  Direction    XX          YY          ZZ          XY          YZ          ZX
  in kB      -4.04998    -3.56317    -3.60753     0.00000     0.00000     0.00000
```

With the slab's cell of 1061.6 Å³, and the 690.3 Å³ that its atoms fill in the crystal, f = −0.01 (σ_slab V_slab − σ_crystal V_crystal)/2A in N/m. So f_xx = −0.01 × (−4.981 × 1061.6 − (−4.050) × 690.3)/(2 × 28.59) = 0.44 N/m, and likewise f_yy = 0.48 and f_xy = 0.00. Its principal values are 0.44 and 0.48 N/m. A positive value means that the face would shrink, and each is the mean of the slab's two sides.

At point 1, one step from the lowest, the slab's stress was:

```
  Direction    XX          YY          ZZ          XY          YZ          ZX
  in kB      -2.24148    -2.51134     1.96417    -0.00000     0.00000     0.00000
```

That step changes a principal value by at most 0.51 N/m.

At the starting geometry the slab's stress and the crystal's on the finer mesh were:

```
  Direction    XX          YY          ZZ          XY          YZ          ZX
  in kB      -2.13087    -2.46287     1.97950     0.00000     0.00000     0.00000

  Direction    XX          YY          ZZ          XY          YZ          ZX
  in kB      -3.18920    -2.63892    -2.23637     0.00000     0.00000     0.00000
```

There f_xx, f_yy and f_xy are −0.07, 0.04 and 0.00 N/m on the usual mesh, and 0.01, 0.14 and 0.00 on the finer. The largest change of a principal value is 0.10 N/m.

The error bar of this face's principal stresses, in N/m, is 0.509 for the last step and 0.103 for the mesh, which combine as √(0.509² + 0.103²) = 0.519. It leaves out the thickness and the held atoms.

By Tersoff and Hamann's rule, an STM's current follows the density of the states between the Fermi level and the bias, at the tip. The tip is set to follow the density that those states have on average 2.5 Å above the outermost atom, or 8 times their largest near 5 Å if that is more. From VASP's partial densities the program returned:

| States | Window on the slab's zero (eV) | Levels in it | Density followed (e/Å³) | Lowest and highest tip (Å) | Corrugation (Å) |
| --- | --- | --- | --- | --- | --- |
| filled | 2.25 to 2.75 | 222 | 1.43e−03 | 2.13 and 2.66 | 0.53 |
| empty | 2.75 to 3.25 | 253 | 1.02e−02 | 2.44 and 2.59 | 0.15 |

The tip is kept between −2.0 and 5 Å. An image that rests on few levels depends on the k-mesh.

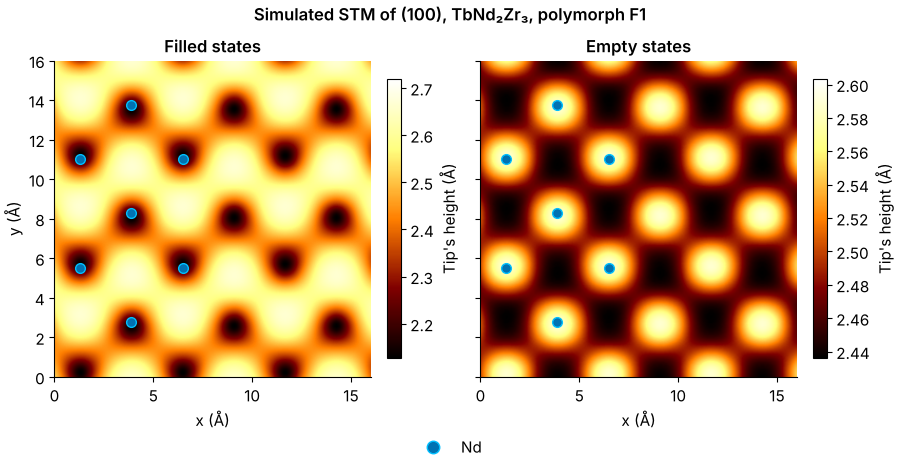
The (100) slab's upper side in a simulated constant-current STM, from its filled and empty states within 0.5 eV of the Fermi level. Heights are from the outermost atom, and the atoms within 1.2 Å of that are marked in the left half.

#### The (001) face

The slab has 72 atoms in 3 repeats of the crystal, and as cut is 13.0 Å thick between its outermost atoms, with 15.5 Å of vacuum. Its surface cell is 5.503 by 24.144 Å at 90.0°, with an area of 132.88 Å², and its k-mesh is 6×2×1. The cut breaks 16 Zr–Zr bonds, 4 Tb–Zr bonds, 14 Nd–Nd bonds, 4 Nd–Tb bonds and 4 Tb–Tb bonds in each surface cell. For speed the projectors are applied in real space, here and in the crystal's run. A symmetry turns one side into the other, so the slab has no dipole. The 24 atoms nearest the middle are held.

The crystal itself is calculated first, in a cell with the same surface vectors and a 6×2×7 mesh, so that errors of the mesh cancel. VASP printed:

```
  FREE ENERGIE OF THE ION-ELECTRON SYSTEM (eV)
  ---------------------------------------------------
  free  energy   TOTEN  =      -648.76969984 eV

  energy  without entropy=     -648.65105877  energy(sigma->0) =     -648.71037930

 POSITION                                       TOTAL-FORCE (eV/Angst)
 -----------------------------------------------------------------------------------
      3.17933     12.87798      3.89598        -0.015199      0.007390      0.000000
      2.32415     11.26639      1.29866         0.015199     -0.007390     -0.000000
      0.41984      8.12142      3.89598         0.000082      0.012006     -0.000000
      0.44531     14.50741      3.89598        -0.000419     -0.007198     -0.000000
      5.08364     16.02296      1.29866        -0.000082     -0.012006      0.000000
      5.05817      9.63696      1.29866         0.000419      0.007198      0.000000
      5.07589     12.87798      1.29866         0.015199      0.007390      0.000000
      0.42759     11.26639      3.89598        -0.015199     -0.007390     -0.000000
      2.33190      8.12142      1.29866        -0.000082      0.012006      0.000000
      2.30643     14.50741      1.29866         0.000419     -0.007198     -0.000000
      3.17158     16.02296      3.89598         0.000082     -0.012006     -0.000000
      3.19705      9.63696      3.89598        -0.000419      0.007198     -0.000000
      0.01039      1.26531      1.29866         0.001085     -0.002642      0.000000
      2.74147      3.68943      1.29866        -0.010589     -0.000846      0.000000
      2.76212     22.87906      1.29866         0.001085      0.002642      0.000000
      2.76201     20.45495      3.89598         0.010589      0.000846      0.000000
      2.74135      1.26531      3.89598        -0.001085     -0.002642      0.000000
      0.01027      3.68943      3.89598         0.010589     -0.000846      0.000000
      5.49309     22.87906      3.89598        -0.001085      0.002642     -0.000000
      5.49321     20.45495      1.29866        -0.010589      0.000846      0.000000
      5.35843      6.19149      1.29866         0.005728     -0.012960      0.000000
      2.60670     17.95289      1.29866         0.005728      0.012960      0.000000
      2.89678      6.19149      3.89598        -0.005728     -0.012960      0.000000
      0.14504     17.95289      3.89598        -0.005728      0.012960     -0.000000
 -----------------------------------------------------------------------------------
    total drift:                                0.001022      0.000000     -0.001733
```

Its 24 atoms have −648.7104 eV, or −27.02960 eV each, and its largest force is 0.017 eV/Å. Those leftover forces are taken off the slab's, and the work that they do is added back to its energy, so that only the face moves the atoms.

The slab's point 1:

```
       N       E                     dE             d eps       ncg     rms          rms(c)
DAV:   1    -0.192793244315E+04   -0.19279E+04   -0.52460E+01  9720   0.129E+01    0.143E+01
DAV:   2    -0.192719500522E+04    0.73744E+00   -0.33025E+01 10905   0.886E+00    0.179E+01
DAV:   3    -0.192157563739E+04    0.56194E+01   -0.86778E+00  9165   0.517E+00    0.750E+00
DAV:   4    -0.192215578315E+04   -0.58015E+00   -0.28809E+00 10080   0.236E+00    0.459E+00
DAV:   5    -0.192212159454E+04    0.34189E-01   -0.13523E+00 11145   0.143E+00    0.253E+00
DAV:   6    -0.192203511557E+04    0.86479E-01   -0.52655E-01  8670   0.108E+00    0.164E+00
DAV:   7    -0.192205506140E+04   -0.19946E-01   -0.12371E-01 10170   0.549E-01    0.877E-01
DAV:   8    -0.192206175703E+04   -0.66956E-02   -0.47119E-02 10350   0.336E-01    0.463E-01
DAV:   9    -0.192206867593E+04   -0.69189E-02   -0.12902E-02  9825   0.208E-01    0.195E-01
DAV:  10    -0.192207282525E+04   -0.41493E-02   -0.40900E-03 10050   0.109E-01    0.112E-01
DAV:  11    -0.192207606618E+04   -0.32409E-02   -0.18801E-03  9870   0.628E-02    0.793E-02
DAV:  12    -0.192208061947E+04   -0.45533E-02   -0.21470E-03  7830   0.532E-02    0.596E-02
DAV:  13    -0.192208516352E+04   -0.45440E-02   -0.30385E-03  8760   0.542E-02    0.418E-02
DAV:  14    -0.192208819400E+04   -0.30305E-02   -0.19783E-03  8370   0.408E-02    0.354E-02
DAV:  15    -0.192209095953E+04   -0.27655E-02   -0.21763E-03  8385   0.387E-02    0.289E-02
DAV:  16    -0.192209203887E+04   -0.10793E-02   -0.96776E-04  7635   0.261E-02    0.203E-02
DAV:  17    -0.192209276345E+04   -0.72458E-03   -0.10212E-03  6915   0.253E-02    0.169E-02
DAV:  18    -0.192209315755E+04   -0.39410E-03   -0.14234E-04  7020   0.163E-02    0.128E-02
DAV:  19    -0.192209339088E+04   -0.23333E-03   -0.38638E-04  6405   0.151E-02    0.103E-02
DAV:  20    -0.192209382282E+04   -0.43194E-03   -0.12313E-04  6150   0.119E-02    0.762E-03
DAV:  21    -0.192209395534E+04   -0.13251E-03   -0.54029E-05  6330   0.810E-03    0.534E-03
DAV:  22    -0.192209415317E+04   -0.19783E-03   -0.49588E-05  6225   0.709E-03    0.368E-03
DAV:  23    -0.192209422559E+04   -0.72417E-04   -0.16926E-05  5970   0.585E-03    0.257E-03
DAV:  24    -0.192209427743E+04   -0.51838E-04   -0.91275E-06  5235   0.550E-03    0.144E-03
DAV:  25    -0.192209431337E+04   -0.35941E-04   -0.14978E-05  5760   0.580E-03    0.923E-04
DAV:  26    -0.192209432074E+04   -0.73724E-05   -0.58184E-06  5010   0.502E-03
   1 F= -.19220943E+04 E0= -.19218438E+04  d E =-.501024E+00

  FREE ENERGIE OF THE ION-ELECTRON SYSTEM (eV)
  ---------------------------------------------------
  free  energy   TOTEN  =     -1922.09432074 eV

  energy  without entropy=    -1921.59329648  energy(sigma->0) =    -1921.84380861

 POSITION                                       TOTAL-FORCE (eV/Angst)
 -----------------------------------------------------------------------------------
      2.21588     11.30439      7.61797         0.146484      0.044056      0.419893
      5.03079     15.79258      7.96593        -0.161126      0.195836      0.031991
      4.93993      9.87129      7.95030         0.053309     -0.423397     -0.004482
      4.96762     12.83998      7.61797         0.146484     -0.044056      0.419893
      2.27905      8.35180      7.96593        -0.161126     -0.195836      0.031991
      2.18819     14.27309      7.95030         0.053309      0.423397     -0.004482
      3.32545     12.80638     10.41505        -0.079968      0.011218     -0.649689
      0.37598      8.14145     10.34687         0.003552      0.084399     -0.248203
      0.46811     14.45822     10.49105        -0.063044     -0.084320     -0.546286
      0.57371     11.33799     10.41505        -0.079968     -0.011218     -0.649689
      3.12772     16.00292     10.34687         0.003552     -0.084399     -0.248203
      3.21985      9.68615     10.49105        -0.063044      0.084320     -0.546286
      2.32415     11.26639     12.95463         0.013550      0.097071      0.520571
      5.08364     16.02296     12.95463        -0.118732      0.037008      0.432019
      5.05817      9.63696     12.95463         0.179773      0.041607      0.060643
      5.07589     12.87798     12.95463         0.013550     -0.097071      0.520571
      2.33190      8.12142     12.95463        -0.118732     -0.037008      0.432019
      2.30643     14.50741     12.95463         0.179773     -0.041607      0.060643
      3.17933     12.87798     15.55195        -0.013550     -0.097071     -0.520571
      0.41984      8.12142     15.55195         0.118732     -0.037008     -0.432019
      0.44531     14.50741     15.55195        -0.179773     -0.041607     -0.060643
      0.42759     11.26639     15.55195        -0.013550      0.097071     -0.520571
      3.17158     16.02296     15.55195         0.118732      0.037008     -0.432019
      3.19705      9.63696     15.55195        -0.179773      0.041607     -0.060643
      2.17803     11.33799     18.09154         0.079968     -0.011218      0.649689
      5.12750     16.00292     18.15972        -0.003552     -0.084399      0.248203
      5.03537      9.68615     18.01553         0.063044      0.084320      0.546286
      4.92977     12.80638     18.09154         0.079968      0.011218      0.649689
      2.37576      8.14145     18.15972        -0.003552      0.084399      0.248203
      2.28363     14.45822     18.01553         0.063044     -0.084320      0.546286
      3.28760     12.83998     20.88861        -0.146484     -0.044056     -0.419893
      0.47269      8.35180     20.54066         0.161126     -0.195836     -0.031991
      0.56355     14.27309     20.55628        -0.053309      0.423397      0.004482
      0.53586     11.30439     20.88861        -0.146484      0.044056     -0.419893
      3.22443     15.79258     20.54066         0.161126      0.195836     -0.031991
      3.31529      9.87129     20.55628        -0.053309     -0.423397      0.004482
      5.43717      1.24404      7.94768         0.001034     -0.083502      0.052348
      2.64744      3.71476      7.91623         0.098877      0.089816      0.073013
      2.68543     22.90034      7.94768         0.001034      0.083502      0.052348
      5.39918     20.42961      7.91623         0.098877     -0.089816      0.073013
      2.71241     20.37185     10.35886        -0.063106     -0.035277     -0.207751
      2.70194      1.28332     10.40519        -0.013820      0.010495     -0.172901
      5.46415      3.77253     10.35886        -0.063106      0.035277     -0.207751
      5.45368     22.86105     10.40519        -0.013820     -0.010495     -0.172901
      0.01039      1.26531     12.95463        -0.041977     -0.009349      0.168002
      2.74147      3.68943     12.95463        -0.028314      0.089225      0.114906
      2.76212     22.87906     12.95463        -0.041977      0.009349      0.168002
      5.49321     20.45495     12.95463        -0.028314     -0.089225      0.114906
      2.76201     20.45495     15.55195         0.028314     -0.089225     -0.114906
      2.74135      1.26531     15.55195         0.041977     -0.009349     -0.168002
      0.01027      3.68943     15.55195         0.028314      0.089225     -0.114906
      5.49309     22.87906     15.55195         0.041977      0.009349     -0.168002
      0.04980      1.28332     18.10140         0.013820      0.010495      0.172901
      2.79106      3.77253     18.14773         0.063106      0.035277      0.207751
      2.80154     22.86105     18.10140         0.013820     -0.010495      0.172901
      0.03933     20.37185     18.14773         0.063106     -0.035277      0.207751
      2.85604     20.42961     20.59036        -0.098877     -0.089816     -0.073013
      2.81805      1.24404     20.55891        -0.001034     -0.083502     -0.052348
      0.10430      3.71476     20.59036        -0.098877      0.089816     -0.073013
      0.06631     22.90034     20.55891        -0.001034      0.083502     -0.052348
      5.29497      6.31776      7.73483         0.017683      0.002355      0.199534
      2.54323     17.82662      7.73483         0.017683     -0.002355      0.199534
      2.85069      6.22837     10.35119         0.090222     -0.080256     -0.212220
      0.09895     17.91601     10.35119         0.090222      0.080256     -0.212220
      5.35843      6.19149     12.95463        -0.043767      0.040769      0.059243
      2.60670     17.95289     12.95463        -0.043767     -0.040769      0.059243
      2.89678      6.19149     15.55195         0.043767      0.040769     -0.059243
      0.14504     17.95289     15.55195         0.043767     -0.040769     -0.059243
      5.40453      6.22837     18.15539        -0.090222     -0.080256      0.212220
      2.65279     17.91601     18.15539        -0.090222      0.080256      0.212220
      2.96025      6.31776     20.77176        -0.017683      0.002355     -0.199534
      0.20851     17.82662     20.77176        -0.017683     -0.002355     -0.199534
 -----------------------------------------------------------------------------------
    total drift:                                0.000000      0.000000      0.000000
```

The slab's point 2, which is its lowest:

```
       N       E                     dE             d eps       ncg     rms          rms(c)
DAV:   1    -0.178579240360E+04   -0.17858E+04   -0.11159E+04  9075   0.193E+02    0.266E+01
DAV:   2    -0.193277985445E+04   -0.14699E+03   -0.13031E+03  9060   0.552E+01    0.211E+01
DAV:   3    -0.192065348235E+04    0.12126E+02   -0.11670E+02 11115   0.197E+01    0.111E+01
DAV:   4    -0.192258759068E+04   -0.19341E+01   -0.15580E+01 11280   0.540E+00    0.925E+00
DAV:   5    -0.192247225316E+04    0.11534E+00   -0.28423E+00 12240   0.223E+00    0.758E+00
DAV:   6    -0.192251353249E+04   -0.41279E-01   -0.13347E+00 12210   0.188E+00    0.475E+00
DAV:   7    -0.192278191033E+04   -0.26838E+00   -0.87879E-01 10740   0.186E+00    0.192E+00
DAV:   8    -0.192287452869E+04   -0.92618E-01   -0.30866E-01 12585   0.101E+00    0.115E+00
DAV:   9    -0.192286520670E+04    0.93220E-02   -0.87358E-02  9510   0.676E-01    0.715E-01
DAV:  10    -0.192286648757E+04   -0.12809E-02   -0.82235E-02  9990   0.416E-01    0.328E-01
DAV:  11    -0.192286972136E+04   -0.32338E-02   -0.12190E-02 11865   0.184E-01    0.197E-01
DAV:  12    -0.192287106270E+04   -0.13413E-02   -0.27356E-03 10380   0.803E-02    0.109E-01
DAV:  13    -0.192287189962E+04   -0.83692E-03   -0.82937E-04 10290   0.489E-02    0.684E-02
DAV:  14    -0.192287244935E+04   -0.54973E-03   -0.45132E-04  9060   0.327E-02    0.361E-02
DAV:  15    -0.192287280503E+04   -0.35568E-03   -0.22572E-04  8805   0.240E-02    0.214E-02
DAV:  16    -0.192287310473E+04   -0.29970E-03   -0.10956E-04  6795   0.149E-02    0.134E-02
DAV:  17    -0.192287338831E+04   -0.28359E-03   -0.60394E-05  6720   0.117E-02    0.936E-03
DAV:  18    -0.192287369550E+04   -0.30719E-03   -0.54607E-05  6795   0.102E-02    0.684E-03
DAV:  19    -0.192287410226E+04   -0.40676E-03   -0.65140E-05  6765   0.977E-03    0.531E-03
DAV:  20    -0.192287447535E+04   -0.37308E-03   -0.45033E-05  6555   0.792E-03    0.458E-03
DAV:  21    -0.192287496170E+04   -0.48635E-03   -0.83834E-05  7020   0.841E-03    0.387E-03
DAV:  22    -0.192287529651E+04   -0.33481E-03   -0.48286E-05  6645   0.718E-03    0.306E-03
DAV:  23    -0.192287556095E+04   -0.26444E-03   -0.50797E-05  6750   0.682E-03    0.224E-03
DAV:  24    -0.192287568028E+04   -0.11933E-03   -0.17469E-05  6000   0.573E-03    0.147E-03
DAV:  25    -0.192287571718E+04   -0.36906E-04   -0.50458E-06  5430   0.434E-03    0.112E-03
DAV:  26    -0.192287575970E+04   -0.42515E-04   -0.65810E-06  5430   0.407E-03    0.634E-04
DAV:  27    -0.192287577094E+04   -0.11244E-04   -0.23528E-06  4905   0.324E-03
   1 F= -.19228758E+04 E0= -.19226406E+04  d E =-.470392E+00

  FREE ENERGIE OF THE ION-ELECTRON SYSTEM (eV)
  ---------------------------------------------------
  free  energy   TOTEN  =     -1922.87577094 eV

  energy  without entropy=    -1922.40537849  energy(sigma->0) =    -1922.64057472

 POSITION                                       TOTAL-FORCE (eV/Angst)
 -----------------------------------------------------------------------------------
      2.41588     11.33017      7.81797        -0.225609     -0.232462      0.185279
      4.98916     15.99258      7.85809         0.452825     -0.187395      0.050248
      5.13993      9.67129      7.75030        -0.389030     -0.119472      0.108889
      5.16762     12.81421      7.81797        -0.225609      0.232462      0.185279
      2.23743      8.15180      7.85809         0.452825      0.187395      0.050248
      2.38819     14.47309      7.75030        -0.389030      0.119472      0.108889
      3.12545     12.90720     10.35251         0.155605     -0.022811     -0.281200
      0.31007      8.13969     10.24898         0.224844     -0.259530      0.099958
      0.41477     14.46096     10.29105        -0.015760      0.007215     -0.064467
      0.37371     11.23717     10.35251         0.155605      0.022811     -0.281200
      3.06181     16.00468     10.24898         0.224844      0.259530      0.099958
      3.16651      9.68341     10.29105        -0.015760     -0.007215     -0.064467
      2.32415     11.26639     12.95463         0.083560     -0.073834      0.028555
      5.08364     16.02296     12.95463        -0.063157     -0.075529      0.141937
      5.05817      9.63696     12.95463        -0.016583     -0.047290     -0.062092
      5.07589     12.87798     12.95463         0.083560      0.073834      0.028555
      2.33190      8.12142     12.95463        -0.063157      0.075529      0.141937
      2.30643     14.50741     12.95463        -0.016583      0.047290     -0.062092
      3.17933     12.87798     15.55195        -0.083560      0.073834     -0.028555
      0.41984      8.12142     15.55195         0.063157      0.075529     -0.141937
      0.44531     14.50741     15.55195         0.016583      0.047290      0.062092
      0.42759     11.26639     15.55195        -0.083560     -0.073834     -0.028555
      3.17158     16.02296     15.55195         0.063157     -0.075529     -0.141937
      3.19705      9.63696     15.55195         0.016583     -0.047290      0.062092
      2.37803     11.23717     18.15408        -0.155605      0.022811      0.281200
      5.19341     16.00468     18.25761        -0.224844      0.259530     -0.099958
      5.08871      9.68341     18.21553         0.015760     -0.007215      0.064467
      5.12977     12.90720     18.15408        -0.155605     -0.022811      0.281200
      2.44167      8.13969     18.25761        -0.224844     -0.259530     -0.099958
      2.33697     14.46096     18.21553         0.015760      0.007215      0.064467
      3.08760     12.81421     20.68861         0.225609      0.232462     -0.185279
      0.51431      8.15180     20.64850        -0.452825      0.187395     -0.050248
      0.36355     14.47309     20.75628         0.389030      0.119472     -0.108889
      0.33586     11.33017     20.68861         0.225609     -0.232462     -0.185279
      3.26605     15.99258     20.64850        -0.452825     -0.187395     -0.050248
      3.11529      9.67129     20.75628         0.389030     -0.119472     -0.108889
      5.48821      1.21767      7.90135        -0.020316     -0.002562      0.014460
      2.73336      3.66910      7.88140        -0.025343      0.014304     -0.015859
      2.73647     22.92670      7.90135        -0.020316      0.002562      0.014460
      5.48510     20.47527      7.88140        -0.025343     -0.014304     -0.015859
      2.71743     20.41182     10.30831         0.057922     -0.009180     -0.034899
      2.71893      1.27232     10.35172         0.019509     -0.016570     -0.012722
      5.46917      3.73256     10.30831         0.057922      0.009180     -0.034899
      5.47067     22.87206     10.35172         0.019509      0.016570     -0.012722
      0.01039      1.26531     12.95463        -0.034630     -0.027434      0.134367
      2.74147      3.68943     12.95463        -0.027760      0.076468      0.049756
      2.76212     22.87906     12.95463        -0.034630      0.027434      0.134367
      5.49321     20.45495     12.95463        -0.027760     -0.076468      0.049756
      2.76201     20.45495     15.55195         0.027760     -0.076468     -0.049756
      2.74135      1.26531     15.55195         0.034630     -0.027434     -0.134367
      0.01027      3.68943     15.55195         0.027760      0.076468     -0.049756
      5.49309     22.87906     15.55195         0.034630      0.027434     -0.134367
      0.03281      1.27232     18.15487        -0.019509     -0.016570      0.012722
      2.78605      3.73256     18.19827        -0.057922      0.009180      0.034899
      2.78455     22.87206     18.15487        -0.019509      0.016570      0.012722
      0.03431     20.41182     18.19827        -0.057922     -0.009180      0.034899
      2.77012     20.47527     20.62519         0.025343     -0.014304      0.015859
      2.76701      1.21767     20.60524         0.020316     -0.002562     -0.014460
      0.01838      3.66910     20.62519         0.025343      0.014304      0.015859
      0.01527     22.92670     20.60524         0.020316      0.002562     -0.014460
      5.38906      6.11776      7.75232        -0.217043      0.132957      0.100935
      2.63732     18.02662      7.75232        -0.217043     -0.132957      0.100935
      2.83428      6.18950     10.28208         0.043981     -0.010623     -0.008438
      0.08254     17.95487     10.28208         0.043981      0.010623     -0.008438
      5.35843      6.19149     12.95463        -0.005112      0.064946     -0.074978
      2.60670     17.95289     12.95463        -0.005112     -0.064946     -0.074978
      2.89678      6.19149     15.55195         0.005112      0.064946      0.074978
      0.14504     17.95289     15.55195         0.005112     -0.064946      0.074978
      5.42094      6.18950     18.22451        -0.043981     -0.010623      0.008438
      2.66920     17.95487     18.22451        -0.043981      0.010623      0.008438
      2.86616      6.11776     20.75427         0.217043      0.132957     -0.100935
      0.11442     18.02662     20.75427         0.217043     -0.132957     -0.100935
 -----------------------------------------------------------------------------------
    total drift:                                0.000000      0.000000      0.000000
```

The whole job in r²SCAN+rVV10, with the crystal's run, took 224 minutes on a machine with 60 CPU cores. For each point the relaxation's driver returned the following. Its force is the largest on a free atom, after the crystal's are taken off.

| Point | Energy (eV) | Work added back (eV) | Largest force (eV/Å) | Surface energy (J/m²) | Expected further fall (J/m²) | Electronic cycles |
| --- | --- | --- | --- | --- | --- | --- |
| 1 | −1921.8438 | −0.0082 | 0.654 | 1.4637 | 0.0601 | 26 |
| 2 | −1922.6406 | 0.0172 | 0.488 | 1.4172 | 0.1093 | 27 |

At the lowest point, γ = (E_slab + W − N e_crystal)/2A = (−1922.6406 + (0.0172) − 72 × (−27.02960))/(2 × 132.88) = 0.08846 eV/Å², or 1.417 J/m². PET-OMat gave 1.402. The largest force on a held atom is 0.17 eV/Å. The relaxation was stopped before it finished, and a further step is expected to gain 0.109 J/m², so this is an upper bound.

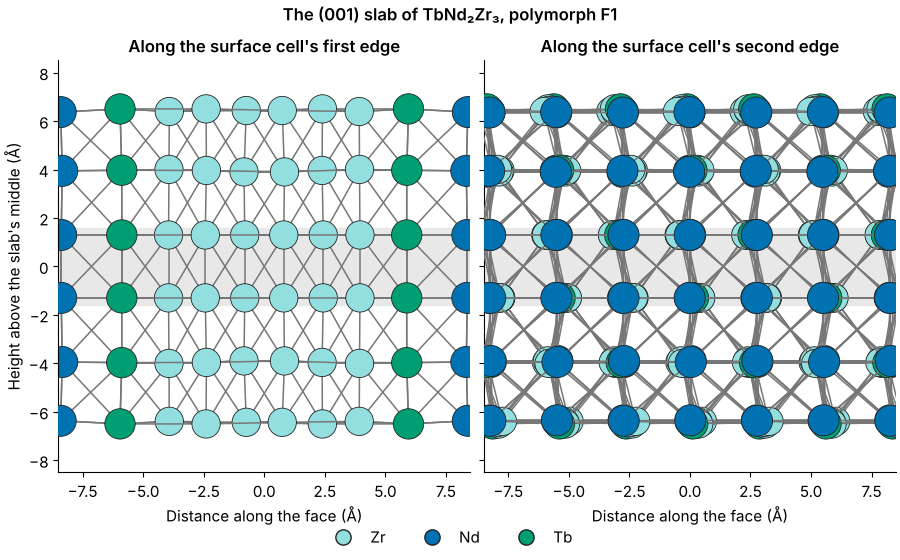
The (001) slab at its lowest point in DFT, seen edge on from two directions, with vacuum above and below. The grey band spans the atoms that were held where the crystal has them.

To test the thickness, the same cut is relaxed in PET-OMat with more repeats and a deeper skin of free atoms, in the cut's own symmetry. It returned:

| Atoms | Thickness (Å) | Energy (eV) | Crystal's energy per atom (eV) | γ (J/m²) |
| --- | --- | --- | --- | --- |
| 72 | 12.99 | −480.1596 | −6.991777 | 1.4016 |
| 96 | 18.18 | −647.9626 | −6.991777 | 1.4016 |

Once relaxed it has Zr, Tb and Nd outermost. The atom that moved most is Zr 26, by 0.16 Å. The atoms are numbered in the order of VASP's output. In the table x and y lie in the face and z is the height above the slab's middle, all in Å. The move is from the atom's place in the crystal, and a positive outward move is away from the middle. Neighbours are counted out to the bonds' cutoffs.

| Atom | x | y | z | Move | Outward | Neighbours in the crystal, as cut and relaxed |
| --- | --- | --- | --- | --- | --- | --- |
| Zr 1 | 2.416 | 11.330 | −6.435 | 0.126 | −0.058 | 12, 9, 9 |
| Zr 2 | 4.989 | 15.993 | −6.395 | 0.140 | −0.098 | 11, 8, 8 |
| Zr 3 | 5.140 | 9.671 | −6.503 | 0.089 | +0.010 | 12, 9, 9 |
| Zr 4 | 5.168 | 12.814 | −6.435 | 0.126 | −0.058 | 12, 9, 9 |
| Zr 5 | 2.237 | 8.152 | −6.395 | 0.140 | −0.098 | 11, 8, 8 |
| Zr 6 | 2.388 | 14.473 | −6.503 | 0.089 | +0.010 | 12, 9, 9 |
| Zr 7 | 3.125 | 12.907 | −3.901 | 0.061 | +0.005 | 12, 12, 12 |
| Zr 8 | 0.310 | 8.140 | −4.004 | 0.155 | +0.108 | 11, 11, 11 |
| Zr 9 | 0.415 | 14.461 | −3.962 | 0.086 | +0.066 | 12, 12, 12 |
| Zr 10 | 0.374 | 11.237 | −3.901 | 0.061 | +0.005 | 12, 12, 12 |
| Zr 11 | 3.062 | 16.005 | −4.004 | 0.155 | +0.108 | 11, 11, 11 |
| Zr 12 | 3.167 | 9.683 | −3.962 | 0.086 | +0.066 | 12, 12, 12 |
| Zr 13 | 2.324 | 11.266 | −1.299 | held |  | 12, 12, 12 |
| Zr 14 | 5.084 | 16.023 | −1.299 | held |  | 11, 11, 11 |
| Zr 15 | 5.058 | 9.637 | −1.299 | held |  | 12, 12, 12 |
| Zr 16 | 5.076 | 12.878 | −1.299 | held |  | 12, 12, 12 |
| Zr 17 | 2.332 | 8.121 | −1.299 | held |  | 11, 11, 11 |
| Zr 18 | 2.306 | 14.507 | −1.299 | held |  | 12, 12, 12 |
| Zr 19 | 3.179 | 12.878 | 1.299 | held |  | 12, 12, 12 |
| Zr 20 | 0.420 | 8.121 | 1.299 | held |  | 11, 11, 11 |
| Zr 21 | 0.445 | 14.507 | 1.299 | held |  | 12, 12, 12 |
| Zr 22 | 0.428 | 11.266 | 1.299 | held |  | 12, 12, 12 |
| Zr 23 | 3.172 | 16.023 | 1.299 | held |  | 11, 11, 11 |
| Zr 24 | 3.197 | 9.637 | 1.299 | held |  | 12, 12, 12 |
| Zr 25 | 2.378 | 11.237 | 3.901 | 0.061 | +0.005 | 12, 12, 12 |
| Zr 26 | 5.193 | 16.005 | 4.004 | 0.155 | +0.108 | 11, 11, 11 |
| Zr 27 | 5.089 | 9.683 | 3.962 | 0.086 | +0.066 | 12, 12, 12 |
| Zr 28 | 5.130 | 12.907 | 3.901 | 0.061 | +0.005 | 12, 12, 12 |
| Zr 29 | 2.442 | 8.140 | 4.004 | 0.155 | +0.108 | 11, 11, 11 |
| Zr 30 | 2.337 | 14.461 | 3.962 | 0.086 | +0.066 | 12, 12, 12 |
| Zr 31 | 3.088 | 12.814 | 6.435 | 0.126 | −0.058 | 12, 9, 9 |
| Zr 32 | 0.514 | 8.152 | 6.395 | 0.140 | −0.098 | 11, 8, 8 |
| Zr 33 | 0.364 | 14.473 | 6.503 | 0.089 | +0.010 | 12, 9, 9 |
| Zr 34 | 0.336 | 11.330 | 6.435 | 0.126 | −0.058 | 12, 9, 9 |
| Zr 35 | 3.266 | 15.993 | 6.395 | 0.140 | −0.098 | 11, 8, 8 |
| Zr 36 | 3.115 | 9.671 | 6.503 | 0.089 | +0.010 | 12, 9, 9 |
| Nd 37 | −0.015 | 1.218 | −6.352 | 0.151 | −0.141 | 12, 8, 8 |
| Nd 38 | 2.733 | 3.669 | −6.372 | 0.123 | −0.121 | 12, 8, 8 |
| Nd 39 | 2.736 | 22.927 | −6.352 | 0.151 | −0.141 | 12, 8, 8 |
| Nd 40 | 5.485 | 20.475 | −6.372 | 0.123 | −0.121 | 12, 8, 8 |
| Nd 41 | 2.717 | 20.412 | −3.945 | 0.079 | +0.049 | 12, 12, 12 |
| Nd 42 | 2.719 | 1.272 | −3.902 | 0.024 | +0.006 | 12, 12, 12 |
| Nd 43 | −0.034 | 3.733 | −3.945 | 0.079 | +0.049 | 12, 12, 12 |
| Nd 44 | 5.471 | 22.872 | −3.902 | 0.024 | +0.006 | 12, 12, 12 |
| Nd 45 | 0.010 | 1.265 | −1.299 | held |  | 12, 12, 12 |
| Nd 46 | 2.741 | 3.689 | −1.299 | held |  | 12, 12, 12 |
| Nd 47 | 2.762 | 22.879 | −1.299 | held |  | 12, 12, 12 |
| Nd 48 | 5.493 | 20.455 | −1.299 | held |  | 12, 12, 12 |
| Nd 49 | 2.762 | 20.455 | 1.299 | held |  | 12, 12, 12 |
| Nd 50 | 2.741 | 1.265 | 1.299 | held |  | 12, 12, 12 |
| Nd 51 | 0.010 | 3.689 | 1.299 | held |  | 12, 12, 12 |
| Nd 52 | 5.493 | 22.879 | 1.299 | held |  | 12, 12, 12 |
| Nd 53 | 0.033 | 1.272 | 3.902 | 0.024 | +0.006 | 12, 12, 12 |
| Nd 54 | 2.786 | 3.733 | 3.945 | 0.079 | +0.049 | 12, 12, 12 |
| Nd 55 | 2.785 | 22.872 | 3.902 | 0.024 | +0.006 | 12, 12, 12 |
| Nd 56 | 5.538 | 20.412 | 3.945 | 0.079 | +0.049 | 12, 12, 12 |
| Nd 57 | 2.770 | 20.475 | 6.372 | 0.123 | −0.121 | 12, 8, 8 |
| Nd 58 | 2.767 | 1.218 | 6.352 | 0.151 | −0.141 | 12, 8, 8 |
| Nd 59 | 0.018 | 3.669 | 6.372 | 0.123 | −0.121 | 12, 8, 8 |
| Nd 60 | 5.519 | 22.927 | 6.352 | 0.151 | −0.141 | 12, 8, 8 |
| Tb 61 | 5.389 | 6.118 | −6.501 | 0.080 | +0.008 | 13, 9, 9 |
| Tb 62 | 2.637 | 18.027 | −6.501 | 0.080 | +0.008 | 13, 9, 9 |
| Tb 63 | 2.834 | 6.189 | −3.971 | 0.098 | +0.075 | 13, 13, 13 |
| Tb 64 | 0.083 | 17.955 | −3.971 | 0.098 | +0.075 | 13, 13, 13 |
| Tb 65 | 5.358 | 6.191 | −1.299 | held |  | 13, 13, 13 |
| Tb 66 | 2.607 | 17.953 | −1.299 | held |  | 13, 13, 13 |
| Tb 67 | 2.897 | 6.191 | 1.299 | held |  | 13, 13, 13 |
| Tb 68 | 0.145 | 17.953 | 1.299 | held |  | 13, 13, 13 |
| Tb 69 | 5.421 | 6.189 | 3.971 | 0.098 | +0.075 | 13, 13, 13 |
| Tb 70 | 2.669 | 17.955 | 3.971 | 0.098 | +0.075 | 13, 13, 13 |
| Tb 71 | 2.866 | 6.118 | 6.501 | 0.080 | +0.008 | 13, 9, 9 |
| Tb 72 | 0.114 | 18.027 | 6.501 | 0.080 | +0.008 | 13, 9, 9 |

These are the cut slab's bonds that have an atom within 2 Å of the outermost ones, with the same pairs of atoms after relaxing.

| Bond | Count | Mean and range as cut (Å) | Relaxed (Å) |
| --- | --- | --- | --- |
| Nd–Nd | 40 | 3.694 (3.55 to 3.80) | 3.617 (3.44 to 3.70) |
| Nd–Tb | 16 | 3.665 (3.61 to 3.82) | 3.588 (3.48 to 3.76) |
| Tb–Tb | 8 | 3.789 (3.58 to 4.00) | 3.741 (3.60 to 3.89) |
| Tb–Zr | 20 | 3.352 (3.14 to 3.59) | 3.368 (3.11 to 3.75) |
| Zr–Zr | 60 | 3.180 (3.12 to 3.24) | 3.134 (3.01 to 3.28) |

The surface stress f is the face's pull on the crystal along it. VASP printed these stresses for the slab's lowest point and then for the crystal, where a negative one is tension. x and y are those of the coordinates above, in which the surface cell's edges are (5.503, 0.000) and (0.000, 24.144) Å.

```
  Direction    XX          YY          ZZ          XY          YZ          ZX
  in kB     -10.18491    -8.07527    -5.35327     0.00000     0.00000     1.61323

  Direction    XX          YY          ZZ          XY          YZ          ZX
  in kB      -2.40356    -1.89569    -2.40690     0.00000     0.00000     0.00000
```

With the slab's cell of 3787.9 Å³, and the 2070.8 Å³ that its atoms fill in the crystal, f = −0.01 (σ_slab V_slab − σ_crystal V_crystal)/2A in N/m. So f_xx = −0.01 × (−10.185 × 3787.9 − (−2.404) × 2070.8)/(2 × 132.88) = 1.26 N/m, and likewise f_yy = 1.00 and f_xy = 0.00. Its principal values are 1.00 and 1.26 N/m. A positive value means that the face would shrink, and each is the mean of the slab's two sides.

At point 1, one step from the lowest, the slab's stress was:

```
  Direction    XX          YY          ZZ          XY          YZ          ZX
  in kB      -6.69408    -7.42912    -0.26400     0.00000     0.00000    -0.91971
```

That step changes a principal value by at most 0.35 N/m.

The error bar of this face's principal stresses, in N/m, is 0.353 for the last step and 0.103 for the mesh, as tested on (100), which combine as √(0.353² + 0.103²) = 0.368. It leaves out the thickness and the held atoms.

By Tersoff and Hamann's rule, an STM's current follows the density of the states between the Fermi level and the bias, at the tip. The tip is set to follow the density that those states have on average 2.5 Å above the outermost atom, or 8 times their largest near 5 Å if that is more. From VASP's partial densities the program returned:

| States | Window on the slab's zero (eV) | Levels in it | Density followed (e/Å³) | Lowest and highest tip (Å) | Corrugation (Å) |
| --- | --- | --- | --- | --- | --- |
| filled | 1.08 to 1.58 | 188 | 2.31e−03 | 1.92 and 2.83 | 0.91 |
| empty | 1.58 to 2.08 | 230 | 6.03e−03 | 1.98 and 2.80 | 0.82 |

The tip is kept between −2.0 and 5 Å. An image that rests on few levels depends on the k-mesh.

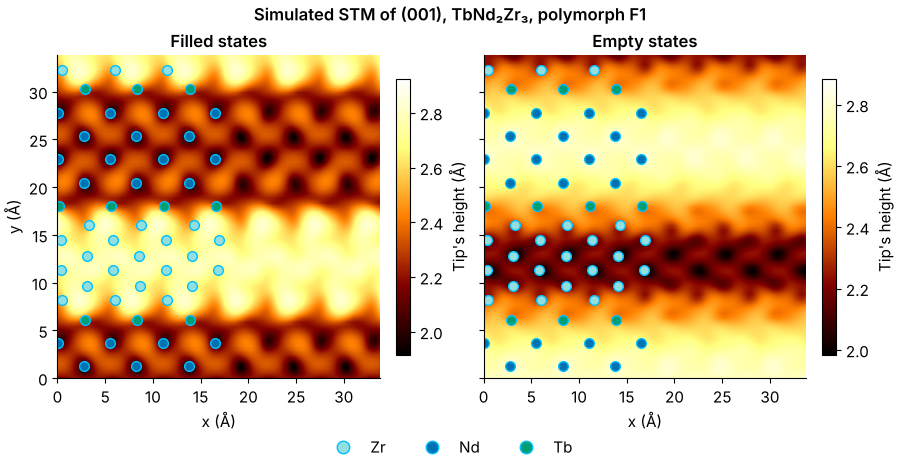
The (001) slab's upper side in a simulated constant-current STM, from its filled and empty states within 0.5 eV of the Fermi level. Heights are from the outermost atom, and the atoms within 1.2 Å of that are marked in the left half.

#### The (011) face

The slab has 72 atoms in 3 repeats of the crystal, and as cut is 10.1 Å thick between its outermost atoms, with 15.5 Å of vacuum. Its surface cell is 7.568 by 24.144 Å at 90.0°, with an area of 182.72 Å², and its k-mesh is 5×2×1. The cut breaks 26 Zr–Zr bonds, 8 Tb–Zr bonds, 8 Nd–Tb bonds, 4 Tb–Tb bonds and 20 Nd–Nd bonds in each surface cell. For speed the projectors are applied in real space, here and in the crystal's run. A symmetry turns one side into the other, so the slab has no dipole. The 24 atoms nearest the middle are held.

The crystal itself is calculated first, in a cell with the same surface vectors and a 5×2×9 mesh, so that errors of the mesh cancel. VASP printed:

```
  FREE ENERGIE OF THE ION-ELECTRON SYSTEM (eV)
  ---------------------------------------------------
  free  energy   TOTEN  =      -648.76255616 eV

  energy  without entropy=     -648.64427587  energy(sigma->0) =     -648.70341602

 POSITION                                       TOTAL-FORCE (eV/Angst)
 -----------------------------------------------------------------------------------
      1.42065     12.87798      1.23791        -0.012440      0.009885     -0.011742
     -0.98406     11.26639      2.53972         0.012440     -0.009885      0.011742
      3.41613      8.12142      3.12141        -0.002815     -0.001451     -0.002657
      3.43465     14.50741      3.13888         0.004334      0.003159      0.004091
      4.58832     16.02296      0.65622         0.002815      0.001451      0.002657
      4.56980      9.63696      0.63874        -0.004334     -0.003159     -0.004091
      4.58269     12.87798      0.65091         0.012440      0.009885      0.011742
      3.42177     11.26639      3.12672        -0.012440     -0.009885     -0.011742
     -0.97843      8.12142      2.54504         0.002815     -0.001451      0.002657
     -0.99695     14.50741      2.52756        -0.004334      0.003159     -0.004091
      1.41502     16.02296      1.23259        -0.002815      0.001451     -0.002657
      1.43354      9.63696      1.25007         0.004334     -0.003159      0.004091
      4.90119      1.26531      0.95154         0.000604     -0.009854      0.000570
     -0.68058      3.68943      2.82617        -0.005020      0.003694     -0.004738
     -0.66556     22.87906      2.84035         0.000604      0.009854      0.000570
      1.11717     20.45495      0.95146         0.005020     -0.003694      0.004738
      1.10215      1.26531      0.93728        -0.000604     -0.009854     -0.000570
      3.11828      3.68943      2.84027         0.005020      0.003694      0.004738
      3.10326     22.87906      2.82609        -0.000604      0.009854     -0.000570
      4.88617     20.45495      0.93736        -0.005020     -0.003694     -0.004738
      4.78816      6.19149      0.84485         0.004991     -0.002299      0.004711
     -0.77859     17.95289      2.73366         0.004991      0.002299      0.004711
      1.21518      6.19149      1.04397        -0.004991     -0.002299     -0.004711
      3.21629     17.95289      2.93278        -0.004991      0.002299     -0.004711
 -----------------------------------------------------------------------------------
    total drift:                                0.000408     -0.000501      0.001692
```

Its 24 atoms have −648.7034 eV, or −27.02931 eV each, and its largest force is 0.020 eV/Å. Those leftover forces are taken off the slab's, and the work that they do is added back to its energy, so that only the face moves the atoms.

The slab's point 1:

```
       N       E                     dE             d eps       ncg     rms          rms(c)
DAV:   1    -0.191543217842E+04   -0.19154E+04   -0.50318E+01  7305   0.123E+01    0.995E+00
DAV:   2    -0.191333084969E+04    0.21013E+01   -0.88841E+00  8100   0.481E+00    0.888E+00
DAV:   3    -0.191300955258E+04    0.32130E+00   -0.30281E+00  6705   0.245E+00    0.697E+00
DAV:   4    -0.191289907228E+04    0.11048E+00   -0.12006E+00  7950   0.141E+00    0.520E+00
DAV:   5    -0.191271427711E+04    0.18480E+00   -0.13576E+00  6945   0.152E+00    0.237E+00
DAV:   6    -0.191268426706E+04    0.30010E-01   -0.26610E-01  7275   0.955E-01    0.123E+00
DAV:   7    -0.191270189600E+04   -0.17629E-01   -0.89030E-02  8130   0.454E-01    0.802E-01
DAV:   8    -0.191271012227E+04   -0.82263E-02   -0.21430E-02  7380   0.247E-01    0.421E-01
DAV:   9    -0.191271721689E+04   -0.70946E-02   -0.17183E-02  7485   0.223E-01    0.165E-01
DAV:  10    -0.191272146373E+04   -0.42468E-02   -0.38625E-03  6435   0.127E-01    0.105E-01
DAV:  11    -0.191272922790E+04   -0.77642E-02   -0.48780E-03  6345   0.960E-02    0.782E-02
DAV:  12    -0.191273535290E+04   -0.61250E-02   -0.45119E-03  6885   0.761E-02    0.590E-02
DAV:  13    -0.191274318422E+04   -0.78313E-02   -0.72252E-03  6540   0.826E-02    0.437E-02
DAV:  14    -0.191274646966E+04   -0.32854E-02   -0.25998E-03  6780   0.526E-02    0.369E-02
DAV:  15    -0.191274951722E+04   -0.30476E-02   -0.33079E-03  6345   0.493E-02    0.308E-02
DAV:  16    -0.191275048774E+04   -0.97052E-03   -0.74265E-04  6105   0.296E-02    0.222E-02
DAV:  17    -0.191275133018E+04   -0.84243E-03   -0.98140E-04  5190   0.283E-02    0.172E-02
DAV:  18    -0.191275183912E+04   -0.50894E-03   -0.23752E-04  5475   0.189E-02    0.142E-02
DAV:  19    -0.191275218766E+04   -0.34854E-03   -0.39807E-04  4980   0.183E-02    0.129E-02
DAV:  20    -0.191275246140E+04   -0.27374E-03   -0.11342E-04  5445   0.127E-02    0.844E-03
DAV:  21    -0.191275282113E+04   -0.35974E-03   -0.15838E-04  4620   0.115E-02    0.611E-03
DAV:  22    -0.191275288460E+04   -0.63463E-04   -0.18651E-05  4515   0.718E-03    0.470E-03
DAV:  23    -0.191275310874E+04   -0.22414E-03   -0.73244E-05  4965   0.782E-03    0.339E-03
DAV:  24    -0.191275319336E+04   -0.84616E-04   -0.24010E-05  4710   0.688E-03    0.205E-03
DAV:  25    -0.191275325817E+04   -0.64808E-04   -0.18811E-05  4440   0.616E-03    0.139E-03
DAV:  26    -0.191275328416E+04   -0.25993E-04   -0.88337E-06  4185   0.566E-03    0.921E-04
DAV:  27    -0.191275329853E+04   -0.14368E-04   -0.61855E-06  3840   0.487E-03
   1 F= -.19127533E+04 E0= -.19125104E+04  d E =-.485864E+00

  FREE ENERGIE OF THE ION-ELECTRON SYSTEM (eV)
  ---------------------------------------------------
  free  energy   TOTEN  =     -1912.75329853 eV

  energy  without entropy=    -1912.26743412  energy(sigma->0) =    -1912.51036632

 POSITION                                       TOTAL-FORCE (eV/Angst)
 -----------------------------------------------------------------------------------
      4.66294      9.67639      7.93359         0.241643      0.061275     -0.161587
      4.72800     13.01228      7.99529         0.023964     -0.106424      0.027635
      4.66957     16.14466      8.03199         0.060186      0.066971     -0.189737
      1.48124     16.15635      8.43481        -0.037332     -0.043449     -0.245555
      1.52516     13.01733      8.44637        -0.097887     -0.115606     -0.069754
      1.45754      9.70958      8.44755        -0.178337      0.117021     -0.171001
      6.63721     14.58357      9.68969        -0.000137     -0.252226     -0.095745
      6.62147     11.27079      9.71456        -0.160096      0.321058     -0.166660
      6.63179      8.23835      9.74927        -0.085518     -0.071102     -0.124782
      3.41213      8.16339     10.19678        -0.018150     -0.026782     -0.142945
      3.39198     11.30705     10.23130        -0.055048      0.031192     -0.169749
      3.41231     14.54559     10.28930         0.007777      0.037810     -0.083010
      1.00416      9.63696     11.53763         0.295156      0.002685      0.177186
      1.01705     12.87798     11.54979         0.068743      0.147796      0.039338
      1.02268     16.02296     11.55511         0.123802      0.101996      0.157457
      5.41725     16.02296     12.13148        -0.065065     -0.158972      0.219955
      5.42288     12.87798     12.13679        -0.018630      0.069486     -0.028377
      5.43576      9.63696     12.14895        -0.102291      0.121791      0.064220
      3.00527     14.50741     13.42644         0.102291     -0.121791     -0.064220
      3.01816     11.26639     13.43861         0.018630     -0.069486      0.028377
      3.02379      8.12142     13.44392         0.065065      0.158972     -0.219955
      7.41836      8.12142     14.02029        -0.123802     -0.101996     -0.157457
      7.42399     11.26639     14.02560        -0.068743     -0.147796     -0.039338
      7.43688     14.50741     14.03777        -0.295156     -0.002685     -0.177186
      5.02872      9.59878     15.28610        -0.007777     -0.037810      0.083010
      5.04906     12.83732     15.34410         0.055048     -0.031192      0.169749
      5.02891     15.98099     15.37862         0.018150      0.026782      0.142945
      1.80925     15.90602     15.82613         0.085518      0.071102      0.124782
      1.81956     12.87359     15.86084         0.160096     -0.321058      0.166660
      1.80383      9.56080     15.88571         0.000137      0.252226      0.095745
      6.98349     14.43479     17.12785         0.178337     -0.117021      0.171001
      6.91588     11.12705     17.12902         0.097887      0.115606      0.069754
      6.95980      7.98802     17.14058         0.037332      0.043449      0.245555
      3.77147      7.99972     17.54340        -0.060186     -0.066971      0.189737
      3.71304     11.13209     17.58010        -0.023964      0.106424     -0.027635
      3.77810     14.46798     17.64181        -0.241643     -0.061275      0.161587
      1.32997      1.23043      8.30600        -0.041539      0.027771     -0.115383
      5.04711     20.47075      8.25593        -0.004312     -0.030332     -0.107158
      1.30982     20.38222      8.28006        -0.022412     -0.058055     -0.110338
      5.09780      1.25272      8.29834         0.033576      0.010030     -0.102986
      3.19574     22.87681     10.14384         0.006566      0.028758     -0.105023
      6.99984      3.69638     10.13593         0.008104      0.096358     -0.082868
      3.18849      3.76193     10.15628         0.006885      0.097318     -0.133029
      6.99773     22.88665     10.14501         0.005240      0.067912     -0.084859
      5.10438      1.26531     11.83616         0.054596      0.009308     -0.078829
      1.32053     20.45495     11.83624         0.001683     -0.133815      0.017524
      5.11940     20.45495     11.85034         0.111813     -0.064187     -0.009446
      1.33555      1.26531     11.85042         0.067328     -0.070530     -0.021053
      7.10549     22.87906     13.72498        -0.067328      0.070530      0.021053
      3.32164      3.68943     13.72506        -0.111813      0.064187      0.009446
      7.12051      3.68943     13.73915        -0.001683      0.133815     -0.017524
      3.33666     22.87906     13.73923        -0.054596     -0.009308      0.078829
      1.44331      1.25773     15.43039        -0.005240     -0.067912      0.084859
      5.25255     20.38245     15.41911        -0.006885     -0.097318      0.133029
      1.44120     20.44799     15.43946        -0.008104     -0.096358      0.082868
      5.24530      1.26757     15.43156        -0.006566     -0.028758      0.105023
      3.34324     22.89165     17.27705        -0.033576     -0.010030      0.102986
      7.13122      3.76216     17.29533         0.022412      0.058055      0.110338
      3.39393      3.67363     17.31947         0.004312      0.030332      0.107158
      7.11107     22.91395     17.26940         0.041539     -0.027771      0.115383
      5.02686      6.11936      8.21795        -0.094729     -0.205409     -0.090639
      1.29386      6.29825      8.23940         0.038524     -0.186218      0.005003
      6.79940     17.96422      9.96025        -0.037202     -0.079165     -0.026709
      3.26560     17.96333     10.20230        -0.012450      0.005067     -0.019779
      1.22252      6.19149     11.74373        -0.008758     -0.044391     -0.021672
      5.21741      6.19149     11.94285         0.021606      0.030293     -0.157849
      3.22363     17.95289     13.63255        -0.021606     -0.030293      0.157849
      7.21852     17.95289     13.83166         0.008758      0.044391      0.021672
      5.17544      6.18104     15.37310         0.012450     -0.005067      0.019779
      1.64164      6.18015     15.61515         0.037202      0.079165      0.026709
      7.14718     17.84612     17.33599        -0.038524      0.186218     -0.005003
      3.41418     18.02501     17.35745         0.094729      0.205409      0.090639
 -----------------------------------------------------------------------------------
    total drift:                                0.000193      0.000048      0.000623
```

The whole job in r²SCAN+rVV10, with the crystal's run, took 347 minutes on a machine with 60 CPU cores. For each point the relaxation's driver returned the following. Its force is the largest on a free atom, after the crystal's are taken off.

| Point | Energy (eV) | Work added back (eV) | Largest force (eV/Å) | Surface energy (J/m²) | Expected further fall (J/m²) | Electronic cycles |
| --- | --- | --- | --- | --- | --- | --- |
| 1 | −1912.5104 | 0.0132 | 0.413 | 1.4737 | 0.0219 | 27 |

At the lowest point, γ = (E_slab + W − N e_crystal)/2A = (−1912.5104 + (0.0132) − 72 × (−27.02931))/(2 × 182.72) = 0.09198 eV/Å², or 1.474 J/m². PET-OMat gave 1.455. The largest force on a held atom is 0.34 eV/Å. No step was taken in DFT, so this is its energy at PET-OMat's geometry, and a step is expected to gain 0.0219 J/m².

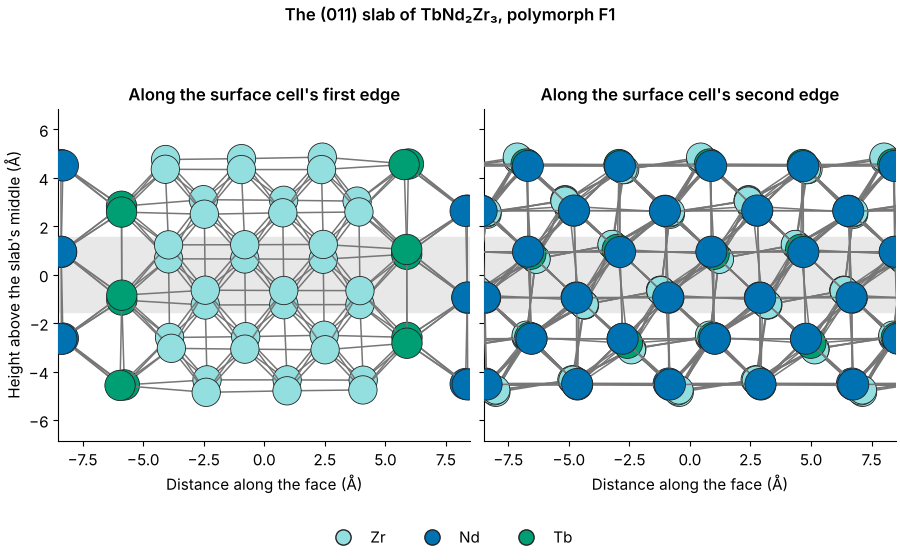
The (011) slab as PET-OMat relaxed it, seen edge on from two directions, with vacuum above and below. The grey band spans the atoms that were held where the crystal has them.

To test the thickness, the same cut is relaxed in PET-OMat with more repeats and a deeper skin of free atoms, in the cut's own symmetry. It returned:

| Atoms | Thickness (Å) | Energy (eV) | Crystal's energy per atom (eV) | γ (J/m²) |
| --- | --- | --- | --- | --- |
| 72 | 10.06 | −470.1943 | −6.991442 | 1.4551 |
| 96 | 13.83 | −638.0889 | −6.991442 | 1.4507 |

Once relaxed it has Zr, Tb and Nd outermost. The atom that moved most is Tb 61, by 0.35 Å. The atoms are numbered in the order of VASP's output. In the table x and y lie in the face and z is the height above the slab's middle, all in Å. The move is from the atom's place in the crystal, and a positive outward move is away from the middle. Neighbours are counted out to the bonds' cutoffs.

| Atom | x | y | z | Move | Outward | Neighbours in the crystal, as cut and relaxed |
| --- | --- | --- | --- | --- | --- | --- |
| Zr 1 | 4.663 | 9.676 | −4.854 | 0.201 | −0.174 | 12, 7, 7 |
| Zr 2 | 4.728 | 13.012 | −4.792 | 0.298 | −0.223 | 12, 7, 7 |
| Zr 3 | 4.670 | 16.145 | −4.756 | 0.294 | −0.255 | 11, 6, 6 |
| Zr 4 | 1.481 | 16.156 | −4.353 | 0.170 | −0.081 | 11, 7, 7 |
| Zr 5 | 1.525 | 13.017 | −4.341 | 0.195 | −0.087 | 12, 8, 8 |
| Zr 6 | 1.458 | 9.710 | −4.340 | 0.108 | −0.076 | 12, 8, 8 |
| Zr 7 | 6.637 | 14.584 | −3.098 | 0.109 | −0.041 | 12, 11, 11 |
| Zr 8 | 6.621 | 11.271 | −3.073 | 0.066 | −0.054 | 12, 11, 11 |
| Zr 9 | 6.632 | 8.238 | −3.038 | 0.150 | −0.083 | 11, 10, 10 |
| Zr 10 | 3.412 | 8.163 | −2.591 | 0.062 | +0.046 | 11, 11, 11 |
| Zr 11 | 3.392 | 11.307 | −2.556 | 0.053 | +0.017 | 12, 12, 12 |
| Zr 12 | 3.412 | 14.546 | −2.498 | 0.053 | −0.029 | 12, 12, 12 |
| Zr 13 | 1.004 | 9.637 | −1.250 | held |  | 12, 12, 12 |
| Zr 14 | 1.017 | 12.878 | −1.238 | held |  | 12, 12, 12 |
| Zr 15 | 1.023 | 16.023 | −1.233 | held |  | 11, 11, 11 |
| Zr 16 | 5.417 | 16.023 | −0.656 | held |  | 11, 11, 11 |
| Zr 17 | 5.423 | 12.878 | −0.651 | held |  | 12, 12, 12 |
| Zr 18 | 5.436 | 9.637 | −0.639 | held |  | 12, 12, 12 |
| Zr 19 | 3.005 | 14.507 | 0.639 | held |  | 12, 12, 12 |
| Zr 20 | 3.018 | 11.266 | 0.651 | held |  | 12, 12, 12 |
| Zr 21 | 3.024 | 8.121 | 0.656 | held |  | 11, 11, 11 |
| Zr 22 | 7.418 | 8.121 | 1.233 | held |  | 11, 11, 11 |
| Zr 23 | 7.424 | 11.266 | 1.238 | held |  | 12, 12, 12 |
| Zr 24 | 7.437 | 14.507 | 1.250 | held |  | 12, 12, 12 |
| Zr 25 | 5.029 | 9.599 | 2.498 | 0.053 | −0.029 | 12, 12, 12 |
| Zr 26 | 5.049 | 12.837 | 2.556 | 0.053 | +0.017 | 12, 12, 12 |
| Zr 27 | 5.029 | 15.981 | 2.591 | 0.062 | +0.046 | 11, 11, 11 |
| Zr 28 | 1.809 | 15.906 | 3.038 | 0.150 | −0.083 | 11, 10, 10 |
| Zr 29 | 1.820 | 12.874 | 3.073 | 0.066 | −0.054 | 12, 11, 11 |
| Zr 30 | 1.804 | 9.561 | 3.098 | 0.109 | −0.041 | 12, 11, 11 |
| Zr 31 | 6.983 | 14.435 | 4.340 | 0.108 | −0.076 | 12, 8, 8 |
| Zr 32 | 6.916 | 11.127 | 4.341 | 0.195 | −0.087 | 12, 8, 8 |
| Zr 33 | 6.960 | 7.988 | 4.353 | 0.170 | −0.081 | 11, 7, 7 |
| Zr 34 | 3.771 | 8.000 | 4.756 | 0.294 | −0.255 | 11, 6, 6 |
| Zr 35 | 3.713 | 11.132 | 4.792 | 0.298 | −0.223 | 12, 7, 7 |
| Zr 36 | 3.778 | 14.468 | 4.854 | 0.201 | −0.174 | 12, 7, 7 |
| Nd 37 | 1.330 | 1.230 | −4.482 | 0.338 | −0.247 | 12, 7, 7 |
| Nd 38 | 5.047 | 20.471 | −4.532 | 0.255 | −0.197 | 12, 7, 7 |
| Nd 39 | 1.310 | 20.382 | −4.508 | 0.292 | −0.207 | 12, 7, 7 |
| Nd 40 | 5.098 | 1.253 | −4.489 | 0.299 | −0.226 | 12, 7, 7 |
| Nd 41 | 3.196 | 22.877 | −2.644 | 0.217 | −0.196 | 12, 11, 11 |
| Nd 42 | 7.000 | 3.696 | −2.652 | 0.220 | −0.189 | 12, 11, 11 |
| Nd 43 | 3.188 | 3.762 | −2.631 | 0.219 | −0.195 | 12, 11, 11 |
| Nd 44 | 6.998 | 22.887 | −2.643 | 0.207 | −0.183 | 12, 11, 11 |
| Nd 45 | 5.104 | 1.265 | −0.952 | held |  | 12, 12, 12 |
| Nd 46 | 1.321 | 20.455 | −0.951 | held |  | 12, 12, 12 |
| Nd 47 | 5.119 | 20.455 | −0.937 | held |  | 12, 12, 12 |
| Nd 48 | 1.336 | 1.265 | −0.937 | held |  | 12, 12, 12 |
| Nd 49 | 7.105 | 22.879 | 0.937 | held |  | 12, 12, 12 |
| Nd 50 | 3.322 | 3.689 | 0.937 | held |  | 12, 12, 12 |
| Nd 51 | 7.121 | 3.689 | 0.951 | held |  | 12, 12, 12 |
| Nd 52 | 3.337 | 22.879 | 0.952 | held |  | 12, 12, 12 |
| Nd 53 | 1.443 | 1.258 | 2.643 | 0.207 | −0.183 | 12, 11, 11 |
| Nd 54 | 5.253 | 20.382 | 2.631 | 0.219 | −0.195 | 12, 11, 11 |
| Nd 55 | 1.441 | 20.448 | 2.652 | 0.220 | −0.189 | 12, 11, 11 |
| Nd 56 | 5.245 | 1.268 | 2.644 | 0.217 | −0.196 | 12, 11, 11 |
| Nd 57 | 3.343 | 22.892 | 4.489 | 0.299 | −0.226 | 12, 7, 7 |
| Nd 58 | 7.131 | 3.762 | 4.508 | 0.292 | −0.207 | 12, 7, 7 |
| Nd 59 | 3.394 | 3.674 | 4.532 | 0.255 | −0.197 | 12, 7, 7 |
| Nd 60 | 7.111 | 22.914 | 4.482 | 0.338 | −0.247 | 12, 7, 7 |
| Tb 61 | 5.027 | 6.119 | −4.570 | 0.354 | −0.252 | 13, 8, 8 |
| Tb 62 | 1.294 | 6.298 | −4.548 | 0.152 | −0.074 | 13, 8, 8 |
| Tb 63 | 6.799 | 17.964 | −2.827 | 0.106 | −0.105 | 13, 12, 12 |
| Tb 64 | 3.266 | 17.963 | −2.585 | 0.157 | −0.148 | 13, 12, 12 |
| Tb 65 | 1.223 | 6.191 | −1.044 | held |  | 13, 13, 13 |
| Tb 66 | 5.217 | 6.191 | −0.845 | held |  | 13, 13, 13 |
| Tb 67 | 3.224 | 17.953 | 0.845 | held |  | 13, 13, 13 |
| Tb 68 | 7.219 | 17.953 | 1.044 | held |  | 13, 13, 13 |
| Tb 69 | 5.175 | 6.181 | 2.585 | 0.157 | −0.148 | 13, 12, 12 |
| Tb 70 | 1.642 | 6.180 | 2.827 | 0.106 | −0.105 | 13, 12, 12 |
| Tb 71 | 7.147 | 17.846 | 4.548 | 0.152 | −0.074 | 13, 8, 8 |
| Tb 72 | 3.414 | 18.025 | 4.570 | 0.354 | −0.252 | 13, 8, 8 |

These are the cut slab's bonds that have an atom within 2 Å of the outermost ones, with the same pairs of atoms after relaxing.

| Bond | Count | Mean and range as cut (Å) | Relaxed (Å) |
| --- | --- | --- | --- |
| Nd–Nd | 40 | 3.694 (3.55 to 3.80) | 3.647 (3.54 to 3.83) |
| Nd–Tb | 16 | 3.665 (3.61 to 3.82) | 3.631 (3.50 to 3.72) |
| Tb–Tb | 8 | 3.789 (3.58 to 4.00) | 3.703 (3.51 to 3.84) |
| Tb–Zr | 26 | 3.373 (3.14 to 3.59) | 3.332 (3.07 to 3.59) |
| Zr–Zr | 90 | 3.180 (3.12 to 3.24) | 3.135 (2.99 to 3.34) |

The surface stress f is the face's pull on the crystal along it. VASP printed these stresses for the slab's lowest point and then for the crystal, where a negative one is tension. x and y are those of the coordinates above, in which the surface cell's edges are (7.568, 0.000) and (0.000, 24.144) Å.

```
  Direction    XX          YY          ZZ          XY          YZ          ZX
  in kB     -11.60074   -11.97705     4.61802    -0.05453     0.97850     0.27953

  Direction    XX          YY          ZZ          XY          YZ          ZX
  in kB      -3.06741    -2.69704    -3.06667     0.00000     0.00000    -0.00638
```

With the slab's cell of 4673.2 Å³, and the 2070.8 Å³ that its atoms fill in the crystal, f = −0.01 (σ_slab V_slab − σ_crystal V_crystal)/2A in N/m. So f_xx = −0.01 × (−11.601 × 4673.2 − (−3.067) × 2070.8)/(2 × 182.72) = 1.31 N/m, and likewise f_yy = 1.38 and f_xy = 0.01. Its principal values are 1.31 and 1.38 N/m. A positive value means that the face would shrink, and each is the mean of the slab's two sides.

The error bar of this face's principal stresses, in N/m, is 0.103 for the mesh, as tested on (100). It leaves out the thickness and the held atoms.

By Tersoff and Hamann's rule, an STM's current follows the density of the states between the Fermi level and the bias, at the tip. The tip is set to follow the density that those states have on average 2.5 Å above the outermost atom, or 8 times their largest near 5 Å if that is more. From VASP's partial densities the program returned:

| States | Window on the slab's zero (eV) | Levels in it | Density followed (e/Å³) | Lowest and highest tip (Å) | Corrugation (Å) |
| --- | --- | --- | --- | --- | --- |
| filled | 0.29 to 0.79 | 149 | 1.10e−03 | 1.80 and 3.15 | 1.35 |
| empty | 0.79 to 1.29 | 150 | 1.94e−03 | 1.89 and 3.12 | 1.23 |

The tip is kept between −2.0 and 5 Å. An image that rests on few levels depends on the k-mesh.

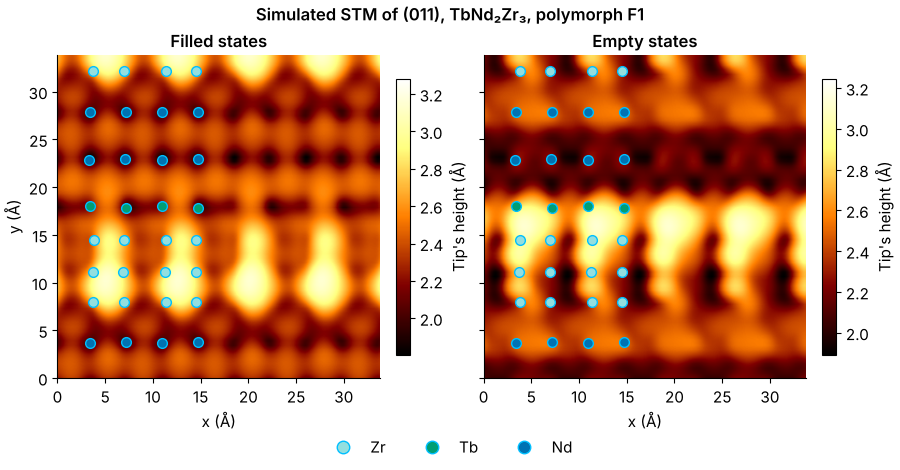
The (011) slab's upper side in a simulated constant-current STM, from its filled and empty states within 0.5 eV of the Fermi level. Heights are from the outermost atom, and the atoms within 1.2 Å of that are marked in the left half.

### What the slabs give

| Face | DFT (J/m²) | PET-OMat (J/m²) | Ratio | 2γ in DFT (meV/Å²) |
| --- | --- | --- | --- | --- |
| (100) | 0.917 | 0.881 | 1.04 | 114.5 |
| (001) | 1.417 | 1.402 | 1.01 | 176.9 |
| (011) | 1.474 | 1.455 | 1.01 | 184.0 |

The errors of (100) in J/m² are 0.000 for further relaxation, 0.062 for the thickness and 0.002 for the mesh, which combine as √(0.000² + 0.062² + 0.002²) = 0.062. The errors of (001) in J/m² are 0.109 for further relaxation, 0.000 for the thickness and 0.002 for the mesh, which combine as √(0.109² + 0.000² + 0.002²) = 0.109. The errors of (011) in J/m² are 0.022 for further relaxation, 0.004 for the thickness and 0.002 for the mesh, which combine as √(0.022² + 0.004² + 0.002²) = 0.022. The mesh's was found on (100), and is taken for every face. The error bars cover further relaxation, the thickness and the mesh. They don't cover the functional's own error.

The least work that parts the crystal along (100) is that of making two faces, 2γ = 1.835 J/m². A real crack takes more.

### Result

Of the 3 faces calculated in r²SCAN+rVV10, the lowest is (100) at 0.92 ± 0.06 J/m², with Nd outermost. Its cut breaks 8 Nd–Nd bonds in each surface cell. Making two such faces takes 2γ = 1.83 J/m², or 115 meV/Å². Next come (001) at 1.42 ± 0.11 and (011) at 1.47 ± 0.02 J/m². PET-OMat gives 0.88, 1.40 and 1.46 for these. The error bars cover further relaxation, the thickness and the mesh. They don't cover the functional's own error. In PET-OMat the 12 faces run from 0.88 to 1.53 J/m².

By PET-OMat's energies the equilibrium crystal has the most area on (100) (39% of its area), (011) (20%) and (001) (9%), with a mean of 1.22 J/m².

### Limits

The faces are clean, in vacuum and at 0 K, and have the crystal's own composition. A rearrangement that one shake missed, a reconstruction in a larger cell, another termination or adsorbed molecules could lower them. The relaxation of (001) ended with forces of up to 0.49 eV/Å. Its next step was expected to gain 0.109 J/m², and later ones could gain more. The relaxation of (011) ended with forces of up to 0.41 eV/Å. Its next step was expected to gain 0.022 J/m², and later ones could gain more. (011) has one DFT point, at PET-OMat's geometry. The 4f shell of Tb and Nd is frozen in the core, without spin. On the crystal as DFT relaxed it, the largest force was 0.54 eV/Å in PET-MAD and 0.13 in PET-OMat. PET-OMat's test of the thickness didn't settle on (100), so that part of its error bar is unsure.
